# Simulated properties of MnVFeCl8, polymorph F3 (part 1 of 4)

The nominal charges in MnVFeCl8 are Mn +2, V +4, Fe +2 and Cl -1. A structure search gave the polymorphs and their orderings their names. “The learned potential” is the interatomic potential of that search. PET-MAD and PET-OMat are open learned potentials, and are named wherever they're used. Our DFT code, like VASP, is a plane-wave DFT code. These logs supplement a report on the compound, whose other calculations supply the inputs that aren't derived here.

F3-11, an ordering of polymorph F3, as relaxed in r²SCAN+rVV10 with no U, in fractional coordinates:
P1; a 6.799, b 11.040, c 13.918, α 96.5, β 102.7, γ 95.9
Mn 0.552 0.624 0.929
Mn 0.440 0.376 0.071
Mn 0.053 0.124 0.929
Mn 0.945 0.876 0.070
V 0.317 0.124 0.195
V 0.569 0.124 0.439
V 0.815 0.624 0.194
V 0.932 0.375 0.557
Fe 0.677 0.875 0.803
Fe 0.439 0.873 0.558
Fe 0.178 0.375 0.804
Fe 0.069 0.627 0.440
Cl 0.781 0.889 0.654
Cl 0.693 0.088 0.843
Cl 0.303 0.910 0.157
Cl 0.826 0.839 0.218
Cl 0.418 0.655 0.525
Cl 0.663 0.138 0.286
Cl 0.339 0.863 0.713
Cl 0.179 0.161 0.781
Cl 0.558 0.902 0.416
Cl 0.442 0.094 0.580
Cl 0.420 0.145 0.039
Cl 0.461 0.606 0.099
Cl 0.222 0.108 0.345
Cl 0.591 0.346 0.477
Cl 0.578 0.855 0.963
Cl 0.535 0.394 0.901
Cl 0.278 0.389 0.654
Cl 0.193 0.588 0.843
Cl 0.802 0.411 0.156
Cl 0.326 0.339 0.220
Cl 0.909 0.153 0.523
Cl 0.161 0.636 0.287
Cl 0.838 0.362 0.714
Cl 0.679 0.661 0.782
Cl 0.061 0.404 0.418
Cl 0.945 0.596 0.582
Cl 0.920 0.644 0.039
Cl 0.964 0.106 0.099
Cl 0.721 0.611 0.344
Cl 0.087 0.844 0.476
Cl 0.076 0.354 0.962
Cl 0.036 0.894 0.900
Mn has 6 Cl at 2.43–2.61 Å; V has 6 Cl at 2.32–2.46 Å; Fe has 6 Cl at 2.34–2.49 Å.
By those neighbours, the Mn polyhedra share edges with one another and form chains; the V polyhedra share edges with one another and form isolated groups; the Fe polyhedra share edges with one another and form isolated groups. All the bonds between cations and anions together form sheets.

F3-1, one ordering of polymorph F3, as relaxed in r²SCAN+rVV10 with no U, in fractional coordinates:
P-1; a 6.166, b 6.760, c 13.952, α 90.9, β 102.7, γ 116.7
Mn 2i 0.822 0.069 0.070
V 2i 0.560 0.809 0.806
Fe 2i 0.695 0.448 0.439
Cl 2i 0.333 0.111 0.344
Cl 2i 0.215 0.393 0.156
Cl 2i 0.334 0.013 0.782
Cl 2i 0.928 0.240 0.476
Cl 2i 0.201 0.475 0.714
Cl 2i 0.536 0.346 0.582
Cl 2i 0.437 0.725 0.962
Cl 2i 0.931 0.145 0.901
Mn has 6 Cl at 2.43–2.59 Å; V has 6 Cl at 2.33–2.46 Å; Fe has 6 Cl at 2.35–2.44 Å.
By those neighbours, the Mn polyhedra share edges with one another and form chains; no two V share an anion; the Fe polyhedra share edges with one another and form chains. All the bonds between cations and anions together form sheets.

A calculation below may use another cell or other axes, or relax the structure again.

## Magnetism of MnVFeCl8, polymorph F3

The report has this polymorph's magnetic study, which fixed its Hubbard U as follows.

Our DFT code, linear response in r²SCAN+U, polymorph F3, in a first state, with U in = Fe 4.0 eV, Mn 4.0 eV, V 4.0 eV, cell repeated 2×1×1
Crystal: 44 atoms, lattice volume = 1004.295 Å³
V (atom 16 and its equivalents): n₀ = 3.2771, χ₀ = -0.2872 eV⁻¹, χ = -0.1312 eV⁻¹, U = 4.140 eV
Mn (atom 18 and its equivalents): n₀ = 5.2155, χ₀ = -0.0495 eV⁻¹, χ = -0.0434 eV⁻¹, U = 2.823 eV
Fe (atom 20 and its equivalents): n₀ = 5.8400, χ₀ = -0.2508 eV⁻¹, χ = -0.1255 eV⁻¹, U = 3.980 eV

Our DFT code, linear response in r²SCAN+U, polymorph F3, in the lowest state of that study, with U in = Fe 3.98 eV, Mn 2.82 eV, V 4.14 eV, cell repeated 2×1×1
Crystal: 44 atoms, lattice volume = 1004.295 Å³
V (atom 16 and its equivalents): n₀ = 3.2716, χ₀ = -0.2859 eV⁻¹, χ = -0.1309 eV⁻¹, U = 4.140 eV
Mn (atom 18 and its equivalents): n₀ = 5.2384, χ₀ = -0.0574 eV⁻¹, χ = -0.0490 eV⁻¹, U = 2.983 eV
Fe (atom 20 and its equivalents): n₀ = 5.8406, χ₀ = -0.2511 eV⁻¹, χ = -0.1256 eV⁻¹, U = 3.982 eV

U by element, polymorph F3. The U used comes from the state before the last search, as the mean over that element's sites, and the last column is how far it moves when recalculated in that search's lowest state
element  U used (eV)  from             change (eV)
Fe       3.98         linear response  0.0
Mn       2.82         linear response  0.16
V        4.14         linear response  0.0

## The Hubbard U of MnVFeCl8, polymorph F3

Semilocal functionals spread the electrons of a partly filled d or f shell too far, because each electron partly repels itself. DFT+U adds a penalty on fractional occupations of that shell, and its strength U has to come from somewhere. Here it is calculated in two ways, in VASP 6.6.1 with r²SCAN.

The structure is state F3-1 of polymorph F3. These are its lattice vectors in Å, and its atoms with their fractional coordinates:

```
   6.1656   -0.0160   -0.0003
  -3.0259    6.0451   -0.0000
  -3.0781   -1.7867   13.4903
1 Cl 0.3327 0.1113 0.3440
2 Cl 0.2147 0.3933 0.1560
3 Cl 0.7853 0.6067 0.8440
4 Cl 0.3336 0.0133 0.7819
5 Cl 0.9281 0.2404 0.4758
6 Cl 0.2011 0.4751 0.7137
7 Cl 0.7989 0.5249 0.2863
8 Cl 0.6664 0.9867 0.2181
9 Cl 0.5356 0.3457 0.5819
10 Cl 0.4644 0.6543 0.4181
11 Cl 0.4369 0.7246 0.9619
12 Cl 0.9306 0.1447 0.9011
13 Cl 0.6673 0.8887 0.6560
14 Cl 0.0719 0.7596 0.5242
15 Cl 0.5631 0.2754 0.0381
16 Cl 0.0694 0.8553 0.0989
17 V 0.5603 0.8086 0.8059
18 V 0.4397 0.1914 0.1941
19 Mn 0.8216 0.0686 0.0704
20 Mn 0.1784 0.9314 0.9296
21 Fe 0.6949 0.4484 0.4387
22 Fe 0.3051 0.5516 0.5613
```

### The U that matches a hybrid functional

A hybrid functional removes part of the same self-interaction error as a U does, with no parameter for each element. So one way to fix U is to ask at which value r²SCAN+U leaves the same moment on the open shell as HSE06 does. That moment measures how far the shell's electrons are shared with its neighbours. All these runs have the cell of 22 atoms, a 3×2×1 k-mesh and a cutoff of 500 eV, so that they can be compared directly. The U has Dudarev's form, in which it stands for U − J, and is the same on every open shell. Every run starts from the orbitals at U = 4 eV, directly or through its neighbours in U, and is restarted if it doesn't settle, sometimes from free atoms. The inputs shown are excerpts, and the cycles shown are the last start's last. HSE06 has PRECFOCK = Fast. In the tables of moments, ion 17 is V, ion 18 is V, ion 19 is Mn, ion 20 is Mn, ion 21 is Fe, ion 22 is Fe.

#### r²SCAN+U at U = 0 eV

```
DAV:  26    -0.223957036404E+03   -0.39436E-04   -0.57708E-05  1600   0.697E-02    0.604E-02
DAV:  27    -0.223957018896E+03    0.17508E-04   -0.14073E-05  1464   0.643E-02
   1 F= -.22395702E+03 E0= -.22395502E+03  d E =-.399163E-02  mag=    23.9794

 magnetization (x)
# of ion       s       p       d       f       tot
   17        0.008   0.010   1.735   0.000   1.753
   18        0.008   0.010   1.735   0.000   1.753
   19        0.022   0.020   4.326   0.000   4.369
   20        0.022   0.020   4.326   0.000   4.369
   21        0.017   0.013   3.961  -0.000   3.991
   22        0.017   0.013   3.961  -0.000   3.991
```

| Spin | Highest filled level (eV) | Lowest empty level (eV) |
| --- | --- | --- |
| 1 | 2.4646 | 3.2410 |
| 2 | 0.9985 | 2.7750 |

The gap is 2.7750 − (2.4646) = 0.3104 eV.

#### r²SCAN+U at U = 2 eV

```
DAV:  31    -0.219239977737E+03   -0.49360E-04   -0.84539E-06  1320   0.507E-02    0.649E-02
DAV:  32    -0.219239960044E+03    0.17693E-04   -0.59221E-06  1320   0.438E-02
   1 F= -.21923996E+03 E0= -.21923996E+03  d E =-.116587E-19  mag=    24.0000

 magnetization (x)
# of ion       s       p       d       f       tot
   17        0.008   0.010   1.751   0.000   1.770
   18        0.008   0.010   1.751   0.000   1.770
   19        0.022   0.021   4.401   0.000   4.444
   20        0.022   0.021   4.401   0.000   4.444
   21        0.018   0.014   4.067  -0.000   4.099
   22        0.018   0.014   4.067  -0.000   4.099
```

| Spin | Highest filled level (eV) | Lowest empty level (eV) |
| --- | --- | --- |
| 1 | 1.9376 | 3.6294 |
| 2 | 1.0218 | 3.2374 |

The gap is 3.2374 − (1.9376) = 1.2998 eV.

#### r²SCAN+U at U = 4 eV

```
ENCUT = 500
LASPH = True
LMAXMIX = 6
EDIFF = 2.2e-05
ISMEAR = 0
SIGMA = 0.1
ISPIN = 2
LDAU = True
LDAUTYPE = 2
LDAUL = -1 2 2 2
LDAUU = 0 4 4 4
LDAUJ = 0 0 0 0
METAGGA = R2SCAN
ISTART = 0
ICHARG = 2
```

```
DAV:  51    -0.214943837129E+03   -0.24678E-03   -0.33315E-04  2680   0.171E-01    0.131E-01
DAV:  52    -0.214943858136E+03   -0.21007E-04   -0.51613E-05  1840   0.605E-02
   1 F= -.21494386E+03 E0= -.21494386E+03  d E =-.115035E-17  mag=    24.0000

 magnetization (x)
# of ion       s       p       d       f       tot
   17        0.008   0.011   1.768   0.000   1.787
   18        0.008   0.011   1.768   0.000   1.787
   19        0.022   0.021   4.456   0.000   4.500
   20        0.022   0.021   4.456   0.000   4.500
   21        0.019   0.016   4.164  -0.000   4.198
   22        0.019   0.016   4.164  -0.000   4.198
```

| Spin | Highest filled level (eV) | Lowest empty level (eV) |
| --- | --- | --- |
| 1 | 1.6339 | 4.0554 |
| 2 | 1.0491 | 3.7298 |

The gap is 3.7298 − (1.6339) = 2.0959 eV.

#### r²SCAN+U at U = 6 eV

```
DAV:   9    -0.211026404386E+03   -0.12124E-03   -0.53813E-04  3736   0.255E-01    0.546E-02
DAV:  10    -0.211026420961E+03   -0.16576E-04   -0.49580E-05  2048   0.148E-01
   1 F= -.21102642E+03 E0= -.21102642E+03  d E =-.743107E-27  mag=    24.0000

 magnetization (x)
# of ion       s       p       d       f       tot
   17        0.008   0.011   1.786   0.000   1.806
   18        0.008   0.011   1.786   0.000   1.806
   19        0.022   0.021   4.502   0.000   4.545
   20        0.022   0.021   4.502   0.000   4.545
   21        0.020   0.017   4.256  -0.000   4.293
   22        0.020   0.017   4.256  -0.000   4.293
```

| Spin | Highest filled level (eV) | Lowest empty level (eV) |
| --- | --- | --- |
| 1 | 1.4324 | 4.5079 |
| 2 | 1.0750 | 4.2024 |

The gap is 4.2024 − (1.4324) = 2.7700 eV.

#### r²SCAN+U at U = 8 eV

```
DAV:   9    -0.207447711921E+03   -0.41448E-04   -0.31709E-04  3176   0.207E-01    0.395E-02
DAV:  10    -0.207447715692E+03   -0.37705E-05   -0.33165E-05  1936   0.107E-01
   1 F= -.20744772E+03 E0= -.20744772E+03  d E =-.143402E-13  mag=    24.0000

 magnetization (x)
# of ion       s       p       d       f       tot
   17        0.008   0.011   1.801   0.000   1.820
   18        0.008   0.011   1.801   0.000   1.820
   19        0.022   0.021   4.539   0.000   4.583
   20        0.022   0.021   4.539   0.000   4.583
   21        0.021   0.019   4.344  -0.000   4.385
   22        0.021   0.019   4.344  -0.000   4.385
```

| Spin | Highest filled level (eV) | Lowest empty level (eV) |
| --- | --- | --- |
| 1 | 1.3055 | 4.9783 |
| 2 | 1.0999 | 4.6644 |

The gap is 4.6644 − (1.3055) = 3.3589 eV.

#### r²SCAN+U at U = 10 eV

```
DAV:  13    -0.204186364863E+03   -0.25534E-04   -0.10166E-04  2152   0.743E-02    0.216E-02
DAV:  14    -0.204186364097E+03    0.76605E-06   -0.12996E-05  1656   0.605E-02
   1 F= -.20418636E+03 E0= -.20418636E+03  d E =-.225590E-17  mag=    24.0000

 magnetization (x)
# of ion       s       p       d       f       tot
   17        0.008   0.011   1.812   0.000   1.831
   18        0.008   0.011   1.812   0.000   1.831
   19        0.022   0.021   4.571   0.000   4.615
   20        0.022   0.021   4.571   0.000   4.615
   21        0.023   0.022   4.428  -0.000   4.472
   22        0.023   0.022   4.428  -0.000   4.472
```

| Spin | Highest filled level (eV) | Lowest empty level (eV) |
| --- | --- | --- |
| 1 | 1.2361 | 5.4561 |
| 2 | 1.1226 | 5.1485 |

The gap is 5.1485 − (1.2361) = 3.9124 eV.

#### HSE06

```
ENCUT = 500
LASPH = True
LMAXMIX = 6
EDIFF = 8.8e-05
ISMEAR = 0
SIGMA = 0.1
ISPIN = 2
GGA = PE
LHFCALC = True
HFSCREEN = 0.20787
PRECFOCK = Fast
ISTART = 1
ICHARG = 0
```

```
DAV:   8    -0.149699723838E+03    0.97845E-04   -0.27254E-04  2496   0.149E-01    0.554E-01
DAV:   9    -0.149699720729E+03    0.31095E-05   -0.17016E-04  2320   0.149E-01
   1 F= -.14969972E+03 E0= -.14969972E+03  d E =-.413666E-15  mag=    24.0000

 magnetization (x)
# of ion       s       p       d       f       tot
   17        0.007   0.010   1.732   0.000   1.749
   18        0.007   0.010   1.732   0.000   1.749
   19        0.016   0.019   4.390   0.000   4.426
   20        0.016   0.019   4.390   0.000   4.426
   21        0.014   0.018   4.092  -0.000   4.123
   22        0.014   0.018   4.092  -0.000   4.123
```

| Spin | Highest filled level (eV) | Lowest empty level (eV) |
| --- | --- | --- |
| 1 | 1.3839 | 4.0059 |
| 2 | 0.5152 | 3.4965 |

The gap is 3.4965 − (1.3839) = 2.1126 eV.

#### Matching

The gap matches HSE06's at U = 4 + 2 × (2.1126 − 2.0959) / (2.7700 − 2.0959) = 4.05 eV. Between those runs, 0.1 eV of gap is worth 0.30 eV of U.

The gap reaches half of HSE06's at U = 0 + 2 × (1.0563 − 0.3104) / (1.2998 − 0.3104) = 1.51 eV. No shell that gets a U is given a lower one, so that the crystal stays clearly an insulator, as it is in HSE06.

V's mean moment is 1.735 μB with no U and 1.732 in HSE06. No U of the scan brings that mean nearer, so none matches, and 0 is taken as the nearest.

Mn's mean moment is 4.3900 μB in HSE06, and 4.3260 and 4.4010 at U = 0 and 2 eV. So U = 0 + 2 × (4.3900 − 4.3260) / (4.4010 − 4.3260) = 1.71 eV. Atom by atom the same working gives 1.71, 1.71, and those that match have a standard deviation of 0.00 eV. The moment changes by 0.0375 μB per eV there, so its last printed digit is worth 0.03 eV. In quadrature these give ± 0.03 eV, which is numerical only.

Fe's mean moment is 4.0920 μB in HSE06, and 4.0670 and 4.1640 at U = 2 and 4 eV. So U = 2 + 2 × (4.0920 − 4.0670) / (4.1640 − 4.0670) = 2.52 eV. Atom by atom the same working gives 2.52, 2.52, and those that match have a standard deviation of 0.00 eV. The moment changes by 0.0485 μB per eV there, so its last printed digit is worth 0.02 eV. In quadrature these give ± 0.02 eV, which is numerical only.

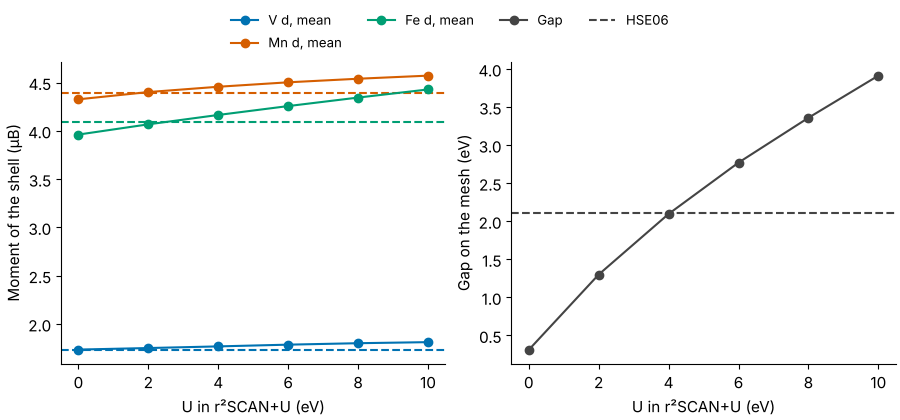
The open shell's moment (left) and the gap (right) in r²SCAN+U against U. The dashed lines are HSE06's values on the same cell and k-mesh.

### Linear response

The exact energy is straight between whole numbers of electrons, and a semilocal functional's is curved. DFT+U assumes that the same should hold for one shell. Linear response measures that curvature. The levels of one atom's shell are lowered by a small amount α, and the shell's electrons N are counted. With the density held the answer is χ₀ = dN/dα, which comes from the orbitals mixing anew, and in a metal also from their refilling. Once the density is self-consistent it is χ, which the electrons' repulsion has made smaller. Then U = 1/χ − 1/χ₀. In VASP the shift is LDAUTYPE = 3, whose LDAUU and LDAUJ lower the two spins' levels. It can't be joined with a U, so the state that answers is plain r²SCAN's. A meta-GGA's potential depends on the kinetic-energy density too, so that is held along with the density. The occupation matrices are held with them, which is why the bare count is read from the table of charges. Only the shifted atom's own answer is inverted, and not the matrix over all sites.

#### V (atom 17), in a cell of 22 atoms

The cell is the primitive one, which puts the shifted atom's nearest image 6.17 Å away, and the k-mesh is 3×3×2. The shifted atom is made a species of its own, so these outputs number the ions anew, with it as ion 1. Of the other V, ion 22 lies 6.28 Å from it.

The main lines of the ground state's input and its cycles, both from its last start if it needed several, the shell's occupation matrix for each spin, and the charges and moments:

```
ENCUT = 500
LASPH = True
LMAXMIX = 6
EDIFF = 4.4e-07
ISMEAR = 0
SIGMA = 0.03
ISPIN = 2
METAGGA = R2SCAN
LDAU = True
LDAUTYPE = 3
LDAUL = 2 -1 -1 -1 2
LDAUU = 0 0 0 0 0
LDAUJ = 0 0 0 0 0
ISTART = 0
ICHARG = 2
```

```
       N       E                     dE             d eps       ncg     rms          rms(c)
DAV:   1     0.414936682320E+04    0.41494E+04   -0.79402E+04  6176   0.174E+03
DAV:   2     0.701021646624E+03   -0.34483E+04   -0.32882E+04  7704   0.923E+02
DAV:   3    -0.115117363049E+03   -0.81614E+03   -0.75412E+03 10216   0.576E+02
DAV:   4    -0.271755172118E+03   -0.15664E+03   -0.14713E+03 10424   0.318E+02
DAV:   5    -0.300628843155E+03   -0.28874E+02   -0.28078E+02 10560   0.154E+02
DAV:   6    -0.307487893737E+03   -0.68591E+01   -0.67050E+01 10560   0.761E+01    0.383E+01
DAV:   7    -0.225823704004E+03    0.81664E+02   -0.97250E+01  9720   0.138E+02    0.184E+01
DAV:   8    -0.222734657818E+03    0.30890E+01   -0.41358E+01 10504   0.106E+02    0.170E+01
DAV:   9    -0.223670091964E+03   -0.93543E+00   -0.10961E+01 10480   0.345E+01    0.148E+01
DAV:  10    -0.223578688509E+03    0.91403E-01   -0.20743E+00 10152   0.140E+01    0.123E+01
DAV:  11    -0.223730466713E+03   -0.15178E+00   -0.81242E-01  9992   0.939E+00    0.973E+00
DAV:  12    -0.223816179074E+03   -0.85712E-01   -0.10359E+00  9320   0.107E+01    0.519E+00
DAV:  13    -0.223884448839E+03   -0.68270E-01   -0.56230E-01  9776   0.957E+00    0.257E+00
DAV:  14    -0.223949215268E+03   -0.64766E-01   -0.14172E-01 10504   0.511E+00    0.117E+00
DAV:  15    -0.223957483522E+03   -0.82683E-02   -0.51028E-02 10240   0.369E+00    0.645E-01
DAV:  16    -0.223957349960E+03    0.13356E-03   -0.13763E-02 10424   0.166E+00    0.429E-01
DAV:  17    -0.223958213147E+03   -0.86319E-03   -0.57778E-03 10408   0.110E+00    0.266E-01
DAV:  18    -0.223958769669E+03   -0.55652E-03   -0.24284E-03 10528   0.699E-01    0.179E-01
DAV:  19    -0.223958867228E+03   -0.97559E-04   -0.44376E-04 10456   0.265E-01    0.160E-01
DAV:  20    -0.223959237665E+03   -0.37044E-03   -0.33007E-04 10176   0.221E-01    0.147E-01
DAV:  21    -0.223959566586E+03   -0.32892E-03   -0.36615E-04 10312   0.185E-01    0.139E-01
DAV:  22    -0.223960007508E+03   -0.44092E-03   -0.67445E-04 10176   0.302E-01    0.137E-01
DAV:  23    -0.223960366180E+03   -0.35867E-03   -0.86792E-04 10464   0.247E-01    0.128E-01
DAV:  24    -0.223960195614E+03    0.17057E-03   -0.31242E-03  9720   0.561E-01    0.133E-01
DAV:  25    -0.223961064043E+03   -0.86843E-03   -0.12756E-03 10112   0.212E-01    0.894E-02
DAV:  26    -0.223961114460E+03   -0.50417E-04   -0.25654E-04 10144   0.176E-01    0.544E-02
DAV:  27    -0.223961271513E+03   -0.15705E-03   -0.32195E-04  9624   0.190E-01    0.504E-02
DAV:  28    -0.223961360732E+03   -0.89219E-04   -0.13294E-04 10416   0.954E-02    0.353E-02
DAV:  29    -0.223961409118E+03   -0.48386E-04   -0.79763E-05  9904   0.851E-02    0.356E-02
DAV:  30    -0.223961450966E+03   -0.41848E-04   -0.96294E-05  9808   0.852E-02    0.346E-02
DAV:  31    -0.223961479171E+03   -0.28205E-04   -0.11112E-04  9784   0.969E-02    0.335E-02
DAV:  32    -0.223961433686E+03    0.45485E-04   -0.38234E-04  9616   0.187E-01    0.385E-02
DAV:  33    -0.223961486248E+03   -0.52562E-04   -0.34926E-04  9840   0.141E-01    0.288E-02
DAV:  34    -0.223961310519E+03    0.17573E-03   -0.55167E-04  9608   0.235E-01    0.385E-02
DAV:  35    -0.223961550324E+03   -0.23981E-03   -0.38254E-04  9496   0.179E-01    0.179E-02
DAV:  36    -0.223961563836E+03   -0.13512E-04   -0.53084E-05  9280   0.816E-02    0.909E-03
DAV:  37    -0.223961566835E+03   -0.29988E-05   -0.87680E-06  6168   0.250E-02    0.604E-03
DAV:  38    -0.223961510443E+03    0.56392E-04   -0.20032E-04  9144   0.143E-01    0.206E-02
DAV:  39    -0.223961570281E+03   -0.59838E-04   -0.45843E-05  8968   0.355E-02    0.587E-03
DAV:  40    -0.223961572123E+03   -0.18415E-05   -0.92379E-06  6776   0.359E-02    0.575E-03
DAV:  41    -0.223961573435E+03   -0.13125E-05   -0.60143E-06  6824   0.188E-02    0.423E-03
DAV:  42    -0.223961574379E+03   -0.94442E-06   -0.68679E-07  4544   0.945E-03    0.283E-03
DAV:  43    -0.223961574394E+03   -0.15054E-07   -0.23304E-07  3728   0.851E-03
   1 F= -.22396157E+03 E0= -.22396157E+03  d E =-.247093E-12  mag=    24.0000
```

```
spin component  1
  0.4519 -0.2220 -0.1593  0.0804  0.1332
 -0.2220  0.3159  0.1936 -0.0144 -0.0730
 -0.1593  0.1936  0.5305  0.1304  0.1325
  0.0804 -0.0144  0.1304  0.3895  0.2862
  0.1332 -0.0730  0.1325  0.2862  0.4370
spin component  2
  0.0981  0.0263  0.0404 -0.0161 -0.0321
  0.0263  0.0797 -0.0261  0.0266 -0.0168
  0.0404 -0.0261  0.0731 -0.0382 -0.0120
 -0.0161  0.0266 -0.0382  0.0731 -0.0083
 -0.0321 -0.0168 -0.0120 -0.0083  0.0517
```

```
 total charge
# of ion       s       p       d       f       tot
    1        2.055   6.007   2.479   0.011  10.552
   22        2.055   6.007   2.479   0.011  10.552

 magnetization (x)
# of ion       s       p       d       f       tot
    1        0.008   0.010   1.738   0.000   1.757
   22        0.008   0.010   1.738   0.000   1.757
```

The two traces add to 2.1248 + 0.3757 = 2.5005 d electrons. The table of charges is a slightly different projection, and has 2.479. A run with the density held has this input, and a self-consistent one ICHARG = 1 in place of 11:

```
ENCUT = 500
LASPH = True
LMAXMIX = 6
EDIFF = 4.4e-07
ISMEAR = 0
SIGMA = 0.03
ISPIN = 2
METAGGA = R2SCAN
LDAU = True
LDAUTYPE = 3
LDAUL = 2 -1 -1 -1 2
LDAUU = 0.1 0.0 0.0 0.0 0.0
LDAUJ = 0.1 0.0 0.0 0.0 0.0
ISTART = 1
ICHARG = 11
```

With the density held, and LDAUU = 0 and LDAUJ = 0, which should give back the ground state:

```
DAV:   5    -0.223961573714E+03   -0.19736E-07   -0.19708E-07  3504   0.624E-03
DAV:   6    -0.223961573730E+03   -0.16014E-07   -0.16035E-07  3496   0.602E-03
   1 F= -.22396157E+03 E0= -.22396157E+03  d E =-.381393E-11  mag=    24.0000

 total charge
# of ion       s       p       d       f       tot
    1        2.055   6.007   2.479   0.011  10.552
   22        2.055   6.007   2.479   0.011  10.552

 magnetization (x)
# of ion       s       p       d       f       tot
    1        0.008   0.010   1.738   0.000   1.757
   22        0.008   0.010   1.738   0.000   1.757
```

With the density held, and LDAUU = 0.1 and LDAUJ = 0.1:

```
DAV:   5    -0.224212872986E+03   -0.11842E-06   -0.11824E-06  4224   0.140E-02
DAV:   6    -0.224212873078E+03   -0.92161E-07   -0.92069E-07  3576   0.137E-02
   1 F= -.22421287E+03 E0= -.22421287E+03  d E =-.343211E-12  mag=    24.0000

 total charge
# of ion       s       p       d       f       tot
    1        2.055   6.007   2.504   0.011  10.577
   22        2.055   6.007   2.479   0.011  10.552

 magnetization (x)
# of ion       s       p       d       f       tot
    1        0.008   0.010   1.747   0.000   1.766
   22        0.008   0.010   1.738   0.000   1.757
```

With the density held, and LDAUU = -0.1 and LDAUJ = -0.1:

```
DAV:   5    -0.223712738130E+03   -0.12196E-06   -0.12204E-06  4248   0.144E-02
DAV:   6    -0.223712738226E+03   -0.95679E-07   -0.95434E-07  3720   0.138E-02
   1 F= -.22371274E+03 E0= -.22371274E+03  d E =-.205205E-09  mag=    24.0000

 total charge
# of ion       s       p       d       f       tot
    1        2.055   6.007   2.455   0.011  10.528
   22        2.055   6.007   2.479   0.011  10.552

 magnetization (x)
# of ion       s       p       d       f       tot
    1        0.008   0.010   1.730   0.000   1.748
   22        0.008   0.010   1.738   0.000   1.757
```

Self-consistent, with LDAUU = 0.1 and LDAUJ = 0.1:

```
DAV:   9    -0.224211989974E+03   -0.45916E-06   -0.25118E-07  3672   0.790E-03    0.110E-03
DAV:  10    -0.224211990302E+03   -0.32797E-06   -0.16751E-07  3576   0.718E-03
   1 F= -.22421199E+03 E0= -.22421199E+03  d E =-.405168E-11  mag=    24.0000

spin component  1
  0.4528 -0.2216 -0.1590  0.0801  0.1335
 -0.2216  0.3168  0.1937 -0.0142 -0.0726
 -0.1590  0.1937  0.5316  0.1301  0.1323
  0.0801 -0.0142  0.1301  0.3902  0.2858
  0.1335 -0.0726  0.1323  0.2858  0.4388
spin component  2
  0.0986  0.0264  0.0406 -0.0161 -0.0323
  0.0264  0.0802 -0.0263  0.0268 -0.0170
  0.0406 -0.0263  0.0735 -0.0384 -0.0120
 -0.0161  0.0268 -0.0384  0.0736 -0.0083
 -0.0323 -0.0170 -0.0120 -0.0083  0.0520
```

The traces are 2.1302 + 0.3779 = 2.5081.

Self-consistent, with LDAUU = -0.1 and LDAUJ = -0.1:

```
DAV:   9    -0.223711905223E+03    0.21648E-06   -0.55527E-07  3960   0.865E-03    0.281E-03
DAV:  10    -0.223711905239E+03   -0.15876E-07   -0.26116E-07  3728   0.672E-03
   1 F= -.22371191E+03 E0= -.22371191E+03  d E =-.200578E-11  mag=    24.0000

spin component  1
  0.4512 -0.2225 -0.1596  0.0807  0.1331
 -0.2225  0.3148  0.1936 -0.0145 -0.0736
 -0.1596  0.1936  0.5294  0.1309  0.1329
  0.0807 -0.0145  0.1309  0.3889  0.2868
  0.1331 -0.0736  0.1329  0.2868  0.4352
spin component  2
  0.0975  0.0261  0.0402 -0.0160 -0.0319
  0.0261  0.0792 -0.0259  0.0265 -0.0167
  0.0402 -0.0259  0.0727 -0.0380 -0.0119
 -0.0160  0.0265 -0.0380  0.0726 -0.0082
 -0.0319 -0.0167 -0.0119 -0.0082  0.0515
```

The traces are 2.1195 + 0.3735 = 2.4930.

With the density held, and LDAUU = 0.05 and LDAUJ = 0.05:

```
DAV:   5    -0.224086908675E+03   -0.11960E-06   -0.11952E-06  3504   0.134E-02
DAV:   6    -0.224086908773E+03   -0.97622E-07   -0.97694E-07  3496   0.146E-02
   1 F= -.22408691E+03 E0= -.22408691E+03  d E =-.539528E-12  mag=    24.0000

 total charge
# of ion       s       p       d       f       tot
    1        2.055   6.007   2.491   0.011  10.564
   22        2.055   6.007   2.479   0.011  10.552

 magnetization (x)
# of ion       s       p       d       f       tot
    1        0.008   0.010   1.742   0.000   1.761
   22        0.008   0.010   1.738   0.000   1.757
```

With the density held, and LDAUU = -0.05 and LDAUJ = -0.05:

```
DAV:   5    -0.223836853381E+03   -0.11937E-06   -0.11939E-06  3504   0.135E-02
DAV:   6    -0.223836853479E+03   -0.98014E-07   -0.97856E-07  3504   0.145E-02
   1 F= -.22383685E+03 E0= -.22383685E+03  d E =-.690100E-11  mag=    24.0000

 total charge
# of ion       s       p       d       f       tot
    1        2.055   6.007   2.467   0.011  10.540
   22        2.055   6.007   2.479   0.011  10.552

 magnetization (x)
# of ion       s       p       d       f       tot
    1        0.008   0.010   1.734   0.000   1.753
   22        0.008   0.010   1.738   0.000   1.757
```

Self-consistent, with LDAUU = 0.05 and LDAUJ = 0.05:

```
DAV:   9    -0.224086688841E+03   -0.47621E-07   -0.31133E-07  3552   0.909E-03    0.429E-04
DAV:  10    -0.224086688879E+03   -0.38250E-07   -0.22255E-07  3544   0.677E-03
   1 F= -.22408669E+03 E0= -.22408669E+03  d E =-.774279E-11  mag=    24.0000

spin component  1
  0.4524 -0.2218 -0.1591  0.0803  0.1334
 -0.2218  0.3163  0.1936 -0.0143 -0.0729
 -0.1591  0.1936  0.5311  0.1303  0.1324
  0.0803 -0.0143  0.1303  0.3898  0.2861
  0.1334 -0.0729  0.1324  0.2861  0.4379
spin component  2
  0.0983  0.0263  0.0405 -0.0161 -0.0322
  0.0263  0.0799 -0.0262  0.0267 -0.0169
  0.0405 -0.0262  0.0733 -0.0383 -0.0120
 -0.0161  0.0267 -0.0383  0.0733 -0.0083
 -0.0322 -0.0169 -0.0120 -0.0083  0.0519
```

The traces are 2.1275 + 0.3767 = 2.5042.

Self-consistent, with LDAUU = -0.05 and LDAUJ = -0.05:

```
DAV:   9    -0.223836647218E+03   -0.32559E-06   -0.39460E-07  3728   0.115E-02    0.176E-03
DAV:  10    -0.223836647155E+03    0.63017E-07   -0.38508E-07  3768   0.626E-03
   1 F= -.22383665E+03 E0= -.22383665E+03  d E =-.499255E-12  mag=    24.0000

spin component  1
  0.4516 -0.2223 -0.1594  0.0806  0.1331
 -0.2223  0.3154  0.1936 -0.0145 -0.0734
 -0.1594  0.1936  0.5299  0.1308  0.1327
  0.0806 -0.0145  0.1308  0.3893  0.2866
  0.1331 -0.0734  0.1327  0.2866  0.4360
spin component  2
  0.0978  0.0262  0.0403 -0.0161 -0.0320
  0.0262  0.0795 -0.0260  0.0266 -0.0168
  0.0403 -0.0260  0.0729 -0.0381 -0.0120
 -0.0161  0.0266 -0.0381  0.0729 -0.0082
 -0.0320 -0.0168 -0.0120 -0.0082  0.0516
```

The traces are 2.1222 + 0.3747 = 2.4969.

With the density held, and LDAUU = 0.1 and LDAUJ = -0.1:

```
DAV:   5    -0.224137729643E+03   -0.12199E-06   -0.12187E-06  4248   0.144E-02
DAV:   6    -0.224137729738E+03   -0.94977E-07   -0.95178E-07  3720   0.138E-02
   1 F= -.22413773E+03 E0= -.22413773E+03  d E =-.250391E-12  mag=    24.0000

 total charge
# of ion       s       p       d       f       tot
    1        2.055   6.007   2.488   0.011  10.561
   22        2.055   6.007   2.479   0.011  10.552

 magnetization (x)
# of ion       s       p       d       f       tot
    1        0.008   0.010   1.763   0.000   1.782
   22        0.008   0.010   1.738   0.000   1.757
```

With the density held, and LDAUU = -0.1 and LDAUJ = 0.1:

```
DAV:   5    -0.223787881472E+03   -0.11803E-06   -0.11841E-06  4224   0.140E-02
DAV:   6    -0.223787881565E+03   -0.92310E-07   -0.92325E-07  3576   0.136E-02
   1 F= -.22378788E+03 E0= -.22378788E+03  d E =-.211835E-09  mag=    24.0000

 total charge
# of ion       s       p       d       f       tot
    1        2.055   6.007   2.471   0.011  10.544
   22        2.055   6.007   2.479   0.011  10.552

 magnetization (x)
# of ion       s       p       d       f       tot
    1        0.008   0.010   1.714   0.000   1.733
   22        0.008   0.010   1.738   0.000   1.757
```

Self-consistent, with LDAUU = 0.1 and LDAUJ = -0.1:

```
DAV:   9    -0.224137993478E+03    0.33753E-07   -0.44973E-07  4384   0.890E-03    0.278E-03
DAV:  10    -0.224137993584E+03   -0.10574E-06   -0.52855E-07  4440   0.123E-02
   1 F= -.22413799E+03 E0= -.22413799E+03  d E =-.132774E-11  mag=    24.0000

spin component  1
  0.4547 -0.2208 -0.1582  0.0795  0.1334
 -0.2208  0.3192  0.1931 -0.0143 -0.0718
 -0.1582  0.1931  0.5337  0.1294  0.1316
  0.0795 -0.0143  0.1294  0.3923  0.2845
  0.1334 -0.0718  0.1316  0.2845  0.4416
spin component  2
  0.0948  0.0253  0.0390 -0.0155 -0.0311
  0.0253  0.0769 -0.0252  0.0259 -0.0165
  0.0390 -0.0252  0.0706 -0.0369 -0.0115
 -0.0155  0.0259 -0.0369  0.0705 -0.0078
 -0.0311 -0.0165 -0.0115 -0.0078  0.0496
```

The traces are 2.1415 + 0.3624 = 2.5039.

Self-consistent, with LDAUU = -0.1 and LDAUJ = 0.1:

```
DAV:  12    -0.223788174327E+03   -0.11229E-05   -0.26477E-06  6104   0.125E-02    0.316E-03
DAV:  13    -0.223788174014E+03    0.31217E-06   -0.22753E-07  3744   0.866E-03
   1 F= -.22378817E+03 E0= -.22378817E+03  d E =-.646204E-10  mag=    24.0000

spin component  1
  0.4495 -0.2237 -0.1604  0.0815  0.1325
 -0.2237  0.3127  0.1935 -0.0152 -0.0747
 -0.1604  0.1935  0.5270  0.1322  0.1337
  0.0815 -0.0152  0.1322  0.3880  0.2880
  0.1325 -0.0747  0.1337  0.2880  0.4309
spin component  2
  0.1014  0.0272  0.0418 -0.0167 -0.0331
  0.0272  0.0826 -0.0271  0.0274 -0.0172
  0.0418 -0.0271  0.0756 -0.0394 -0.0125
 -0.0167  0.0274 -0.0394  0.0758 -0.0088
 -0.0331 -0.0172 -0.0125 -0.0088  0.0539
```

The traces are 2.1081 + 0.3893 = 2.4974.

For shifts of ±0.1 eV, χ₀ = (2.504 − 2.455) / 0.2 = 0.24500 and χ = (2.5081 − 2.4930) / 0.2 = 0.07550 electrons per eV. So U = 1/χ − 1/χ₀ = 13.25 − 4.08 = 9.16 eV, which the rounding of the printed numbers leaves uncertain by 0.12.

The energy falls by Nα + χα²/2, so the last cycles' energies give the same quantities by another road: χ₀ = (2 × (-223.9615737) − (-224.2128731) − (-223.7127382)) / 0.1² = 0.24638, and χ = (2 × (-223.9615744) − (-224.2119903) − (-223.7119052)) / 0.1² = 0.07468. From these U = 9.33 eV.

For shifts of ±0.05 eV, χ₀ = (2.491 − 2.467) / 0.1 = 0.24000 and χ = (2.5042 − 2.4969) / 0.1 = 0.07300 electrons per eV. So U = 1/χ − 1/χ₀ = 13.70 − 4.17 = 9.53 eV, which the rounding of the printed numbers leaves uncertain by 0.25.

The energy falls by Nα + χα²/2, so the last cycles' energies give the same quantities by another road: χ₀ = (2 × (-223.9615737) − (-224.0869088) − (-223.8368535)) / 0.05² = 0.24592, and χ = (2 × (-223.9615744) − (-224.0866889) − (-223.8366472)) / 0.05² = 0.07490. From these U = 9.29 eV.

For Hund's J the two spins are counted apart. With the density held they are half the sum and half the difference of the charge and the moment.

| Run | Lowering of ↑ (eV) | Of ↓ (eV) | ↑ electrons | ↓ electrons |
| --- | --- | --- | --- | --- |
| bare | 0.1 | 0.1 | 2.1255 | 0.3785 |
| bare | -0.1 | -0.1 | 2.0925 | 0.3625 |
| bare | 0.1 | -0.1 | 2.1255 | 0.3625 |
| bare | -0.1 | 0.1 | 2.0925 | 0.3785 |
| screened | 0.1 | 0.1 | 2.1302 | 0.3779 |
| screened | -0.1 | -0.1 | 2.1195 | 0.3735 |
| screened | 0.1 | -0.1 | 2.1415 | 0.3624 |
| screened | -0.1 | 0.1 | 2.1081 | 0.3893 |

Half the sum of the two kinds of shift's slopes is the answer to ↑ alone, and half their difference that to ↓ alone. With a row for each spin that answers and a column for each that is shifted, χ₀ = [[0.1650, 0.0000], [0.0000, 0.0800]] and χ = [[0.1103, -0.0568], [-0.0562, 0.0782]]. Then f = χ⁻¹ − χ₀⁻¹ = [[8.34, 10.44], [10.35, 7.79]] eV, and J = (f↑↓ + f↓↑ − f↑↑ − f↓↓) / 4 = 1.17 eV. With no numerical error f↑↓ and f↓↑ would be equal. That formula weighs the two spins equally. Under opposite shifts they really change by a = 0.1670 and b = -0.1345 per eV, and with those weights J = −((f↑↑ − f↓↑)a + (f↑↓ − f↓↓)b) / (2(a − b)) = 1.15 eV. The latter is the one quoted, and moving the printed numbers at random by their rounding moves it by 0.047 eV.

#### V (atom 17), in a cell of 44 atoms

The cell is the primitive one repeated 2×1×1, which puts the shifted atom's nearest image 6.76 Å away, and the k-mesh is 2×3×2. The shifted atom is made a species of its own, so these outputs number the ions anew, with it as ion 1. Of the other V, ion 42 lies 6.3 Å from it, ion 43 lies 6.17 Å from it, ion 44 lies 6.28 Å from it.

The main lines of the ground state's input and its cycles, both from its last start if it needed several, the shell's occupation matrix for each spin, and the charges and moments:

```
ENCUT = 500
LASPH = True
LMAXMIX = 6
EDIFF = 8.8e-07
ISMEAR = 0
SIGMA = 0.03
ISPIN = 2
METAGGA = R2SCAN
LDAU = True
LDAUTYPE = 3
LDAUL = 2 -1 -1 -1 2
LDAUU = 0 0 0 0 0
LDAUJ = 0 0 0 0 0
ISTART = 0
ICHARG = 2
```

```
       N       E                     dE             d eps       ncg     rms          rms(c)
DAV:   1     0.877323243956E+04    0.87732E+04   -0.15401E+05  9672   0.174E+03
DAV:   2     0.164617552898E+04   -0.71271E+04   -0.67715E+04 12048   0.928E+02
DAV:   3    -0.136150045251E+03   -0.17823E+04   -0.16486E+04 16304   0.610E+02
DAV:   4    -0.514858786243E+03   -0.37871E+03   -0.34942E+03 16544   0.354E+02
DAV:   5    -0.593056037481E+03   -0.78197E+02   -0.75770E+02 16896   0.192E+02
DAV:   6    -0.611982420260E+03   -0.18926E+02   -0.18524E+02 16896   0.101E+02    0.543E+01
DAV:   7    -0.450549407737E+03    0.16143E+03   -0.20858E+02 15976   0.144E+02    0.259E+01
DAV:   8    -0.444519298365E+03    0.60301E+01   -0.91544E+01 16872   0.112E+02    0.211E+01
DAV:   9    -0.447027799417E+03   -0.25085E+01   -0.24860E+01 16632   0.430E+01    0.211E+01
DAV:  10    -0.447089146435E+03   -0.61347E-01   -0.54236E+00 16760   0.158E+01    0.182E+01
DAV:  11    -0.447315616627E+03   -0.22647E+00   -0.17489E+00 16080   0.954E+00    0.150E+01
DAV:  12    -0.447641099234E+03   -0.32548E+00   -0.16388E+00 14768   0.138E+01    0.101E+01
DAV:  13    -0.447710106053E+03   -0.69007E-01   -0.18445E+00 15592   0.975E+00    0.449E+00
DAV:  14    -0.447839024610E+03   -0.12892E+00   -0.45271E-01 16480   0.614E+00    0.281E+00
DAV:  15    -0.447913889669E+03   -0.74865E-01   -0.13553E-01 16392   0.407E+00    0.134E+00
DAV:  16    -0.447922353570E+03   -0.84639E-02   -0.74692E-02 15784   0.330E+00    0.739E-01
DAV:  17    -0.447921916634E+03    0.43694E-03   -0.24308E-02 16664   0.125E+00    0.516E-01
DAV:  18    -0.447923040700E+03   -0.11241E-02   -0.70311E-03 16680   0.888E-01    0.260E-01
DAV:  19    -0.447923298020E+03   -0.25732E-03   -0.26182E-03 16632   0.501E-01    0.178E-01
DAV:  20    -0.447923344069E+03   -0.46049E-04   -0.73502E-04 16832   0.239E-01    0.141E-01
DAV:  21    -0.447923354496E+03   -0.10428E-04   -0.50648E-04 16648   0.207E-01    0.103E-01
DAV:  22    -0.447923449022E+03   -0.94526E-04   -0.34593E-04 16168   0.108E-01    0.889E-02
DAV:  23    -0.447923580800E+03   -0.13178E-03   -0.14983E-04 16072   0.934E-02    0.801E-02
DAV:  24    -0.447923731845E+03   -0.15104E-03   -0.22789E-04 15960   0.105E-01    0.737E-02
DAV:  25    -0.447923871603E+03   -0.13976E-03   -0.41343E-04 15976   0.135E-01    0.710E-02
DAV:  26    -0.447923974450E+03   -0.10285E-03   -0.43775E-04 15976   0.127E-01    0.662E-02
DAV:  27    -0.447924051324E+03   -0.76874E-04   -0.32597E-04 15672   0.126E-01    0.581E-02
DAV:  28    -0.447924112218E+03   -0.60894E-04   -0.35384E-04 15520   0.119E-01    0.525E-02
DAV:  29    -0.447924219427E+03   -0.10721E-03   -0.16330E-04 15192   0.775E-02    0.394E-02
DAV:  30    -0.447924267743E+03   -0.48315E-04   -0.67776E-05 14784   0.711E-02    0.264E-02
DAV:  31    -0.447924278335E+03   -0.10592E-04   -0.84264E-05 15528   0.496E-02    0.220E-02
DAV:  32    -0.447924276484E+03    0.18509E-05   -0.39792E-05 11352   0.444E-02    0.199E-02
DAV:  33    -0.447924284576E+03   -0.80915E-05   -0.34724E-05 11608   0.335E-02    0.165E-02
DAV:  34    -0.447924290431E+03   -0.58557E-05   -0.40663E-05 11712   0.391E-02    0.140E-02
DAV:  35    -0.447924292741E+03   -0.23093E-05   -0.45069E-05 12688   0.359E-02    0.119E-02
DAV:  36    -0.447924300448E+03   -0.77068E-05   -0.17292E-05 10728   0.226E-02    0.797E-03
DAV:  37    -0.447924300266E+03    0.18175E-06   -0.58116E-06  9488   0.184E-02
   1 F= -.44792430E+03 E0= -.44792430E+03  d E =-.137077E-09  mag=    48.0001
```

```
spin component  1
  0.4523 -0.2228 -0.1594  0.0808  0.1321
 -0.2228  0.3163  0.1930 -0.0154 -0.0736
 -0.1594  0.1930  0.5301  0.1310  0.1329
  0.0808 -0.0154  0.1310  0.3913  0.2866
  0.1321 -0.0736  0.1329  0.2866  0.4348
spin component  2
  0.0981  0.0263  0.0404 -0.0161 -0.0321
  0.0263  0.0797 -0.0261  0.0267 -0.0168
  0.0404 -0.0261  0.0731 -0.0382 -0.0120
 -0.0161  0.0267 -0.0382  0.0730 -0.0083
 -0.0321 -0.0168 -0.0120 -0.0083  0.0518
```

```
 total charge
# of ion       s       p       d       f       tot
    1        2.055   6.007   2.479   0.011  10.552
   42        2.055   6.007   2.479   0.011  10.552
   43        2.055   6.007   2.479   0.011  10.552
   44        2.055   6.007   2.479   0.011  10.552

 magnetization (x)
# of ion       s       p       d       f       tot
    1        0.008   0.010   1.738   0.000   1.757
   42        0.008   0.010   1.738   0.000   1.757
   43        0.008   0.010   1.738   0.000   1.757
   44        0.008   0.010   1.738   0.000   1.757
```

The two traces add to 2.1248 + 0.3757 = 2.5005 d electrons. The table of charges is a slightly different projection, and has 2.479. A run with the density held has this input, and a self-consistent one ICHARG = 1 in place of 11:

```
ENCUT = 500
LASPH = True
LMAXMIX = 6
EDIFF = 8.8e-07
ISMEAR = 0
SIGMA = 0.03
ISPIN = 2
METAGGA = R2SCAN
LDAU = True
LDAUTYPE = 3
LDAUL = 2 -1 -1 -1 2
LDAUU = 0.1 0.0 0.0 0.0 0.0
LDAUJ = 0.1 0.0 0.0 0.0 0.0
ISTART = 1
ICHARG = 11
```

With the density held, and LDAUU = 0 and LDAUJ = 0, which should give back the ground state:

```
DAV:   5    -0.447924300038E+03   -0.67135E-07   -0.67184E-07  5632   0.880E-03
DAV:   6    -0.447924300092E+03   -0.54177E-07   -0.54334E-07  5592   0.875E-03
   1 F= -.44792430E+03 E0= -.44792430E+03  d E =-.141520E-09  mag=    48.0001

 total charge
# of ion       s       p       d       f       tot
    1        2.055   6.007   2.479   0.011  10.552
   42        2.055   6.007   2.479   0.011  10.552
   43        2.055   6.007   2.479   0.011  10.552
   44        2.055   6.007   2.479   0.011  10.552

 magnetization (x)
# of ion       s       p       d       f       tot
    1        0.008   0.010   1.738   0.000   1.757
   42        0.008   0.010   1.738   0.000   1.757
   43        0.008   0.010   1.738   0.000   1.757
   44        0.008   0.010   1.738   0.000   1.757
```

With the density held, and LDAUU = 0.1 and LDAUJ = 0.1:

```
DAV:   5    -0.448175643315E+03   -0.28739E-06   -0.28715E-06  6528   0.158E-02
DAV:   6    -0.448175643544E+03   -0.22903E-06   -0.22914E-06  6240   0.152E-02
   1 F= -.44817564E+03 E0= -.44817564E+03  d E =-.705248E-10  mag=    48.0001

 total charge
# of ion       s       p       d       f       tot
    1        2.055   6.007   2.505   0.011  10.578
   42        2.055   6.007   2.479   0.011  10.552
   43        2.055   6.007   2.478   0.011  10.551
   44        2.055   6.007   2.479   0.011  10.552

 magnetization (x)
# of ion       s       p       d       f       tot
    1        0.008   0.010   1.748   0.000   1.767
   42        0.008   0.010   1.738   0.000   1.757
   43        0.008   0.010   1.737   0.000   1.756
   44        0.008   0.010   1.738   0.000   1.757
```

With the density held, and LDAUU = -0.1 and LDAUJ = -0.1:

```
DAV:   5    -0.447675518659E+03   -0.27898E-06   -0.27886E-06  6552   0.158E-02
DAV:   6    -0.447675518881E+03   -0.22186E-06   -0.22197E-06  6240   0.147E-02
   1 F= -.44767552E+03 E0= -.44767552E+03  d E =-.104907E-07  mag=    48.0001

 total charge
# of ion       s       p       d       f       tot
    1        2.055   6.007   2.454   0.011  10.527
   42        2.055   6.007   2.479   0.011  10.552
   43        2.055   6.007   2.480   0.011  10.553
   44        2.055   6.007   2.479   0.011  10.552

 magnetization (x)
# of ion       s       p       d       f       tot
    1        0.008   0.010   1.729   0.000   1.747
   42        0.008   0.010   1.738   0.000   1.757
   43        0.008   0.010   1.739   0.000   1.758
   44        0.008   0.010   1.738   0.000   1.757
```

Self-consistent, with LDAUU = 0.1 and LDAUJ = 0.1:

```
DAV:   9    -0.448174715980E+03   -0.56976E-06   -0.53360E-07  6008   0.875E-03    0.239E-03
DAV:  10    -0.448174716468E+03   -0.48842E-06   -0.46940E-07  5904   0.701E-03
   1 F= -.44817472E+03 E0= -.44817472E+03  d E =-.989639E-10  mag=    48.0000

spin component  1
  0.4530 -0.2221 -0.1591  0.0804  0.1327
 -0.2221  0.3171  0.1932 -0.0149 -0.0730
 -0.1591  0.1932  0.5313  0.1305  0.1325
  0.0804 -0.0149  0.1305  0.3915  0.2861
  0.1327 -0.0730  0.1325  0.2861  0.4373
spin component  2
  0.0986  0.0264  0.0406 -0.0161 -0.0323
  0.0264  0.0802 -0.0263  0.0268 -0.0169
  0.0406 -0.0263  0.0734 -0.0384 -0.0120
 -0.0161  0.0268 -0.0384  0.0735 -0.0083
 -0.0323 -0.0169 -0.0120 -0.0083  0.0520
```

The traces are 2.1302 + 0.3777 = 2.5079.

Self-consistent, with LDAUU = -0.1 and LDAUJ = -0.1:

```
DAV:   9    -0.447674644432E+03    0.51632E-06   -0.40726E-07  5880   0.725E-03    0.191E-03
DAV:  10    -0.447674644119E+03    0.31274E-06   -0.31711E-07  5744   0.675E-03
   1 F= -.44767464E+03 E0= -.44767464E+03  d E =-.276245E-09  mag=    48.0000

spin component  1
  0.4513 -0.2228 -0.1596  0.0808  0.1325
 -0.2228  0.3150  0.1933 -0.0149 -0.0739
 -0.1596  0.1933  0.5292  0.1311  0.1330
  0.0808 -0.0149  0.1311  0.3896  0.2870
  0.1325 -0.0739  0.1330  0.2870  0.4342
spin component  2
  0.0975  0.0261  0.0402 -0.0160 -0.0319
  0.0261  0.0792 -0.0259  0.0265 -0.0167
  0.0402 -0.0259  0.0727 -0.0380 -0.0119
 -0.0160  0.0265 -0.0380  0.0727 -0.0082
 -0.0319 -0.0167 -0.0119 -0.0082  0.0515
```

The traces are 2.1193 + 0.3736 = 2.4929.

With the density held, and LDAUU = 0.1 and LDAUJ = -0.1:

```
DAV:   5    -0.448100490598E+03   -0.27170E-06   -0.27184E-06  6528   0.157E-02
DAV:   6    -0.448100490814E+03   -0.21653E-06   -0.21652E-06  6240   0.146E-02
   1 F= -.44810049E+03 E0= -.44810049E+03  d E =-.688534E-10  mag=    48.0001

 total charge
# of ion       s       p       d       f       tot
    1        2.055   6.007   2.489   0.011  10.562
   42        2.055   6.007   2.479   0.011  10.552
   43        2.055   6.007   2.478   0.011  10.551
   44        2.055   6.007   2.479   0.011  10.552

 magnetization (x)
# of ion       s       p       d       f       tot
    1        0.008   0.010   1.764   0.000   1.782
   42        0.008   0.010   1.738   0.000   1.757
   43        0.008   0.010   1.737   0.000   1.756
   44        0.008   0.010   1.738   0.000   1.757
```

With the density held, and LDAUU = -0.1 and LDAUJ = 0.1:

```
DAV:   5    -0.447750671376E+03   -0.29382E-06   -0.29417E-06  6552   0.160E-02
DAV:   6    -0.447750671611E+03   -0.23496E-06   -0.23459E-06  6240   0.153E-02
   1 F= -.44775067E+03 E0= -.44775067E+03  d E =-.106694E-07  mag=    48.0001

 total charge
# of ion       s       p       d       f       tot
    1        2.055   6.007   2.470   0.011  10.543
   42        2.055   6.007   2.479   0.011  10.552
   43        2.055   6.007   2.480   0.011  10.553
   44        2.055   6.007   2.479   0.011  10.552

 magnetization (x)
# of ion       s       p       d       f       tot
    1        0.008   0.010   1.713   0.000   1.732
   42        0.008   0.010   1.738   0.000   1.757
   43        0.008   0.010   1.739   0.000   1.758
   44        0.008   0.010   1.738   0.000   1.757
```

Self-consistent, with LDAUU = 0.1 and LDAUJ = -0.1:

```
DAV:   9    -0.448100738477E+03   -0.10247E-06   -0.10466E-06  7032   0.899E-03    0.409E-03
DAV:  10    -0.448100738944E+03   -0.46680E-06   -0.13095E-06  7288   0.120E-02
   1 F= -.44810074E+03 E0= -.44810074E+03  d E =-.615494E-10  mag=    48.0000

spin component  1
  0.4549 -0.2215 -0.1583  0.0799  0.1325
 -0.2215  0.3196  0.1925 -0.0155 -0.0722
 -0.1583  0.1925  0.5333  0.1300  0.1319
  0.0799 -0.0155  0.1300  0.3942  0.2848
  0.1325 -0.0722  0.1319  0.2848  0.4398
spin component  2
  0.0948  0.0254  0.0390 -0.0155 -0.0311
  0.0254  0.0768 -0.0251  0.0259 -0.0165
  0.0390 -0.0251  0.0706 -0.0369 -0.0115
 -0.0155  0.0259 -0.0369  0.0704 -0.0078
 -0.0311 -0.0165 -0.0115 -0.0078  0.0496
```

The traces are 2.1418 + 0.3622 = 2.5040.

Self-consistent, with LDAUU = -0.1 and LDAUJ = 0.1:

```
DAV:   9    -0.447750947537E+03   -0.15489E-06   -0.66990E-07  6960   0.903E-03    0.219E-03
DAV:  10    -0.447750947670E+03   -0.13360E-06   -0.59574E-07  7008   0.813E-03
   1 F= -.44775095E+03 E0= -.44775095E+03  d E =-.335858E-08  mag=    48.0000

spin component  1
  0.4493 -0.2234 -0.1604  0.0814  0.1328
 -0.2234  0.3125  0.1940 -0.0145 -0.0745
 -0.1604  0.1940  0.5271  0.1316  0.1336
  0.0814 -0.0145  0.1316  0.3869  0.2881
  0.1328 -0.0745  0.1336  0.2881  0.4318
spin component  2
  0.1015  0.0272  0.0418 -0.0167 -0.0331
  0.0272  0.0827 -0.0271  0.0274 -0.0172
  0.0418 -0.0271  0.0757 -0.0394 -0.0125
 -0.0167  0.0274 -0.0394  0.0758 -0.0088
 -0.0331 -0.0172 -0.0125 -0.0088  0.0540
```

The traces are 2.1076 + 0.3897 = 2.4973.

For shifts of ±0.1 eV, χ₀ = (2.505 − 2.454) / 0.2 = 0.25500 and χ = (2.5079 − 2.4929) / 0.2 = 0.07500 electrons per eV. So U = 1/χ − 1/χ₀ = 13.33 − 3.92 = 9.41 eV, which the rounding of the printed numbers leaves uncertain by 0.12.

The energy falls by Nα + χα²/2, so the last cycles' energies give the same quantities by another road: χ₀ = (2 × (-447.9243001) − (-448.1756435) − (-447.6755189)) / 0.1² = 0.25622, and χ = (2 × (-447.9243003) − (-448.1747165) − (-447.6746441)) / 0.1² = 0.07601. From these U = 9.25 eV.

For Hund's J the two spins are counted apart. With the density held they are half the sum and half the difference of the charge and the moment.

| Run | Lowering of ↑ (eV) | Of ↓ (eV) | ↑ electrons | ↓ electrons |
| --- | --- | --- | --- | --- |
| bare | 0.1 | 0.1 | 2.1265 | 0.3785 |
| bare | -0.1 | -0.1 | 2.0915 | 0.3625 |
| bare | 0.1 | -0.1 | 2.1265 | 0.3625 |
| bare | -0.1 | 0.1 | 2.0915 | 0.3785 |
| screened | 0.1 | 0.1 | 2.1302 | 0.3777 |
| screened | -0.1 | -0.1 | 2.1193 | 0.3736 |
| screened | 0.1 | -0.1 | 2.1418 | 0.3622 |
| screened | -0.1 | 0.1 | 2.1076 | 0.3897 |

Half the sum of the two kinds of shift's slopes is the answer to ↑ alone, and half their difference that to ↓ alone. With a row for each spin that answers and a column for each that is shifted, χ₀ = [[0.1750, 0.0000], [0.0000, 0.0800]] and χ = [[0.1127, -0.0582], [-0.0585, 0.0790]]. Then f = χ⁻¹ − χ₀⁻¹ = [[8.65, 10.59], [10.64, 8.00]] eV, and J = (f↑↓ + f↓↑ − f↑↑ − f↓↓) / 4 = 1.14 eV. With no numerical error f↑↓ and f↓↑ would be equal. That formula weighs the two spins equally. Under opposite shifts they really change by a = 0.1710 and b = -0.1375 per eV, and with those weights J = −((f↑↑ − f↓↑)a + (f↑↓ − f↓↓)b) / (2(a − b)) = 1.13 eV. The latter is the one quoted, and moving the printed numbers at random by their rounding moves it by 0.046 eV.

#### Mn (atom 19), in a cell of 22 atoms

The cell is the primitive one, which puts the shifted atom's nearest image 6.17 Å away, and the k-mesh is 3×3×2. The shifted atom is made a species of its own, so these outputs number the ions anew, with it as ion 1. Of the other Mn, ion 22 lies 3.64 Å from it.

The main lines of the ground state's input and its cycles, both from its last start if it needed several, the shell's occupation matrix for each spin, and the charges and moments:

```
ENCUT = 500
LASPH = True
LMAXMIX = 6
EDIFF = 4.4e-07
ISMEAR = 0
SIGMA = 0.03
ISPIN = 2
METAGGA = R2SCAN
LDAU = True
LDAUTYPE = 3
LDAUL = 2 -1 -1 -1 2
LDAUU = 0 0 0 0 0
LDAUJ = 0 0 0 0 0
ISTART = 0
ICHARG = 2
```

```
       N       E                     dE             d eps       ncg     rms          rms(c)
DAV:   1     0.414936682320E+04    0.41494E+04   -0.79402E+04  6176   0.174E+03
DAV:   2     0.701021646624E+03   -0.34483E+04   -0.32882E+04  7704   0.923E+02
DAV:   3    -0.115117363049E+03   -0.81614E+03   -0.75412E+03 10216   0.576E+02
DAV:   4    -0.271755172118E+03   -0.15664E+03   -0.14713E+03 10424   0.318E+02
DAV:   5    -0.300628843154E+03   -0.28874E+02   -0.28078E+02 10560   0.154E+02
DAV:   6    -0.307487893737E+03   -0.68591E+01   -0.67050E+01 10560   0.761E+01    0.383E+01
DAV:   7    -0.225823704004E+03    0.81664E+02   -0.97250E+01  9720   0.138E+02    0.184E+01
DAV:   8    -0.222734657818E+03    0.30890E+01   -0.41358E+01 10504   0.106E+02    0.170E+01
DAV:   9    -0.223670091964E+03   -0.93543E+00   -0.10961E+01 10480   0.345E+01    0.148E+01
DAV:  10    -0.223578688509E+03    0.91403E-01   -0.20743E+00 10152   0.140E+01    0.123E+01
DAV:  11    -0.223730466713E+03   -0.15178E+00   -0.81242E-01  9992   0.939E+00    0.973E+00
DAV:  12    -0.223816179074E+03   -0.85712E-01   -0.10359E+00  9320   0.107E+01    0.519E+00
DAV:  13    -0.223884448839E+03   -0.68270E-01   -0.56230E-01  9776   0.957E+00    0.257E+00
DAV:  14    -0.223949215268E+03   -0.64766E-01   -0.14172E-01 10504   0.511E+00    0.117E+00
DAV:  15    -0.223957483522E+03   -0.82683E-02   -0.51028E-02 10240   0.369E+00    0.645E-01
DAV:  16    -0.223957349960E+03    0.13356E-03   -0.13763E-02 10424   0.166E+00    0.429E-01
DAV:  17    -0.223958213147E+03   -0.86319E-03   -0.57778E-03 10408   0.110E+00    0.266E-01
DAV:  18    -0.223958769669E+03   -0.55652E-03   -0.24284E-03 10528   0.699E-01    0.179E-01
DAV:  19    -0.223958867228E+03   -0.97559E-04   -0.44376E-04 10456   0.265E-01    0.160E-01
DAV:  20    -0.223959237665E+03   -0.37044E-03   -0.33007E-04 10176   0.221E-01    0.147E-01
DAV:  21    -0.223959566586E+03   -0.32892E-03   -0.36615E-04 10312   0.185E-01    0.139E-01
DAV:  22    -0.223960007508E+03   -0.44092E-03   -0.67445E-04 10176   0.302E-01    0.137E-01
DAV:  23    -0.223960366180E+03   -0.35867E-03   -0.86792E-04 10464   0.247E-01    0.128E-01
DAV:  24    -0.223960195613E+03    0.17057E-03   -0.31242E-03  9720   0.561E-01    0.133E-01
DAV:  25    -0.223961064043E+03   -0.86843E-03   -0.12756E-03 10112   0.212E-01    0.894E-02
DAV:  26    -0.223961114460E+03   -0.50417E-04   -0.25654E-04 10144   0.176E-01    0.544E-02
DAV:  27    -0.223961271513E+03   -0.15705E-03   -0.32195E-04  9624   0.190E-01    0.504E-02
DAV:  28    -0.223961360732E+03   -0.89219E-04   -0.13294E-04 10416   0.954E-02    0.353E-02
DAV:  29    -0.223961409118E+03   -0.48386E-04   -0.79763E-05  9904   0.851E-02    0.356E-02
DAV:  30    -0.223961450966E+03   -0.41848E-04   -0.96294E-05  9808   0.852E-02    0.346E-02
DAV:  31    -0.223961479171E+03   -0.28205E-04   -0.11112E-04  9784   0.969E-02    0.335E-02
DAV:  32    -0.223961433685E+03    0.45485E-04   -0.38234E-04  9616   0.187E-01    0.385E-02
DAV:  33    -0.223961486248E+03   -0.52562E-04   -0.34926E-04  9840   0.141E-01    0.288E-02
DAV:  34    -0.223961310519E+03    0.17573E-03   -0.55167E-04  9608   0.235E-01    0.385E-02
DAV:  35    -0.223961550324E+03   -0.23981E-03   -0.38254E-04  9496   0.179E-01    0.179E-02
DAV:  36    -0.223961563836E+03   -0.13512E-04   -0.53084E-05  9280   0.816E-02    0.909E-03
DAV:  37    -0.223961566835E+03   -0.29990E-05   -0.87680E-06  6168   0.250E-02    0.604E-03
DAV:  38    -0.223961510443E+03    0.56392E-04   -0.20032E-04  9144   0.143E-01    0.206E-02
DAV:  39    -0.223961570281E+03   -0.59838E-04   -0.45843E-05  8968   0.355E-02    0.587E-03
DAV:  40    -0.223961572122E+03   -0.18415E-05   -0.92380E-06  6776   0.359E-02    0.575E-03
DAV:  41    -0.223961573435E+03   -0.13125E-05   -0.60143E-06  6824   0.188E-02    0.423E-03
DAV:  42    -0.223961574379E+03   -0.94449E-06   -0.68678E-07  4544   0.945E-03    0.283E-03
DAV:  43    -0.223961574395E+03   -0.15159E-07   -0.23306E-07  3728   0.851E-03
   1 F= -.22396157E+03 E0= -.22396157E+03  d E =-.247093E-12  mag=    24.0000
```

```
spin component  1
  0.9149  0.0050  0.0089 -0.0037 -0.0081
  0.0050  0.9017 -0.0002  0.0056 -0.0032
  0.0089 -0.0002  0.9061 -0.0073 -0.0016
 -0.0037  0.0056 -0.0073  0.9055 -0.0008
 -0.0081 -0.0032 -0.0016 -0.0008  0.9009
spin component  2
  0.0516  0.0137  0.0142 -0.0045 -0.0158
  0.0137  0.0383 -0.0089  0.0209 -0.0112
  0.0142 -0.0089  0.0364 -0.0203 -0.0035
 -0.0045  0.0209 -0.0203  0.0385 -0.0040
 -0.0158 -0.0112 -0.0035 -0.0040  0.0206
```

```
 total charge
# of ion       s       p       d       f       tot
    1        2.087   6.040   4.692   0.007  12.826
   22        2.087   6.040   4.692   0.007  12.826

 magnetization (x)
# of ion       s       p       d       f       tot
    1        0.022   0.020   4.327   0.000   4.369
   22        0.022   0.020   4.327   0.000   4.369
```

The two traces add to 4.5291 + 0.1854 = 4.7145 d electrons. The table of charges is a slightly different projection, and has 4.692. A run with the density held has this input, and a self-consistent one ICHARG = 1 in place of 11:

```
ENCUT = 500
LASPH = True
LMAXMIX = 6
EDIFF = 4.4e-07
ISMEAR = 0
SIGMA = 0.03
ISPIN = 2
METAGGA = R2SCAN
LDAU = True
LDAUTYPE = 3
LDAUL = 2 -1 -1 -1 2
LDAUU = 0.1 0.0 0.0 0.0 0.0
LDAUJ = 0.1 0.0 0.0 0.0 0.0
ISTART = 1
ICHARG = 11
```

With the density held, and LDAUU = 0 and LDAUJ = 0, which should give back the ground state:

```
DAV:   5    -0.223961573713E+03   -0.19525E-07   -0.19710E-07  3504   0.624E-03
DAV:   6    -0.223961573730E+03   -0.16076E-07   -0.16039E-07  3496   0.602E-03
   1 F= -.22396157E+03 E0= -.22396157E+03  d E =-.381393E-11  mag=    24.0000

 total charge
# of ion       s       p       d       f       tot
    1        2.087   6.040   4.692   0.007  12.826
   22        2.087   6.040   4.692   0.007  12.826

 magnetization (x)
# of ion       s       p       d       f       tot
    1        0.022   0.020   4.327   0.000   4.369
   22        0.022   0.020   4.327   0.000   4.369
```

With the density held, and LDAUU = 0.1 and LDAUJ = 0.1:

```
DAV:   5    -0.224433493499E+03   -0.13213E-06   -0.13238E-06  4080   0.141E-02
DAV:   6    -0.224433493601E+03   -0.10275E-06   -0.10245E-06  3920   0.148E-02
   1 F= -.22443349E+03 E0= -.22443349E+03  d E =-.133499E-11  mag=    24.0000

 total charge
# of ion       s       p       d       f       tot
    1        2.087   6.040   4.702   0.007  12.835
   22        2.087   6.040   4.692   0.007  12.826

 magnetization (x)
# of ion       s       p       d       f       tot
    1        0.022   0.020   4.328   0.000   4.371
   22        0.022   0.020   4.327   0.000   4.369
```

With the density held, and LDAUU = -0.1 and LDAUJ = -0.1:

```
DAV:   5    -0.223490602558E+03   -0.13027E-06   -0.13064E-06  4008   0.142E-02
DAV:   6    -0.223490602658E+03   -0.10034E-06   -0.10023E-06  3832   0.146E-02
   1 F= -.22349060E+03 E0= -.22349060E+03  d E =-.157251E-11  mag=    24.0000

 total charge
# of ion       s       p       d       f       tot
    1        2.087   6.040   4.683   0.007  12.816
   22        2.087   6.040   4.692   0.007  12.826

 magnetization (x)
# of ion       s       p       d       f       tot
    1        0.022   0.020   4.325   0.000   4.368
   22        0.022   0.020   4.327   0.000   4.369
```

Self-consistent, with LDAUU = 0.1 and LDAUJ = 0.1:

```
DAV:  12    -0.224433225849E+03   -0.61665E-06   -0.24142E-07  3720   0.623E-03    0.683E-04
DAV:  13    -0.224433225826E+03    0.22876E-07   -0.19612E-07  3504   0.848E-03
   1 F= -.22443323E+03 E0= -.22443323E+03  d E =-.183901E-12  mag=    24.0000

spin component  1
  0.9153  0.0051  0.0088 -0.0036 -0.0080
  0.0051  0.9024 -0.0003  0.0057 -0.0032
  0.0088 -0.0003  0.9066 -0.0073 -0.0015
 -0.0036  0.0057 -0.0073  0.9060 -0.0008
 -0.0080 -0.0032 -0.0015 -0.0008  0.9014
spin component  2
  0.0523  0.0139  0.0144 -0.0046 -0.0160
  0.0139  0.0388 -0.0090  0.0212 -0.0113
  0.0144 -0.0090  0.0368 -0.0206 -0.0035
 -0.0046  0.0212 -0.0206  0.0390 -0.0040
 -0.0160 -0.0113 -0.0035 -0.0040  0.0208
```

The traces are 4.5317 + 0.1877 = 4.7194.

Self-consistent, with LDAUU = -0.1 and LDAUJ = -0.1:

```
DAV:  11    -0.223490413901E+03    0.79506E-06   -0.22408E-07  3528   0.772E-03    0.618E-04
DAV:  12    -0.223490413642E+03    0.25972E-06   -0.16848E-07  3520   0.642E-03
   1 F= -.22349041E+03 E0= -.22349041E+03  d E =-.661917E-12  mag=    24.0000

spin component  1
  0.9145  0.0050  0.0090 -0.0038 -0.0081
  0.0050  0.9009  0.0000  0.0054 -0.0031
  0.0090  0.0000  0.9055 -0.0072 -0.0016
 -0.0038  0.0054 -0.0072  0.9050 -0.0007
 -0.0081 -0.0031 -0.0016 -0.0007  0.9005
spin component  2
  0.0510  0.0136  0.0141 -0.0044 -0.0157
  0.0136  0.0378 -0.0088  0.0207 -0.0111
  0.0141 -0.0088  0.0360 -0.0201 -0.0034
 -0.0044  0.0207 -0.0201  0.0381 -0.0039
 -0.0157 -0.0111 -0.0034 -0.0039  0.0203
```

The traces are 4.5264 + 0.1832 = 4.7096.

With the density held, and LDAUU = 0.05 and LDAUJ = 0.05:

```
DAV:   5    -0.224197415404E+03   -0.93263E-07   -0.93204E-07  3504   0.127E-02
DAV:   6    -0.224197415480E+03   -0.75317E-07   -0.75233E-07  3504   0.123E-02
   1 F= -.22419742E+03 E0= -.22419742E+03  d E =-.201569E-11  mag=    24.0000

 total charge
# of ion       s       p       d       f       tot
    1        2.087   6.040   4.697   0.007  12.831
   22        2.087   6.040   4.692   0.007  12.826

 magnetization (x)
# of ion       s       p       d       f       tot
    1        0.022   0.020   4.328   0.000   4.370
   22        0.022   0.020   4.327   0.000   4.369
```

With the density held, and LDAUU = -0.05 and LDAUJ = -0.05:

```
DAV:   5    -0.223725968468E+03   -0.95242E-07   -0.94919E-07  3480   0.129E-02
DAV:   6    -0.223725968544E+03   -0.76456E-07   -0.76502E-07  3424   0.124E-02
   1 F= -.22372597E+03 E0= -.22372597E+03  d E =-.959057E-11  mag=    24.0000

 total charge
# of ion       s       p       d       f       tot
    1        2.087   6.040   4.688   0.007  12.821
   22        2.087   6.040   4.692   0.007  12.826

 magnetization (x)
# of ion       s       p       d       f       tot
    1        0.022   0.020   4.326   0.000   4.369
   22        0.022   0.020   4.327   0.000   4.369
```

Self-consistent, with LDAUU = 0.05 and LDAUJ = 0.05:

```
DAV:   9    -0.224197337753E+03   -0.35655E-06   -0.27446E-07  3768   0.119E-02    0.994E-04
DAV:  10    -0.224197338081E+03   -0.32826E-06   -0.48169E-07  3856   0.589E-03
   1 F= -.22419734E+03 E0= -.22419734E+03  d E =-.129703E-10  mag=    24.0000

spin component  1
  0.9151  0.0051  0.0088 -0.0037 -0.0080
  0.0051  0.9020 -0.0002  0.0056 -0.0032
  0.0088 -0.0002  0.9063 -0.0073 -0.0016
 -0.0037  0.0056 -0.0073  0.9057 -0.0008
 -0.0080 -0.0032 -0.0016 -0.0008  0.9012
spin component  2
  0.0519  0.0138  0.0143 -0.0045 -0.0159
  0.0138  0.0385 -0.0089  0.0210 -0.0112
  0.0143 -0.0089  0.0366 -0.0205 -0.0035
 -0.0045  0.0210 -0.0205  0.0387 -0.0040
 -0.0159 -0.0112 -0.0035 -0.0040  0.0207
```

The traces are 4.5303 + 0.1864 = 4.7167.

Self-consistent, with LDAUU = -0.05 and LDAUJ = -0.05:

```
DAV:   9    -0.223725933611E+03    0.52397E-06   -0.26494E-07  3944   0.121E-02    0.900E-04
DAV:  10    -0.223725933612E+03   -0.18044E-08   -0.57490E-07  3912   0.582E-03
   1 F= -.22372593E+03 E0= -.22372593E+03  d E =-.312381E-12  mag=    24.0000

spin component  1
  0.9147  0.0050  0.0089 -0.0037 -0.0081
  0.0050  0.9013 -0.0001  0.0055 -0.0032
  0.0089 -0.0001  0.9058 -0.0072 -0.0016
 -0.0037  0.0055 -0.0072  0.9052 -0.0007
 -0.0081 -0.0032 -0.0016 -0.0007  0.9007
spin component  2
  0.0513  0.0136  0.0141 -0.0045 -0.0157
  0.0136  0.0381 -0.0088  0.0208 -0.0111
  0.0141 -0.0088  0.0362 -0.0202 -0.0035
 -0.0045  0.0208 -0.0202  0.0383 -0.0039
 -0.0157 -0.0111 -0.0035 -0.0039  0.0204
```

The traces are 4.5277 + 0.1843 = 4.7120.

With the density held, and LDAUU = 0.1 and LDAUJ = -0.1:

```
DAV:   5    -0.224396406301E+03   -0.12595E-06   -0.12595E-06  4008   0.140E-02
DAV:   6    -0.224396406398E+03   -0.96734E-07   -0.96695E-07  3832   0.145E-02
   1 F= -.22439641E+03 E0= -.22439641E+03  d E =-.941841E-12  mag=    24.0000

 total charge
# of ion       s       p       d       f       tot
    1        2.087   6.040   4.694   0.007  12.827
   22        2.087   6.040   4.692   0.007  12.826

 magnetization (x)
# of ion       s       p       d       f       tot
    1        0.022   0.020   4.336   0.000   4.379
   22        0.022   0.020   4.327   0.000   4.369
```

With the density held, and LDAUU = -0.1 and LDAUJ = 0.1:

```
DAV:   5    -0.223527689755E+03   -0.13713E-06   -0.13706E-06  4080   0.144E-02
DAV:   6    -0.223527689861E+03   -0.10603E-06   -0.10598E-06  3920   0.150E-02
   1 F= -.22352769E+03 E0= -.22352769E+03  d E =-.121531E-11  mag=    24.0000

 total charge
# of ion       s       p       d       f       tot
    1        2.087   6.040   4.691   0.007  12.825
   22        2.087   6.040   4.692   0.007  12.826

 magnetization (x)
# of ion       s       p       d       f       tot
    1        0.022   0.020   4.317   0.000   4.360
   22        0.022   0.020   4.327   0.000   4.369
```

Self-consistent, with LDAUU = 0.1 and LDAUJ = -0.1:

```
DAV:   9    -0.224396454458E+03   -0.30492E-06   -0.37499E-07  3976   0.102E-02    0.142E-03
DAV:  10    -0.224396454462E+03   -0.36416E-08   -0.18928E-07  3816   0.804E-03
   1 F= -.22439645E+03 E0= -.22439645E+03  d E =-.509802E-11  mag=    24.0000

spin component  1
  0.9157  0.0051  0.0087 -0.0036 -0.0080
  0.0051  0.9031 -0.0005  0.0058 -0.0033
  0.0087 -0.0005  0.9070 -0.0074 -0.0015
 -0.0036  0.0058 -0.0074  0.9065 -0.0008
 -0.0080 -0.0033 -0.0015 -0.0008  0.9018
spin component  2
  0.0503  0.0134  0.0139 -0.0044 -0.0155
  0.0134  0.0373 -0.0087  0.0204 -0.0109
  0.0139 -0.0087  0.0355 -0.0198 -0.0034
 -0.0044  0.0204 -0.0198  0.0376 -0.0039
 -0.0155 -0.0109 -0.0034 -0.0039  0.0201
```

The traces are 4.5341 + 0.1808 = 4.7149.

Self-consistent, with LDAUU = -0.1 and LDAUJ = 0.1:

```
DAV:   9    -0.223527691769E+03    0.18535E-06   -0.24701E-07  3888   0.992E-03    0.134E-03
DAV:  10    -0.223527691981E+03   -0.21192E-06   -0.17253E-07  3864   0.774E-03
   1 F= -.22352769E+03 E0= -.22352769E+03  d E =-.150833E-11  mag=    24.0000

spin component  1
  0.9142  0.0049  0.0091 -0.0039 -0.0081
  0.0049  0.9001  0.0002  0.0052 -0.0030
  0.0091  0.0002  0.9050 -0.0071 -0.0017
 -0.0039  0.0052 -0.0071  0.9044 -0.0007
 -0.0081 -0.0030 -0.0017 -0.0007  0.9000
spin component  2
  0.0530  0.0141  0.0146 -0.0046 -0.0162
  0.0141  0.0393 -0.0091  0.0215 -0.0115
  0.0146 -0.0091  0.0374 -0.0209 -0.0036
 -0.0046  0.0215 -0.0209  0.0395 -0.0041
 -0.0162 -0.0115 -0.0036 -0.0041  0.0211
```

The traces are 4.5237 + 0.1903 = 4.7140.

For shifts of ±0.1 eV, χ₀ = (4.702 − 4.683) / 0.2 = 0.09500 and χ = (4.7194 − 4.7096) / 0.2 = 0.04900 electrons per eV. So U = 1/χ − 1/χ₀ = 20.41 − 10.53 = 9.88 eV, which the rounding of the printed numbers leaves uncertain by 0.35.

The energy falls by Nα + χα²/2, so the last cycles' energies give the same quantities by another road: χ₀ = (2 × (-223.9615737) − (-224.4334936) − (-223.4906027)) / 0.1² = 0.09488, and χ = (2 × (-223.9615744) − (-224.4332258) − (-223.4904136)) / 0.1² = 0.04907. From these U = 9.84 eV.

For shifts of ±0.05 eV, χ₀ = (4.697 − 4.688) / 0.1 = 0.09000 and χ = (4.7167 − 4.7120) / 0.1 = 0.04700 electrons per eV. So U = 1/χ − 1/χ₀ = 21.28 − 11.11 = 10.17 eV, which the rounding of the printed numbers leaves uncertain by 0.77.

The energy falls by Nα + χα²/2, so the last cycles' energies give the same quantities by another road: χ₀ = (2 × (-223.9615737) − (-224.1974155) − (-223.7259685)) / 0.05² = 0.09463, and χ = (2 × (-223.9615744) − (-224.1973381) − (-223.7259336)) / 0.05² = 0.04916. From these U = 9.77 eV.

For Hund's J the two spins are counted apart. With the density held they are half the sum and half the difference of the charge and the moment.

| Run | Lowering of ↑ (eV) | Of ↓ (eV) | ↑ electrons | ↓ electrons |
| --- | --- | --- | --- | --- |
| bare | 0.1 | 0.1 | 4.5150 | 0.1870 |
| bare | -0.1 | -0.1 | 4.5040 | 0.1790 |
| bare | 0.1 | -0.1 | 4.5150 | 0.1790 |
| bare | -0.1 | 0.1 | 4.5040 | 0.1870 |
| screened | 0.1 | 0.1 | 4.5317 | 0.1877 |
| screened | -0.1 | -0.1 | 4.5264 | 0.1832 |
| screened | 0.1 | -0.1 | 4.5341 | 0.1808 |
| screened | -0.1 | 0.1 | 4.5237 | 0.1903 |

Half the sum of the two kinds of shift's slopes is the answer to ↑ alone, and half their difference that to ↓ alone. With a row for each spin that answers and a column for each that is shifted, χ₀ = [[0.0550, 0.0000], [0.0000, 0.0400]] and χ = [[0.0392, -0.0127], [-0.0125, 0.0350]]. Then f = χ⁻¹ − χ₀⁻¹ = [[10.64, 10.50], [10.29, 7.32]] eV, and J = (f↑↓ + f↓↑ − f↑↑ − f↓↓) / 4 = 0.71 eV. With no numerical error f↑↓ and f↓↑ would be equal. That formula weighs the two spins equally. Under opposite shifts they really change by a = 0.0520 and b = -0.0475 per eV, and with those weights J = −((f↑↑ − f↓↑)a + (f↑↓ − f↓↓)b) / (2(a − b)) = 0.67 eV. The latter is the one quoted, and moving the printed numbers at random by their rounding moves it by 0.251 eV.

#### Mn (atom 19), in a cell of 44 atoms

The cell is the primitive one repeated 2×1×1, which puts the shifted atom's nearest image 6.76 Å away, and the k-mesh is 2×3×2. The shifted atom is made a species of its own, so these outputs number the ions anew, with it as ion 1. Of the other Mn, ion 42 lies 3.69 Å from it, ion 43 lies 6.17 Å from it, ion 44 lies 3.64 Å from it.

The main lines of the ground state's input and its cycles, both from its last start if it needed several, the shell's occupation matrix for each spin, and the charges and moments:

```
ENCUT = 500
LASPH = True
LMAXMIX = 6
EDIFF = 8.8e-07
ISMEAR = 0
SIGMA = 0.03
ISPIN = 2
METAGGA = R2SCAN
LDAU = True
LDAUTYPE = 3
LDAUL = 2 -1 -1 -1 2
LDAUU = 0 0 0 0 0
LDAUJ = 0 0 0 0 0
ISTART = 0
ICHARG = 2
```

```
       N       E                     dE             d eps       ncg     rms          rms(c)
DAV:   1     0.877323243956E+04    0.87732E+04   -0.15401E+05  9672   0.174E+03
DAV:   2     0.164617552898E+04   -0.71271E+04   -0.67715E+04 12048   0.928E+02
DAV:   3    -0.136150045250E+03   -0.17823E+04   -0.16486E+04 16304   0.610E+02
DAV:   4    -0.514858786242E+03   -0.37871E+03   -0.34942E+03 16544   0.354E+02
DAV:   5    -0.593056037482E+03   -0.78197E+02   -0.75770E+02 16896   0.192E+02
DAV:   6    -0.611982420260E+03   -0.18926E+02   -0.18524E+02 16896   0.101E+02    0.543E+01
DAV:   7    -0.450549407738E+03    0.16143E+03   -0.20858E+02 15976   0.144E+02    0.259E+01
DAV:   8    -0.444519298366E+03    0.60301E+01   -0.91544E+01 16872   0.112E+02    0.211E+01
DAV:   9    -0.447027799417E+03   -0.25085E+01   -0.24860E+01 16632   0.430E+01    0.211E+01
DAV:  10    -0.447089146435E+03   -0.61347E-01   -0.54236E+00 16760   0.158E+01    0.182E+01
DAV:  11    -0.447315616627E+03   -0.22647E+00   -0.17489E+00 16080   0.954E+00    0.150E+01
DAV:  12    -0.447641099234E+03   -0.32548E+00   -0.16388E+00 14768   0.138E+01    0.101E+01
DAV:  13    -0.447710106053E+03   -0.69007E-01   -0.18445E+00 15592   0.975E+00    0.449E+00
DAV:  14    -0.447839024610E+03   -0.12892E+00   -0.45271E-01 16480   0.614E+00    0.281E+00
DAV:  15    -0.447913889669E+03   -0.74865E-01   -0.13553E-01 16392   0.407E+00    0.134E+00
DAV:  16    -0.447922353570E+03   -0.84639E-02   -0.74692E-02 15784   0.330E+00    0.739E-01
DAV:  17    -0.447921916634E+03    0.43694E-03   -0.24308E-02 16664   0.125E+00    0.516E-01
DAV:  18    -0.447923040700E+03   -0.11241E-02   -0.70311E-03 16680   0.888E-01    0.260E-01
DAV:  19    -0.447923298020E+03   -0.25732E-03   -0.26182E-03 16632   0.501E-01    0.178E-01
DAV:  20    -0.447923344068E+03   -0.46049E-04   -0.73502E-04 16832   0.239E-01    0.141E-01
DAV:  21    -0.447923354496E+03   -0.10428E-04   -0.50648E-04 16648   0.207E-01    0.103E-01
DAV:  22    -0.447923449022E+03   -0.94525E-04   -0.34593E-04 16168   0.108E-01    0.889E-02
DAV:  23    -0.447923580800E+03   -0.13178E-03   -0.14983E-04 16072   0.934E-02    0.801E-02
DAV:  24    -0.447923731844E+03   -0.15104E-03   -0.22789E-04 15960   0.105E-01    0.737E-02
DAV:  25    -0.447923871603E+03   -0.13976E-03   -0.41343E-04 15976   0.135E-01    0.710E-02
DAV:  26    -0.447923974449E+03   -0.10285E-03   -0.43775E-04 15976   0.127E-01    0.662E-02
DAV:  27    -0.447924051324E+03   -0.76875E-04   -0.32597E-04 15672   0.126E-01    0.581E-02
DAV:  28    -0.447924112218E+03   -0.60894E-04   -0.35384E-04 15520   0.119E-01    0.525E-02
DAV:  29    -0.447924219427E+03   -0.10721E-03   -0.16330E-04 15192   0.775E-02    0.394E-02
DAV:  30    -0.447924267742E+03   -0.48315E-04   -0.67776E-05 14784   0.711E-02    0.264E-02
DAV:  31    -0.447924278335E+03   -0.10592E-04   -0.84264E-05 15528   0.496E-02    0.220E-02
DAV:  32    -0.447924276484E+03    0.18508E-05   -0.39792E-05 11352   0.444E-02    0.199E-02
DAV:  33    -0.447924284575E+03   -0.80914E-05   -0.34724E-05 11608   0.335E-02    0.165E-02
DAV:  34    -0.447924290432E+03   -0.58561E-05   -0.40663E-05 11712   0.391E-02    0.140E-02
DAV:  35    -0.447924292741E+03   -0.23091E-05   -0.45069E-05 12688   0.359E-02    0.119E-02
DAV:  36    -0.447924300448E+03   -0.77073E-05   -0.17292E-05 10728   0.226E-02    0.797E-03
DAV:  37    -0.447924300266E+03    0.18186E-06   -0.58116E-06  9488   0.184E-02
   1 F= -.44792430E+03 E0= -.44792430E+03  d E =-.137077E-09  mag=    48.0001
```

```
spin component  1
  0.9149  0.0051  0.0089 -0.0037 -0.0081
  0.0051  0.9017 -0.0002  0.0056 -0.0032
  0.0089 -0.0002  0.9061 -0.0073 -0.0016
 -0.0037  0.0056 -0.0073  0.9055 -0.0008
 -0.0081 -0.0032 -0.0016 -0.0008  0.9009
spin component  2
  0.0516  0.0137  0.0142 -0.0045 -0.0158
  0.0137  0.0383 -0.0089  0.0209 -0.0112
  0.0142 -0.0089  0.0364 -0.0203 -0.0035
 -0.0045  0.0209 -0.0203  0.0385 -0.0040
 -0.0158 -0.0112 -0.0035 -0.0040  0.0206
```

```
 total charge
# of ion       s       p       d       f       tot
    1        2.087   6.040   4.692   0.007  12.826
   42        2.087   6.040   4.692   0.007  12.826
   43        2.087   6.040   4.692   0.007  12.826
   44        2.087   6.040   4.692   0.007  12.826

 magnetization (x)
# of ion       s       p       d       f       tot
    1        0.022   0.020   4.327   0.000   4.369
   42        0.022   0.020   4.327   0.000   4.369
   43        0.022   0.020   4.327   0.000   4.369
   44        0.022   0.020   4.327   0.000   4.369
```

The two traces add to 4.5291 + 0.1854 = 4.7145 d electrons. The table of charges is a slightly different projection, and has 4.692. A run with the density held has this input, and a self-consistent one ICHARG = 1 in place of 11:

```
ENCUT = 500
LASPH = True
LMAXMIX = 6
EDIFF = 8.8e-07
ISMEAR = 0
SIGMA = 0.03
ISPIN = 2
METAGGA = R2SCAN
LDAU = True
LDAUTYPE = 3
LDAUL = 2 -1 -1 -1 2
LDAUU = 0.1 0.0 0.0 0.0 0.0
LDAUJ = 0.1 0.0 0.0 0.0 0.0
ISTART = 1
ICHARG = 11
```

With the density held, and LDAUU = 0 and LDAUJ = 0, which should give back the ground state:

```
DAV:   5    -0.447924300038E+03   -0.66895E-07   -0.67184E-07  5632   0.880E-03
DAV:   6    -0.447924300092E+03   -0.54395E-07   -0.54334E-07  5592   0.875E-03
   1 F= -.44792430E+03 E0= -.44792430E+03  d E =-.141520E-09  mag=    48.0001

 total charge
# of ion       s       p       d       f       tot
    1        2.087   6.040   4.692   0.007  12.826
   42        2.087   6.040   4.692   0.007  12.826
   43        2.087   6.040   4.692   0.007  12.826
   44        2.087   6.040   4.692   0.007  12.826

 magnetization (x)
# of ion       s       p       d       f       tot
    1        0.022   0.020   4.327   0.000   4.369
   42        0.022   0.020   4.327   0.000   4.369
   43        0.022   0.020   4.327   0.000   4.369
   44        0.022   0.020   4.327   0.000   4.369
```

With the density held, and LDAUU = 0.1 and LDAUJ = 0.1:

```
DAV:   5    -0.448396222474E+03   -0.28335E-06   -0.28305E-06  6384   0.159E-02
DAV:   6    -0.448396222699E+03   -0.22506E-06   -0.22498E-06  6344   0.147E-02
   1 F= -.44839622E+03 E0= -.44839622E+03  d E =-.101520E-09  mag=    48.0001

 total charge
# of ion       s       p       d       f       tot
    1        2.087   6.040   4.702   0.007  12.835
   42        2.087   6.040   4.692   0.007  12.826
   43        2.087   6.040   4.692   0.007  12.826
   44        2.087   6.040   4.692   0.007  12.826

 magnetization (x)
# of ion       s       p       d       f       tot
    1        0.022   0.020   4.328   0.000   4.371
   42        0.022   0.020   4.327   0.000   4.369
   43        0.022   0.020   4.327   0.000   4.369
   44        0.022   0.020   4.327   0.000   4.369
```

With the density held, and LDAUU = -0.1 and LDAUJ = -0.1:

```
DAV:   5    -0.447453326312E+03   -0.27683E-06   -0.27682E-06  6400   0.156E-02
DAV:   6    -0.447453326531E+03   -0.21936E-06   -0.21954E-06  6152   0.148E-02
   1 F= -.44745333E+03 E0= -.44745333E+03  d E =-.260979E-09  mag=    48.0001

 total charge
# of ion       s       p       d       f       tot
    1        2.087   6.040   4.683   0.007  12.817
   42        2.087   6.040   4.692   0.007  12.826
   43        2.087   6.040   4.692   0.007  12.826
   44        2.087   6.040   4.692   0.007  12.826

 magnetization (x)
# of ion       s       p       d       f       tot
    1        0.022   0.020   4.325   0.000   4.368
   42        0.022   0.020   4.327   0.000   4.369
   43        0.022   0.020   4.327   0.000   4.369
   44        0.022   0.020   4.327   0.000   4.369
```

Self-consistent, with LDAUU = 0.1 and LDAUJ = 0.1:

```
DAV:  10    -0.448395955645E+03   -0.19267E-05   -0.65159E-07  5944   0.827E-03    0.143E-03
DAV:  11    -0.448395956491E+03   -0.84623E-06   -0.50683E-07  5728   0.770E-03
   1 F= -.44839596E+03 E0= -.44839596E+03  d E =-.121856E-09  mag=    48.0000

spin component  1
  0.9153  0.0051  0.0088 -0.0036 -0.0080
  0.0051  0.9024 -0.0003  0.0057 -0.0032
  0.0088 -0.0003  0.9066 -0.0073 -0.0016
 -0.0036  0.0057 -0.0073  0.9060 -0.0008
 -0.0080 -0.0032 -0.0016 -0.0008  0.9014
spin component  2
  0.0523  0.0139  0.0144 -0.0046 -0.0160
  0.0139  0.0388 -0.0090  0.0212 -0.0113
  0.0144 -0.0090  0.0368 -0.0206 -0.0035
 -0.0046  0.0212 -0.0206  0.0390 -0.0040
 -0.0160 -0.0113 -0.0035 -0.0040  0.0208
```

The traces are 4.5317 + 0.1877 = 4.7194.

Self-consistent, with LDAUU = -0.1 and LDAUJ = -0.1:

```
DAV:   9    -0.447453142881E+03   -0.70933E-07   -0.47760E-07  5816   0.913E-03    0.153E-03
DAV:  10    -0.447453142240E+03    0.64053E-06   -0.49512E-07  5816   0.674E-03
   1 F= -.44745314E+03 E0= -.44745314E+03  d E =-.179835E-09  mag=    48.0000

spin component  1
  0.9145  0.0050  0.0090 -0.0038 -0.0081
  0.0050  0.9009 -0.0000  0.0054 -0.0031
  0.0090 -0.0000  0.9055 -0.0072 -0.0016
 -0.0038  0.0054 -0.0072  0.9050 -0.0007
 -0.0081 -0.0031 -0.0016 -0.0007  0.9005
spin component  2
  0.0510  0.0136  0.0141 -0.0044 -0.0157
  0.0136  0.0378 -0.0088  0.0207 -0.0110
  0.0141 -0.0088  0.0360 -0.0201 -0.0035
 -0.0044  0.0207 -0.0201  0.0381 -0.0039
 -0.0157 -0.0110 -0.0035 -0.0039  0.0203
```

The traces are 4.5264 + 0.1832 = 4.7096.

With the density held, and LDAUU = 0.1 and LDAUJ = -0.1:

```
DAV:   5    -0.448359133515E+03   -0.28249E-06   -0.28253E-06  6384   0.159E-02
DAV:   6    -0.448359133740E+03   -0.22489E-06   -0.22463E-06  6152   0.147E-02
   1 F= -.44835913E+03 E0= -.44835913E+03  d E =-.101374E-09  mag=    48.0001

 total charge
# of ion       s       p       d       f       tot
    1        2.087   6.040   4.694   0.007  12.827
   42        2.087   6.040   4.692   0.007  12.826
   43        2.087   6.040   4.692   0.007  12.826
   44        2.087   6.040   4.692   0.007  12.826

 magnetization (x)
# of ion       s       p       d       f       tot
    1        0.022   0.020   4.336   0.000   4.379
   42        0.022   0.020   4.327   0.000   4.369
   43        0.022   0.020   4.327   0.000   4.369
   44        0.022   0.020   4.327   0.000   4.369
```

With the density held, and LDAUU = -0.1 and LDAUJ = 0.1:

```
DAV:   5    -0.447490415271E+03   -0.27749E-06   -0.27733E-06  6400   0.157E-02
DAV:   6    -0.447490415491E+03   -0.21987E-06   -0.21989E-06  6344   0.148E-02
   1 F= -.44749042E+03 E0= -.44749042E+03  d E =-.261324E-09  mag=    48.0001

 total charge
# of ion       s       p       d       f       tot
    1        2.087   6.040   4.691   0.007  12.825
   42        2.087   6.040   4.692   0.007  12.826
   43        2.087   6.040   4.692   0.007  12.826
   44        2.087   6.040   4.692   0.007  12.826

 magnetization (x)
# of ion       s       p       d       f       tot
    1        0.022   0.020   4.317   0.000   4.360
   42        0.022   0.020   4.327   0.000   4.369
   43        0.022   0.020   4.327   0.000   4.369
   44        0.022   0.020   4.327   0.000   4.370
```

Self-consistent, with LDAUU = 0.1 and LDAUJ = -0.1:

```
DAV:   9    -0.448359183399E+03   -0.12046E-06   -0.48917E-07  6256   0.798E-03    0.230E-03
DAV:  10    -0.448359183995E+03   -0.59624E-06   -0.90395E-07  6504   0.793E-03
   1 F= -.44835918E+03 E0= -.44835918E+03  d E =-.100652E-09  mag=    48.0000

spin component  1
  0.9157  0.0051  0.0087 -0.0036 -0.0080
  0.0051  0.9031 -0.0005  0.0058 -0.0033
  0.0087 -0.0005  0.9070 -0.0074 -0.0015
 -0.0036  0.0058 -0.0074  0.9065 -0.0008
 -0.0080 -0.0033 -0.0015 -0.0008  0.9018
spin component  2
  0.0503  0.0134  0.0139 -0.0044 -0.0155
  0.0134  0.0373 -0.0087  0.0204 -0.0109
  0.0139 -0.0087  0.0355 -0.0198 -0.0034
 -0.0044  0.0204 -0.0198  0.0376 -0.0039
 -0.0155 -0.0109 -0.0034 -0.0039  0.0201
```

The traces are 4.5341 + 0.1808 = 4.7149.

Self-consistent, with LDAUU = -0.1 and LDAUJ = 0.1:

```
DAV:   9    -0.447490419608E+03    0.34132E-07   -0.51231E-07  6152   0.774E-03    0.224E-03
DAV:  10    -0.447490419447E+03    0.16065E-06   -0.71449E-07  6264   0.790E-03
   1 F= -.44749042E+03 E0= -.44749042E+03  d E =-.260339E-09  mag=    48.0000

spin component  1
  0.9142  0.0050  0.0091 -0.0038 -0.0081
  0.0050  0.9001  0.0002  0.0052 -0.0030
  0.0091  0.0002  0.9050 -0.0071 -0.0017
 -0.0038  0.0052 -0.0071  0.9044 -0.0007
 -0.0081 -0.0030 -0.0017 -0.0007  0.9000
spin component  2
  0.0530  0.0141  0.0146 -0.0046 -0.0162
  0.0141  0.0393 -0.0091  0.0215 -0.0115
  0.0146 -0.0091  0.0374 -0.0209 -0.0036
 -0.0046  0.0215 -0.0209  0.0395 -0.0041
 -0.0162 -0.0115 -0.0036 -0.0041  0.0211
```

The traces are 4.5237 + 0.1903 = 4.7140.

For shifts of ±0.1 eV, χ₀ = (4.702 − 4.683) / 0.2 = 0.09500 and χ = (4.7194 − 4.7096) / 0.2 = 0.04900 electrons per eV. So U = 1/χ − 1/χ₀ = 20.41 − 10.53 = 9.88 eV, which the rounding of the printed numbers leaves uncertain by 0.35.

The energy falls by Nα + χα²/2, so the last cycles' energies give the same quantities by another road: χ₀ = (2 × (-447.9243001) − (-448.3962227) − (-447.4533265)) / 0.1² = 0.09490, and χ = (2 × (-447.9243003) − (-448.3959565) − (-447.4531422)) / 0.1² = 0.04982. From these U = 9.54 eV.

For Hund's J the two spins are counted apart. With the density held they are half the sum and half the difference of the charge and the moment.

| Run | Lowering of ↑ (eV) | Of ↓ (eV) | ↑ electrons | ↓ electrons |
| --- | --- | --- | --- | --- |
| bare | 0.1 | 0.1 | 4.5150 | 0.1870 |
| bare | -0.1 | -0.1 | 4.5040 | 0.1790 |
| bare | 0.1 | -0.1 | 4.5150 | 0.1790 |
| bare | -0.1 | 0.1 | 4.5040 | 0.1870 |
| screened | 0.1 | 0.1 | 4.5317 | 0.1877 |
| screened | -0.1 | -0.1 | 4.5264 | 0.1832 |
| screened | 0.1 | -0.1 | 4.5341 | 0.1808 |
| screened | -0.1 | 0.1 | 4.5237 | 0.1903 |

Half the sum of the two kinds of shift's slopes is the answer to ↑ alone, and half their difference that to ↓ alone. With a row for each spin that answers and a column for each that is shifted, χ₀ = [[0.0550, 0.0000], [0.0000, 0.0400]] and χ = [[0.0392, -0.0127], [-0.0125, 0.0350]]. Then f = χ⁻¹ − χ₀⁻¹ = [[10.64, 10.50], [10.29, 7.32]] eV, and J = (f↑↓ + f↓↑ − f↑↑ − f↓↓) / 4 = 0.71 eV. With no numerical error f↑↓ and f↓↑ would be equal. That formula weighs the two spins equally. Under opposite shifts they really change by a = 0.0520 and b = -0.0475 per eV, and with those weights J = −((f↑↑ − f↓↑)a + (f↑↓ − f↓↓)b) / (2(a − b)) = 0.67 eV. The latter is the one quoted, and moving the printed numbers at random by their rounding moves it by 0.251 eV.

#### Fe (atom 21), in a cell of 22 atoms

The cell is the primitive one, which puts the shifted atom's nearest image 6.17 Å away, and the k-mesh is 3×3×2. The shifted atom is made a species of its own, so these outputs number the ions anew, with it as ion 1. Of the other Fe, ion 22 lies 3.51 Å from it.

The main lines of the ground state's input and its cycles, both from its last start if it needed several, the shell's occupation matrix for each spin, and the charges and moments:

```
ENCUT = 500
LASPH = True
LMAXMIX = 6
EDIFF = 4.4e-07
ISMEAR = 0
SIGMA = 0.03
ISPIN = 2
METAGGA = R2SCAN
LDAU = True
LDAUTYPE = 3
LDAUL = 2 -1 -1 -1 2
LDAUU = 0 0 0 0 0
LDAUJ = 0 0 0 0 0
ISTART = 0
ICHARG = 2
```

```
       N       E                     dE             d eps       ncg     rms          rms(c)
DAV:   1     0.414936682320E+04    0.41494E+04   -0.79402E+04  6176   0.174E+03
DAV:   2     0.701021646623E+03   -0.34483E+04   -0.32882E+04  7704   0.923E+02
DAV:   3    -0.115117363049E+03   -0.81614E+03   -0.75412E+03 10216   0.576E+02
DAV:   4    -0.271755172117E+03   -0.15664E+03   -0.14713E+03 10424   0.318E+02
DAV:   5    -0.300628843154E+03   -0.28874E+02   -0.28078E+02 10560   0.154E+02
DAV:   6    -0.307487893737E+03   -0.68591E+01   -0.67050E+01 10560   0.761E+01    0.383E+01
DAV:   7    -0.225823704004E+03    0.81664E+02   -0.97250E+01  9720   0.138E+02    0.184E+01
DAV:   8    -0.222734657818E+03    0.30890E+01   -0.41358E+01 10504   0.106E+02    0.170E+01
DAV:   9    -0.223670091964E+03   -0.93543E+00   -0.10961E+01 10480   0.345E+01    0.148E+01
DAV:  10    -0.223578688509E+03    0.91403E-01   -0.20743E+00 10152   0.140E+01    0.123E+01
DAV:  11    -0.223730466713E+03   -0.15178E+00   -0.81242E-01  9992   0.939E+00    0.973E+00
DAV:  12    -0.223816179074E+03   -0.85712E-01   -0.10359E+00  9320   0.107E+01    0.519E+00
DAV:  13    -0.223884448839E+03   -0.68270E-01   -0.56230E-01  9776   0.957E+00    0.257E+00
DAV:  14    -0.223949215268E+03   -0.64766E-01   -0.14172E-01 10504   0.511E+00    0.117E+00
DAV:  15    -0.223957483522E+03   -0.82683E-02   -0.51028E-02 10240   0.369E+00    0.645E-01
DAV:  16    -0.223957349960E+03    0.13356E-03   -0.13763E-02 10424   0.166E+00    0.429E-01
DAV:  17    -0.223958213147E+03   -0.86319E-03   -0.57778E-03 10408   0.110E+00    0.266E-01
DAV:  18    -0.223958769669E+03   -0.55652E-03   -0.24284E-03 10528   0.699E-01    0.179E-01
DAV:  19    -0.223958867228E+03   -0.97559E-04   -0.44376E-04 10456   0.265E-01    0.160E-01
DAV:  20    -0.223959237665E+03   -0.37044E-03   -0.33007E-04 10176   0.221E-01    0.147E-01
DAV:  21    -0.223959566586E+03   -0.32892E-03   -0.36615E-04 10312   0.185E-01    0.139E-01
DAV:  22    -0.223960007508E+03   -0.44092E-03   -0.67445E-04 10176   0.302E-01    0.137E-01
DAV:  23    -0.223960366180E+03   -0.35867E-03   -0.86792E-04 10464   0.247E-01    0.128E-01
DAV:  24    -0.223960195614E+03    0.17057E-03   -0.31242E-03  9720   0.561E-01    0.133E-01
DAV:  25    -0.223961064043E+03   -0.86843E-03   -0.12756E-03 10112   0.212E-01    0.894E-02
DAV:  26    -0.223961114460E+03   -0.50417E-04   -0.25654E-04 10144   0.176E-01    0.544E-02
DAV:  27    -0.223961271513E+03   -0.15705E-03   -0.32195E-04  9624   0.190E-01    0.504E-02
DAV:  28    -0.223961360732E+03   -0.89219E-04   -0.13294E-04 10416   0.954E-02    0.353E-02
DAV:  29    -0.223961409118E+03   -0.48386E-04   -0.79763E-05  9904   0.851E-02    0.356E-02
DAV:  30    -0.223961450966E+03   -0.41848E-04   -0.96294E-05  9808   0.852E-02    0.346E-02
DAV:  31    -0.223961479171E+03   -0.28205E-04   -0.11112E-04  9784   0.969E-02    0.335E-02
DAV:  32    -0.223961433686E+03    0.45485E-04   -0.38234E-04  9616   0.187E-01    0.385E-02
DAV:  33    -0.223961486247E+03   -0.52562E-04   -0.34926E-04  9840   0.141E-01    0.288E-02
DAV:  34    -0.223961310519E+03    0.17573E-03   -0.55167E-04  9608   0.235E-01    0.385E-02
DAV:  35    -0.223961550324E+03   -0.23981E-03   -0.38254E-04  9496   0.179E-01    0.179E-02
DAV:  36    -0.223961563836E+03   -0.13512E-04   -0.53084E-05  9280   0.816E-02    0.909E-03
DAV:  37    -0.223961566835E+03   -0.29990E-05   -0.87680E-06  6168   0.250E-02    0.604E-03
DAV:  38    -0.223961510443E+03    0.56392E-04   -0.20032E-04  9144   0.143E-01    0.206E-02
DAV:  39    -0.223961570281E+03   -0.59838E-04   -0.45843E-05  8968   0.355E-02    0.587E-03
DAV:  40    -0.223961572123E+03   -0.18416E-05   -0.92380E-06  6776   0.359E-02    0.575E-03
DAV:  41    -0.223961573435E+03   -0.13124E-05   -0.60143E-06  6824   0.188E-02    0.423E-03
DAV:  42    -0.223961574379E+03   -0.94458E-06   -0.68680E-07  4544   0.945E-03    0.283E-03
DAV:  43    -0.223961574395E+03   -0.15105E-07   -0.23305E-07  3728   0.851E-03
   1 F= -.22396157E+03 E0= -.22396157E+03  d E =-.247093E-12  mag=    24.0000
```

```
spin component  1
  0.9471  0.0049  0.0061 -0.0020 -0.0060
  0.0049  0.9431 -0.0042  0.0074 -0.0041
  0.0061 -0.0042  0.9410 -0.0071 -0.0010
 -0.0020  0.0074 -0.0071  0.9410 -0.0011
 -0.0060 -0.0041 -0.0010 -0.0011  0.9359
spin component  2
  0.1978  0.0423  0.0515 -0.0162 -0.0510
  0.0423  0.1602 -0.0384  0.0614 -0.0345
  0.0515 -0.0384  0.1462 -0.0605 -0.0112
 -0.0162  0.0614 -0.0605  0.1423 -0.0117
 -0.0510 -0.0345 -0.0112 -0.0117  0.0909
```

```
 total charge
# of ion       s       p       d       f       tot
    1        2.136   6.355   5.424   0.011  13.926
   22        2.136   6.355   5.424   0.011  13.926

 magnetization (x)
# of ion       s       p       d       f       tot
    1        0.017   0.013   3.962  -0.000   3.992
   22        0.017   0.013   3.962  -0.000   3.992
```

The two traces add to 4.7081 + 0.7374 = 5.4455 d electrons. The table of charges is a slightly different projection, and has 5.424. A run with the density held has this input, and a self-consistent one ICHARG = 1 in place of 11:

```
ENCUT = 500
LASPH = True
LMAXMIX = 6
EDIFF = 4.4e-07
ISMEAR = 0
SIGMA = 0.03
ISPIN = 2
METAGGA = R2SCAN
LDAU = True
LDAUTYPE = 3
LDAUL = 2 -1 -1 -1 2
LDAUU = 0.1 0.0 0.0 0.0 0.0
LDAUJ = 0.1 0.0 0.0 0.0 0.0
ISTART = 1
ICHARG = 11
```

With the density held, and LDAUU = 0 and LDAUJ = 0, which should give back the ground state:

```
DAV:   5    -0.223961573714E+03   -0.19678E-07   -0.19707E-07  3504   0.624E-03
DAV:   6    -0.223961573730E+03   -0.16058E-07   -0.16035E-07  3496   0.602E-03
   1 F= -.22396157E+03 E0= -.22396157E+03  d E =-.381393E-11  mag=    24.0000

 total charge
# of ion       s       p       d       f       tot
    1        2.136   6.355   5.424   0.011  13.926
   22        2.136   6.355   5.424   0.011  13.926

 magnetization (x)
# of ion       s       p       d       f       tot
    1        0.017   0.013   3.962  -0.000   3.992
   22        0.017   0.013   3.962  -0.000   3.992
```

With the density held, and LDAUU = 0.1 and LDAUJ = 0.1:

```
DAV:   5    -0.224507468771E+03   -0.12425E-06   -0.12413E-06  3504   0.147E-02
DAV:   6    -0.224507468865E+03   -0.94937E-07   -0.94820E-07  3496   0.134E-02
   1 F= -.22450747E+03 E0= -.22450747E+03  d E =-.265828E-09  mag=    24.0000

 total charge
# of ion       s       p       d       f       tot
    1        2.136   6.355   5.451   0.011  13.953
   22        2.136   6.355   5.424   0.011  13.926

 magnetization (x)
# of ion       s       p       d       f       tot
    1        0.017   0.013   3.940  -0.000   3.970
   22        0.017   0.013   3.962  -0.000   3.993
```

With the density held, and LDAUU = -0.1 and LDAUJ = -0.1:

```
DAV:   5    -0.223418318047E+03   -0.12616E-06   -0.12628E-06  3480   0.147E-02
DAV:   6    -0.223418318143E+03   -0.95875E-07   -0.95738E-07  3480   0.138E-02
   1 F= -.22341832E+03 E0= -.22341832E+03  d E =-.643947E-14  mag=    24.0000

 total charge
# of ion       s       p       d       f       tot
    1        2.136   6.355   5.399   0.011  13.901
   22        2.136   6.355   5.424   0.011  13.927

 magnetization (x)
# of ion       s       p       d       f       tot
    1        0.017   0.013   3.983  -0.000   4.014
   22        0.017   0.013   3.962  -0.000   3.992
```

Self-consistent, with LDAUU = 0.1 and LDAUJ = 0.1:

```
DAV:  10    -0.224506594189E+03    0.54015E-06   -0.23353E-07  3624   0.896E-03    0.793E-04
DAV:  11    -0.224506593871E+03    0.31780E-06   -0.20018E-07  3600   0.631E-03
   1 F= -.22450659E+03 E0= -.22450659E+03  d E =-.571552E-11  mag=    24.0000

spin component  1
  0.9471  0.0049  0.0061 -0.0020 -0.0060
  0.0049  0.9432 -0.0042  0.0074 -0.0040
  0.0061 -0.0042  0.9410 -0.0071 -0.0010
 -0.0020  0.0074 -0.0071  0.9410 -0.0011
 -0.0060 -0.0040 -0.0010 -0.0011  0.9359
spin component  2
  0.1998  0.0427  0.0519 -0.0163 -0.0514
  0.0427  0.1619 -0.0387  0.0619 -0.0348
  0.0519 -0.0387  0.1478 -0.0609 -0.0113
 -0.0163  0.0619 -0.0609  0.1438 -0.0118
 -0.0514 -0.0348 -0.0113 -0.0118  0.0919
```

The traces are 4.7082 + 0.7452 = 5.4534.

Self-consistent, with LDAUU = -0.1 and LDAUJ = -0.1:

```
DAV:   9    -0.223417344856E+03   -0.85499E-06   -0.41931E-07  4080   0.119E-02    0.114E-03
DAV:  10    -0.223417345140E+03   -0.28396E-06   -0.23061E-07  3600   0.917E-03
   1 F= -.22341735E+03 E0= -.22341735E+03  d E =-.131644E-12  mag=    24.0000

spin component  1
  0.9471  0.0049  0.0061 -0.0020 -0.0060
  0.0049  0.9431 -0.0043  0.0074 -0.0041
  0.0061 -0.0043  0.9409 -0.0071 -0.0010
 -0.0020  0.0074 -0.0071  0.9410 -0.0011
 -0.0060 -0.0041 -0.0010 -0.0011  0.9358
spin component  2
  0.1958  0.0420  0.0511 -0.0161 -0.0506
  0.0420  0.1586 -0.0380  0.0610 -0.0342
  0.0511 -0.0380  0.1447 -0.0600 -0.0111
 -0.0161  0.0610 -0.0600  0.1408 -0.0116
 -0.0506 -0.0342 -0.0111 -0.0116  0.0898
```

The traces are 4.7079 + 0.7297 = 5.4376.

With the density held, and LDAUU = 0.05 and LDAUJ = 0.05:

```
DAV:   5    -0.224234183929E+03   -0.83590E-07   -0.83638E-07  3504   0.116E-02
DAV:   6    -0.224234183996E+03   -0.67252E-07   -0.67104E-07  3496   0.116E-02
   1 F= -.22423418E+03 E0= -.22423418E+03  d E =-.755366E-11  mag=    24.0000

 total charge
# of ion       s       p       d       f       tot
    1        2.136   6.355   5.438   0.011  13.940
   22        2.136   6.355   5.424   0.011  13.926

 magnetization (x)
# of ion       s       p       d       f       tot
    1        0.017   0.013   3.951  -0.000   3.981
   22        0.017   0.013   3.962  -0.000   3.992
```

With the density held, and LDAUU = -0.05 and LDAUJ = -0.05:

```
DAV:   5    -0.223689622616E+03   -0.82571E-07   -0.82544E-07  3504   0.116E-02
DAV:   6    -0.223689622683E+03   -0.66462E-07   -0.66223E-07  3488   0.116E-02
   1 F= -.22368962E+03 E0= -.22368962E+03  d E =-.102729E-11  mag=    24.0000

 total charge
# of ion       s       p       d       f       tot
    1        2.136   6.355   5.411   0.011  13.913
   22        2.136   6.355   5.424   0.011  13.926

 magnetization (x)
# of ion       s       p       d       f       tot
    1        0.017   0.013   3.973  -0.000   4.003
   22        0.017   0.013   3.962  -0.000   3.992
```

Self-consistent, with LDAUU = 0.05 and LDAUJ = 0.05:

```
DAV:   9    -0.224233985823E+03    0.30784E-06   -0.20966E-07  3600   0.838E-03    0.830E-04
DAV:  10    -0.224233985531E+03    0.29157E-06   -0.16449E-07  3568   0.654E-03
   1 F= -.22423399E+03 E0= -.22423399E+03  d E =-.132801E-11  mag=    24.0000

spin component  1
  0.9471  0.0049  0.0061 -0.0020 -0.0060
  0.0049  0.9431 -0.0042  0.0074 -0.0040
  0.0061 -0.0042  0.9410 -0.0071 -0.0010
 -0.0020  0.0074 -0.0071  0.9410 -0.0011
 -0.0060 -0.0040 -0.0010 -0.0011  0.9359
spin component  2
  0.1988  0.0425  0.0517 -0.0163 -0.0512
  0.0425  0.1611 -0.0385  0.0617 -0.0346
  0.0517 -0.0385  0.1470 -0.0607 -0.0112
 -0.0163  0.0617 -0.0607  0.1431 -0.0117
 -0.0512 -0.0346 -0.0112 -0.0117  0.0914
```

The traces are 4.7081 + 0.7414 = 5.4495.

Self-consistent, with LDAUU = -0.05 and LDAUJ = -0.05:

```
DAV:   9    -0.223689360984E+03   -0.36486E-06   -0.22635E-07  3600   0.919E-03    0.867E-04
DAV:  10    -0.223689361264E+03   -0.28025E-06   -0.17000E-07  3584   0.602E-03
   1 F= -.22368936E+03 E0= -.22368936E+03  d E =-.259985E-11  mag=    24.0000

spin component  1
  0.9471  0.0049  0.0061 -0.0020 -0.0060
  0.0049  0.9431 -0.0042  0.0074 -0.0041
  0.0061 -0.0042  0.9409 -0.0071 -0.0010
 -0.0020  0.0074 -0.0071  0.9410 -0.0011
 -0.0060 -0.0041 -0.0010 -0.0011  0.9358
spin component  2
  0.1968  0.0422  0.0513 -0.0161 -0.0508
  0.0422  0.1594 -0.0382  0.0612 -0.0344
  0.0513 -0.0382  0.1454 -0.0603 -0.0111
 -0.0161  0.0612 -0.0603  0.1416 -0.0116
 -0.0508 -0.0344 -0.0111 -0.0116  0.0904
```

The traces are 4.7079 + 0.7336 = 5.4415.

With the density held, and LDAUU = 0.1 and LDAUJ = -0.1:

```
DAV:   5    -0.224359934363E+03   -0.12236E-06   -0.12234E-06  3480   0.146E-02
DAV:   6    -0.224359934456E+03   -0.92878E-07   -0.93050E-07  3480   0.134E-02
   1 F= -.22435993E+03 E0= -.22435993E+03  d E =-.643921E-14  mag=    24.0000

 total charge
# of ion       s       p       d       f       tot
    1        2.136   6.355   5.403   0.011  13.905
   22        2.136   6.355   5.424   0.011  13.927

 magnetization (x)
# of ion       s       p       d       f       tot
    1        0.017   0.013   3.988  -0.000   4.018
   22        0.017   0.013   3.962  -0.000   3.992
```

With the density held, and LDAUU = -0.1 and LDAUJ = 0.1:

```
DAV:   5    -0.223565852455E+03   -0.12843E-06   -0.12807E-06  3504   0.148E-02
DAV:   6    -0.223565852553E+03   -0.97774E-07   -0.97507E-07  3496   0.137E-02
   1 F= -.22356585E+03 E0= -.22356585E+03  d E =-.267317E-09  mag=    24.0000

 total charge
# of ion       s       p       d       f       tot
    1        2.136   6.355   5.447   0.011  13.949
   22        2.136   6.355   5.424   0.011  13.926

 magnetization (x)
# of ion       s       p       d       f       tot
    1        0.017   0.013   3.935  -0.000   3.966
   22        0.017   0.013   3.962  -0.000   3.993
```

Self-consistent, with LDAUU = 0.1 and LDAUJ = -0.1:

```
DAV:   9    -0.224359318517E+03    0.74074E-06   -0.27254E-07  3720   0.801E-03    0.195E-03
DAV:  10    -0.224359318780E+03   -0.26255E-06   -0.23670E-07  3624   0.714E-03
   1 F= -.22435932E+03 E0= -.22435932E+03  d E =-.271613E-13  mag=    24.0000

spin component  1
  0.9479  0.0048  0.0060 -0.0020 -0.0060
  0.0048  0.9439 -0.0042  0.0073 -0.0040
  0.0060 -0.0042  0.9418 -0.0071 -0.0010
 -0.0020  0.0073 -0.0071  0.9419 -0.0011
 -0.0060 -0.0040 -0.0010 -0.0011  0.9367
spin component  2
  0.1948  0.0419  0.0509 -0.0160 -0.0504
  0.0419  0.1577 -0.0379  0.0608 -0.0341
  0.0509 -0.0379  0.1439 -0.0598 -0.0111
 -0.0160  0.0608 -0.0598  0.1401 -0.0115
 -0.0504 -0.0341 -0.0111 -0.0115  0.0893
```

The traces are 4.7122 + 0.7258 = 5.4380.

Self-consistent, with LDAUU = -0.1 and LDAUJ = 0.1:

```
DAV:  11    -0.223565421759E+03    0.80319E-06   -0.18277E-07  3600   0.867E-03    0.666E-04
DAV:  12    -0.223565421643E+03    0.11600E-06   -0.15866E-07  3600   0.567E-03
   1 F= -.22356542E+03 E0= -.22356542E+03  d E =-.374403E-11  mag=    24.0000

spin component  1
  0.9463  0.0050  0.0062 -0.0020 -0.0061
  0.0050  0.9423 -0.0043  0.0074 -0.0041
  0.0062 -0.0043  0.9401 -0.0072 -0.0010
 -0.0020  0.0074 -0.0072  0.9402 -0.0011
 -0.0061 -0.0041 -0.0010 -0.0011  0.9350
spin component  2
  0.2009  0.0428  0.0520 -0.0164 -0.0516
  0.0428  0.1628 -0.0388  0.0621 -0.0349
  0.0520 -0.0388  0.1486 -0.0611 -0.0113
 -0.0164  0.0621 -0.0611  0.1446 -0.0118
 -0.0516 -0.0349 -0.0113 -0.0118  0.0925
```

The traces are 4.7039 + 0.7494 = 5.4533.

For shifts of ±0.1 eV, χ₀ = (5.451 − 5.399) / 0.2 = 0.26000 and χ = (5.4534 − 5.4376) / 0.2 = 0.07900 electrons per eV. So U = 1/χ − 1/χ₀ = 12.66 − 3.85 = 8.81 eV, which the rounding of the printed numbers leaves uncertain by 0.11.

The energy falls by Nα + χα²/2, so the last cycles' energies give the same quantities by another road: χ₀ = (2 × (-223.9615737) − (-224.5074689) − (-223.4183181)) / 0.1² = 0.26395, and χ = (2 × (-223.9615744) − (-224.5065939) − (-223.4173451)) / 0.1² = 0.07902. From these U = 8.87 eV.

For shifts of ±0.05 eV, χ₀ = (5.438 − 5.411) / 0.1 = 0.27000 and χ = (5.4495 − 5.4415) / 0.1 = 0.08000 electrons per eV. So U = 1/χ − 1/χ₀ = 12.50 − 3.70 = 8.80 eV, which the rounding of the printed numbers leaves uncertain by 0.21.

The energy falls by Nα + χα²/2, so the last cycles' energies give the same quantities by another road: χ₀ = (2 × (-223.9615737) − (-224.2341840) − (-223.6896227)) / 0.05² = 0.26369, and χ = (2 × (-223.9615744) − (-224.2339855) − (-223.6893613)) / 0.05² = 0.07920. From these U = 8.83 eV.

For Hund's J the two spins are counted apart. With the density held they are half the sum and half the difference of the charge and the moment.

| Run | Lowering of ↑ (eV) | Of ↓ (eV) | ↑ electrons | ↓ electrons |
| --- | --- | --- | --- | --- |
| bare | 0.1 | 0.1 | 4.6955 | 0.7555 |
| bare | -0.1 | -0.1 | 4.6910 | 0.7080 |
| bare | 0.1 | -0.1 | 4.6955 | 0.7075 |
| bare | -0.1 | 0.1 | 4.6910 | 0.7560 |
| screened | 0.1 | 0.1 | 4.7082 | 0.7452 |
| screened | -0.1 | -0.1 | 4.7079 | 0.7297 |
| screened | 0.1 | -0.1 | 4.7122 | 0.7258 |
| screened | -0.1 | 0.1 | 4.7039 | 0.7494 |

Half the sum of the two kinds of shift's slopes is the answer to ↑ alone, and half their difference that to ↓ alone. With a row for each spin that answers and a column for each that is shifted, χ₀ = [[0.0225, 0.0000], [-0.0025, 0.2400]] and χ = [[0.0215, -0.0200], [-0.0202, 0.0977]]. Then f = χ⁻¹ − χ₀⁻¹ = [[13.17, 11.79], [11.47, 8.51]] eV, and J = (f↑↓ + f↓↑ − f↑↑ − f↓↓) / 4 = 0.40 eV. With no numerical error f↑↓ and f↓↑ would be equal. That formula weighs the two spins equally. Under opposite shifts they really change by a = 0.0415 and b = -0.1180 per eV, and with those weights J = −((f↑↑ − f↓↑)a + (f↑↓ − f↓↓)b) / (2(a − b)) = 0.99 eV. The latter is the one quoted, and moving the printed numbers at random by their rounding moves it by 0.273 eV.

#### Fe (atom 21), in a cell of 44 atoms

The cell is the primitive one repeated 2×1×1, which puts the shifted atom's nearest image 6.76 Å away, and the k-mesh is 2×3×2. The shifted atom is made a species of its own, so these outputs number the ions anew, with it as ion 1. Of the other Fe, ion 42 lies 3.53 Å from it, ion 43 lies 6.17 Å from it, ion 44 lies 3.51 Å from it.

The main lines of the ground state's input and its cycles, both from its last start if it needed several, the shell's occupation matrix for each spin, and the charges and moments:

```
ENCUT = 500
LASPH = True
LMAXMIX = 6
EDIFF = 8.8e-07
ISMEAR = 0
SIGMA = 0.03
ISPIN = 2
METAGGA = R2SCAN
LDAU = True
LDAUTYPE = 3
LDAUL = 2 -1 -1 -1 2
LDAUU = 0 0 0 0 0
LDAUJ = 0 0 0 0 0
ISTART = 0
ICHARG = 2
```

```
       N       E                     dE             d eps       ncg     rms          rms(c)
DAV:   1     0.877323243956E+04    0.87732E+04   -0.15401E+05  9672   0.174E+03
DAV:   2     0.164617552898E+04   -0.71271E+04   -0.67715E+04 12048   0.928E+02
DAV:   3    -0.136150045251E+03   -0.17823E+04   -0.16486E+04 16304   0.610E+02
DAV:   4    -0.514858786242E+03   -0.37871E+03   -0.34942E+03 16544   0.354E+02
DAV:   5    -0.593056037483E+03   -0.78197E+02   -0.75770E+02 16896   0.192E+02
DAV:   6    -0.611982420260E+03   -0.18926E+02   -0.18524E+02 16896   0.101E+02    0.543E+01
DAV:   7    -0.450549407738E+03    0.16143E+03   -0.20858E+02 15976   0.144E+02    0.259E+01
DAV:   8    -0.444519298366E+03    0.60301E+01   -0.91544E+01 16872   0.112E+02    0.211E+01
DAV:   9    -0.447027799417E+03   -0.25085E+01   -0.24860E+01 16632   0.430E+01    0.211E+01
DAV:  10    -0.447089146436E+03   -0.61347E-01   -0.54236E+00 16760   0.158E+01    0.182E+01
DAV:  11    -0.447315616628E+03   -0.22647E+00   -0.17489E+00 16080   0.954E+00    0.150E+01
DAV:  12    -0.447641099235E+03   -0.32548E+00   -0.16388E+00 14768   0.138E+01    0.101E+01
DAV:  13    -0.447710106053E+03   -0.69007E-01   -0.18445E+00 15592   0.975E+00    0.449E+00
DAV:  14    -0.447839024610E+03   -0.12892E+00   -0.45271E-01 16480   0.614E+00    0.281E+00
DAV:  15    -0.447913889670E+03   -0.74865E-01   -0.13553E-01 16392   0.407E+00    0.134E+00
DAV:  16    -0.447922353570E+03   -0.84639E-02   -0.74692E-02 15784   0.330E+00    0.739E-01
DAV:  17    -0.447921916634E+03    0.43694E-03   -0.24308E-02 16664   0.125E+00    0.516E-01
DAV:  18    -0.447923040700E+03   -0.11241E-02   -0.70311E-03 16680   0.888E-01    0.260E-01
DAV:  19    -0.447923298020E+03   -0.25732E-03   -0.26182E-03 16632   0.501E-01    0.178E-01
DAV:  20    -0.447923344069E+03   -0.46049E-04   -0.73502E-04 16832   0.239E-01    0.141E-01
DAV:  21    -0.447923354497E+03   -0.10428E-04   -0.50648E-04 16648   0.207E-01    0.103E-01
DAV:  22    -0.447923449022E+03   -0.94525E-04   -0.34593E-04 16168   0.108E-01    0.889E-02
DAV:  23    -0.447923580800E+03   -0.13178E-03   -0.14983E-04 16072   0.934E-02    0.801E-02
DAV:  24    -0.447923731845E+03   -0.15104E-03   -0.22789E-04 15960   0.105E-01    0.737E-02
DAV:  25    -0.447923871604E+03   -0.13976E-03   -0.41343E-04 15976   0.135E-01    0.710E-02
DAV:  26    -0.447923974449E+03   -0.10285E-03   -0.43775E-04 15976   0.127E-01    0.662E-02
DAV:  27    -0.447924051324E+03   -0.76875E-04   -0.32597E-04 15672   0.126E-01    0.581E-02
DAV:  28    -0.447924112218E+03   -0.60894E-04   -0.35384E-04 15520   0.119E-01    0.525E-02
DAV:  29    -0.447924219427E+03   -0.10721E-03   -0.16330E-04 15192   0.775E-02    0.394E-02
DAV:  30    -0.447924267743E+03   -0.48316E-04   -0.67776E-05 14784   0.711E-02    0.264E-02
DAV:  31    -0.447924278335E+03   -0.10592E-04   -0.84264E-05 15528   0.496E-02    0.220E-02
DAV:  32    -0.447924276484E+03    0.18507E-05   -0.39792E-05 11352   0.444E-02    0.199E-02
DAV:  33    -0.447924284576E+03   -0.80917E-05   -0.34724E-05 11608   0.335E-02    0.165E-02
DAV:  34    -0.447924290432E+03   -0.58561E-05   -0.40663E-05 11712   0.391E-02    0.140E-02
DAV:  35    -0.447924292741E+03   -0.23091E-05   -0.45069E-05 12688   0.359E-02    0.119E-02
DAV:  36    -0.447924300448E+03   -0.77065E-05   -0.17292E-05 10728   0.226E-02    0.797E-03
DAV:  37    -0.447924300266E+03    0.18148E-06   -0.58116E-06  9488   0.184E-02
   1 F= -.44792430E+03 E0= -.44792430E+03  d E =-.137077E-09  mag=    48.0001
```

```
spin component  1
  0.9471  0.0049  0.0061 -0.0020 -0.0060
  0.0049  0.9431 -0.0042  0.0074 -0.0040
  0.0061 -0.0042  0.9410 -0.0071 -0.0010
 -0.0020  0.0074 -0.0071  0.9410 -0.0011
 -0.0060 -0.0040 -0.0010 -0.0011  0.9359
spin component  2
  0.1980  0.0424  0.0514 -0.0162 -0.0508
  0.0424  0.1602 -0.0383  0.0615 -0.0344
  0.0514 -0.0383  0.1462 -0.0605 -0.0112
 -0.0162  0.0615 -0.0605  0.1423 -0.0117
 -0.0508 -0.0344 -0.0112 -0.0117  0.0909
```

```
 total charge
# of ion       s       p       d       f       tot
    1        2.136   6.355   5.424   0.011  13.926
   42        2.136   6.355   5.424   0.011  13.926
   43        2.136   6.355   5.424   0.011  13.926
   44        2.136   6.355   5.424   0.011  13.926

 magnetization (x)
# of ion       s       p       d       f       tot
    1        0.017   0.013   3.962  -0.000   3.992
   42        0.017   0.013   3.962  -0.000   3.992
   43        0.017   0.013   3.962  -0.000   3.992
   44        0.017   0.013   3.962  -0.000   3.992
```

The two traces add to 4.7081 + 0.7376 = 5.4457 d electrons. The table of charges is a slightly different projection, and has 5.424. A run with the density held has this input, and a self-consistent one ICHARG = 1 in place of 11:

```
ENCUT = 500
LASPH = True
LMAXMIX = 6
EDIFF = 8.8e-07
ISMEAR = 0
SIGMA = 0.03
ISPIN = 2
METAGGA = R2SCAN
LDAU = True
LDAUTYPE = 3
LDAUL = 2 -1 -1 -1 2
LDAUU = 0.1 0.0 0.0 0.0 0.0
LDAUJ = 0.1 0.0 0.0 0.0 0.0
ISTART = 1
ICHARG = 11
```

With the density held, and LDAUU = 0 and LDAUJ = 0, which should give back the ground state:

```
DAV:   5    -0.447924300038E+03   -0.66939E-07   -0.67184E-07  5632   0.880E-03
DAV:   6    -0.447924300092E+03   -0.54511E-07   -0.54335E-07  5592   0.875E-03
   1 F= -.44792430E+03 E0= -.44792430E+03  d E =-.141520E-09  mag=    48.0001

 total charge
# of ion       s       p       d       f       tot
    1        2.136   6.355   5.424   0.011  13.926
   42        2.136   6.355   5.424   0.011  13.926
   43        2.136   6.355   5.424   0.011  13.926
   44        2.136   6.355   5.424   0.011  13.926

 magnetization (x)
# of ion       s       p       d       f       tot
    1        0.017   0.013   3.962  -0.000   3.992
   42        0.017   0.013   3.962  -0.000   3.992
   43        0.017   0.013   3.962  -0.000   3.992
   44        0.017   0.013   3.962  -0.000   3.992
```

With the density held, and LDAUU = 0.1 and LDAUJ = 0.1:

```
DAV:   5    -0.448470205989E+03   -0.24532E-06   -0.24484E-06  5616   0.154E-02
DAV:   6    -0.448470206184E+03   -0.19510E-06   -0.19551E-06  5592   0.133E-02
   1 F= -.44847021E+03 E0= -.44847021E+03  d E =-.417128E-08  mag=    48.0001

 total charge
# of ion       s       p       d       f       tot
    1        2.136   6.355   5.451   0.011  13.953
   42        2.136   6.355   5.424   0.011  13.926
   43        2.136   6.355   5.424   0.011  13.926
   44        2.136   6.355   5.424   0.011  13.926

 magnetization (x)
# of ion       s       p       d       f       tot
    1        0.017   0.013   3.940  -0.000   3.970
   42        0.017   0.013   3.962  -0.000   3.992
   43        0.017   0.013   3.962  -0.000   3.992
   44        0.017   0.013   3.962  -0.000   3.992
```

With the density held, and LDAUU = -0.1 and LDAUJ = -0.1:

```
DAV:   5    -0.447381043589E+03   -0.25320E-06   -0.25333E-06  5616   0.156E-02
DAV:   6    -0.447381043791E+03   -0.20239E-06   -0.20213E-06  5592   0.134E-02
   1 F= -.44738104E+03 E0= -.44738104E+03  d E =-.142439E-10  mag=    48.0001

 total charge
# of ion       s       p       d       f       tot
    1        2.136   6.355   5.399   0.011  13.901
   42        2.136   6.355   5.424   0.011  13.926
   43        2.136   6.355   5.424   0.011  13.926
   44        2.136   6.355   5.424   0.011  13.926

 magnetization (x)
# of ion       s       p       d       f       tot
    1        0.017   0.013   3.983  -0.000   4.014
   42        0.017   0.013   3.962  -0.000   3.992
   43        0.017   0.013   3.962  -0.000   3.992
   44        0.017   0.013   3.962  -0.000   3.992
```

Self-consistent, with LDAUU = 0.1 and LDAUJ = 0.1:

```
DAV:   9    -0.448469330966E+03    0.40104E-06   -0.46977E-07  5728   0.693E-03    0.221E-03
DAV:  10    -0.448469330599E+03    0.36704E-06   -0.39112E-07  5704   0.800E-03
   1 F= -.44846933E+03 E0= -.44846933E+03  d E =-.299429E-09  mag=    48.0000

spin component  1
  0.9471  0.0049  0.0061 -0.0020 -0.0060
  0.0049  0.9432 -0.0042  0.0074 -0.0040
  0.0061 -0.0042  0.9410 -0.0071 -0.0010
 -0.0020  0.0074 -0.0071  0.9410 -0.0011
 -0.0060 -0.0040 -0.0010 -0.0011  0.9359
spin component  2
  0.2000  0.0427  0.0518 -0.0164 -0.0512
  0.0427  0.1619 -0.0386  0.0619 -0.0347
  0.0518 -0.0386  0.1477 -0.0609 -0.0113
 -0.0164  0.0619 -0.0609  0.1438 -0.0118
 -0.0512 -0.0347 -0.0113 -0.0118  0.0920
```

The traces are 4.7082 + 0.7454 = 5.4536.

Self-consistent, with LDAUU = -0.1 and LDAUJ = -0.1:

```
DAV:   9    -0.447380066652E+03   -0.34595E-06   -0.51766E-07  5760   0.866E-03    0.194E-03
DAV:  10    -0.447380066857E+03   -0.20557E-06   -0.53791E-07  5816   0.707E-03
   1 F= -.44738007E+03 E0= -.44738007E+03  d E =-.739608E-10  mag=    48.0000

spin component  1
  0.9471  0.0049  0.0061 -0.0020 -0.0060
  0.0049  0.9431 -0.0043  0.0074 -0.0041
  0.0061 -0.0043  0.9409 -0.0071 -0.0010
 -0.0020  0.0074 -0.0071  0.9410 -0.0011
 -0.0060 -0.0041 -0.0010 -0.0011  0.9358
spin component  2
  0.1960  0.0420  0.0511 -0.0161 -0.0504
  0.0420  0.1585 -0.0380  0.0610 -0.0342
  0.0511 -0.0380  0.1446 -0.0600 -0.0111
 -0.0161  0.0610 -0.0600  0.1408 -0.0116
 -0.0504 -0.0342 -0.0111 -0.0116  0.0899
```

The traces are 4.7079 + 0.7298 = 5.4377.

With the density held, and LDAUU = 0.1 and LDAUJ = -0.1:

```
DAV:   5    -0.448322656304E+03   -0.24585E-06   -0.24568E-06  5616   0.153E-02
DAV:   6    -0.448322656500E+03   -0.19631E-06   -0.19639E-06  5592   0.133E-02
   1 F= -.44832266E+03 E0= -.44832266E+03  d E =-.141949E-10  mag=    48.0001

 total charge
# of ion       s       p       d       f       tot
    1        2.136   6.355   5.403   0.011  13.905
   42        2.136   6.355   5.424   0.011  13.926
   43        2.136   6.355   5.424   0.011  13.926
   44        2.136   6.355   5.424   0.011  13.926

 magnetization (x)
# of ion       s       p       d       f       tot
    1        0.017   0.013   3.988  -0.000   4.018
   42        0.017   0.013   3.962  -0.000   3.992
   43        0.017   0.013   3.962  -0.000   3.992
   44        0.017   0.013   3.962  -0.000   3.992
```

With the density held, and LDAUU = -0.1 and LDAUJ = 0.1:

```
DAV:   5    -0.447528593274E+03   -0.25192E-06   -0.25249E-06  5616   0.156E-02
DAV:   6    -0.447528593475E+03   -0.20140E-06   -0.20125E-06  5592   0.134E-02
   1 F= -.44752859E+03 E0= -.44752859E+03  d E =-.418287E-08  mag=    48.0001

 total charge
# of ion       s       p       d       f       tot
    1        2.136   6.355   5.447   0.011  13.949
   42        2.136   6.355   5.424   0.011  13.926
   43        2.136   6.355   5.424   0.011  13.926
   44        2.136   6.355   5.424   0.011  13.926

 magnetization (x)
# of ion       s       p       d       f       tot
    1        0.017   0.013   3.935  -0.000   3.965
   42        0.017   0.013   3.962  -0.000   3.992
   43        0.017   0.013   3.962  -0.000   3.992
   44        0.017   0.013   3.962  -0.000   3.992
```

Self-consistent, with LDAUU = 0.1 and LDAUJ = -0.1:

```
DAV:  10    -0.448322037996E+03   -0.90274E-06   -0.45478E-07  5776   0.834E-03    0.150E-03
DAV:  11    -0.448322038762E+03   -0.76689E-06   -0.44985E-07  5808   0.690E-03
   1 F= -.44832204E+03 E0= -.44832204E+03  d E =-.508368E-10  mag=    48.0000

spin component  1
  0.9479  0.0048  0.0060 -0.0020 -0.0060
  0.0048  0.9439 -0.0042  0.0073 -0.0040
  0.0060 -0.0042  0.9418 -0.0071 -0.0010
 -0.0020  0.0073 -0.0071  0.9418 -0.0011
 -0.0060 -0.0040 -0.0010 -0.0011  0.9367
spin component  2
  0.1950  0.0419  0.0509 -0.0160 -0.0502
  0.0419  0.1577 -0.0379  0.0608 -0.0340
  0.0509 -0.0379  0.1439 -0.0598 -0.0111
 -0.0160  0.0608 -0.0598  0.1400 -0.0115
 -0.0502 -0.0340 -0.0111 -0.0115  0.0893
```

The traces are 4.7121 + 0.7259 = 5.4380.

Self-consistent, with LDAUU = -0.1 and LDAUJ = 0.1:

```
DAV:  11    -0.447528162282E+03    0.88208E-06   -0.38724E-07  5720   0.663E-03    0.132E-03
DAV:  12    -0.447528162050E+03    0.23161E-06   -0.32794E-07  5616   0.573E-03
   1 F= -.44752816E+03 E0= -.44752816E+03  d E =-.485667E-09  mag=    48.0000

spin component  1
  0.9463  0.0050  0.0062 -0.0020 -0.0061
  0.0050  0.9423 -0.0043  0.0074 -0.0041
  0.0062 -0.0043  0.9401 -0.0072 -0.0010
 -0.0020  0.0074 -0.0072  0.9402 -0.0011
 -0.0061 -0.0041 -0.0010 -0.0011  0.9350
spin component  2
  0.2011  0.0429  0.0520 -0.0164 -0.0514
  0.0429  0.1627 -0.0388  0.0621 -0.0348
  0.0520 -0.0388  0.1485 -0.0611 -0.0113
 -0.0164  0.0621 -0.0611  0.1445 -0.0119
 -0.0514 -0.0348 -0.0113 -0.0119  0.0925
```

The traces are 4.7039 + 0.7493 = 5.4532.

For shifts of ±0.1 eV, χ₀ = (5.451 − 5.399) / 0.2 = 0.26000 and χ = (5.4536 − 5.4377) / 0.2 = 0.07950 electrons per eV. So U = 1/χ − 1/χ₀ = 12.58 − 3.85 = 8.73 eV, which the rounding of the printed numbers leaves uncertain by 0.11.

The energy falls by Nα + χα²/2, so the last cycles' energies give the same quantities by another road: χ₀ = (2 × (-447.9243001) − (-448.4702062) − (-447.3810438)) / 0.1² = 0.26498, and χ = (2 × (-447.9243003) − (-448.4693306) − (-447.3800669)) / 0.1² = 0.07969. From these U = 8.77 eV.

For Hund's J the two spins are counted apart. With the density held they are half the sum and half the difference of the charge and the moment.

| Run | Lowering of ↑ (eV) | Of ↓ (eV) | ↑ electrons | ↓ electrons |
| --- | --- | --- | --- | --- |
| bare | 0.1 | 0.1 | 4.6955 | 0.7555 |
| bare | -0.1 | -0.1 | 4.6910 | 0.7080 |
| bare | 0.1 | -0.1 | 4.6955 | 0.7075 |
| bare | -0.1 | 0.1 | 4.6910 | 0.7560 |
| screened | 0.1 | 0.1 | 4.7082 | 0.7454 |
| screened | -0.1 | -0.1 | 4.7079 | 0.7298 |
| screened | 0.1 | -0.1 | 4.7121 | 0.7259 |
| screened | -0.1 | 0.1 | 4.7039 | 0.7493 |

Half the sum of the two kinds of shift's slopes is the answer to ↑ alone, and half their difference that to ↓ alone. With a row for each spin that answers and a column for each that is shifted, χ₀ = [[0.0225, 0.0000], [-0.0025, 0.2400]] and χ = [[0.0212, -0.0198], [-0.0195, 0.0975]]. Then f = χ⁻¹ − χ₀⁻¹ = [[13.36, 11.71], [11.10, 8.43]] eV, and J = (f↑↓ + f↓↑ − f↑↑ − f↓↓) / 4 = 0.25 eV. With no numerical error f↑↓ and f↓↑ would be equal. That formula weighs the two spins equally. Under opposite shifts they really change by a = 0.0410 and b = -0.1170 per eV, and with those weights J = −((f↑↑ − f↓↑)a + (f↑↓ − f↓↓)b) / (2(a − b)) = 0.92 eV. The latter is the one quoted, and moving the printed numbers at random by their rounding moves it by 0.273 eV.

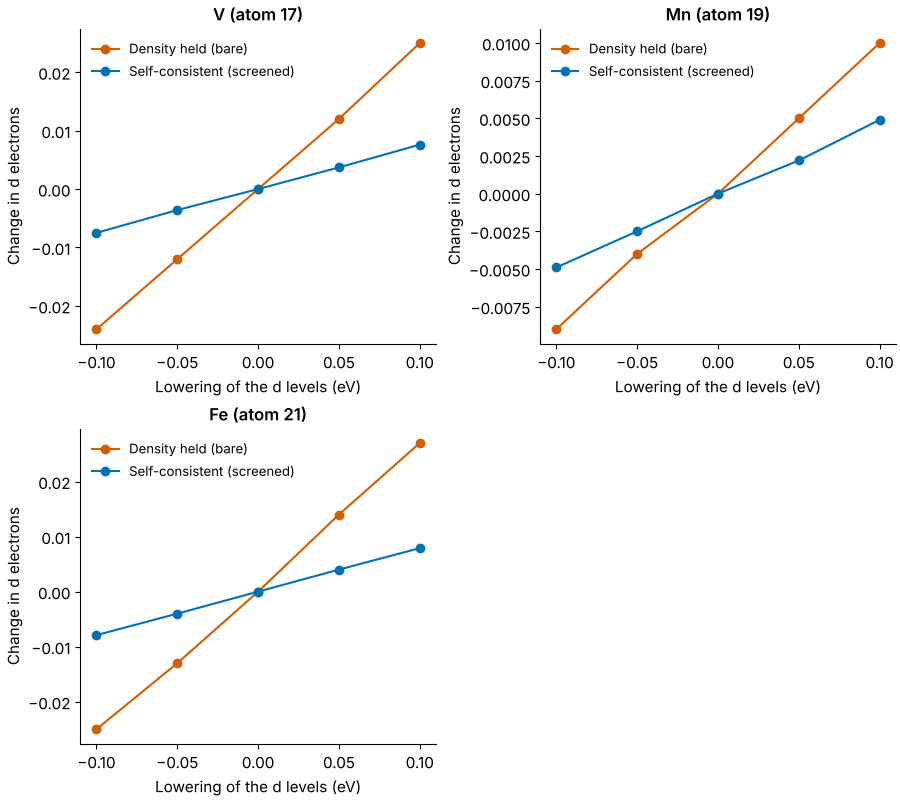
The electrons that one atom's shell gains as its levels are lowered, in the cell of 22 atoms. U is the inverse slope of the screened line less that of the bare one.

#### Results of the linear response

V (atom 17) has U = 9.41 eV in the cell of 44 atoms, from the counts. Its errors are 0.12 eV from the printed digits, 0.16 eV from the difference between counts and energies, 0.05 eV from halving the shift (by the energies), 0.25 eV from the change from the smaller cell, or 0.32 eV in quadrature. Its J is 1.13 ± 0.05 eV, with 0.05 from the printed digits, 0.02 from the weighting of the spins, 0.02 from the cell.

Mn (atom 19) has U = 9.54 eV in the cell of 44 atoms, from the energies, since the counts have too few digits. Its errors are 0.35 eV from the difference between counts and energies, 0.07 eV from halving the shift (by the energies), 0.30 eV from the change from the smaller cell, or 0.47 eV in quadrature. Its J is 0.67 ± 0.25 eV, with 0.25 from the printed digits, 0.04 from the weighting of the spins, 0.00 from the cell.

Fe (atom 21) has U = 8.73 eV in the cell of 44 atoms, from the counts. Its errors are 0.11 eV from the printed digits, 0.04 eV from the difference between counts and energies, 0.03 eV from halving the shift (by the energies), 0.08 eV from the change from the smaller cell, or 0.14 eV in quadrature. Its J is 0.92 ± 0.72 eV, with 0.27 from the printed digits, 0.67 from the weighting of the spins, 0.07 from the cell.

### The U that is adopted

All of this crystal's polymorphs share one U for each element, so that their results can be compared. It was fixed on polymorph F3, and is rounded to 0.1 eV. V takes the lowest U that gives half of HSE06's gap, which by convention is the least that a shell is given. Each of Mn and Fe takes the U that matches HSE06's moment, since a d shell's sharing of electrons with its neighbours sets bond lengths and magnetic couplings.

| Element | U (eV) | Fixed by |
| --- | --- | --- |
| V | 1.5 | half of HSE06's gap |
| Mn | 1.7 | HSE06's moment |
| Fe | 2.5 | HSE06's moment |

### Wall times of this state's scan and responses

```
VASP, r²SCAN+U at U = 4 eV, begun from free atoms: 22 atoms, 3×2×1 k-mesh, 524 s with any restarts, on 16 CPU cores (AMD EPYC)
VASP, r²SCAN+U at U = 2 eV, begun from another U's orbitals: 22 atoms, 3×2×1 k-mesh, 287 s with any restarts, on 16 CPU cores (AMD EPYC)
VASP, r²SCAN+U at U = 0 eV, begun from another U's orbitals: 22 atoms, 3×2×1 k-mesh, 326 s with any restarts, on 16 CPU cores (AMD EPYC)
VASP, r²SCAN+U at U = 6 eV, begun from another U's orbitals: 22 atoms, 3×2×1 k-mesh, 133 s with any restarts, on 16 CPU cores (AMD EPYC)
VASP, r²SCAN+U at U = 8 eV, begun from another U's orbitals: 22 atoms, 3×2×1 k-mesh, 140 s with any restarts, on 16 CPU cores (AMD EPYC)
VASP, r²SCAN+U at U = 10 eV, begun from another U's orbitals: 22 atoms, 3×2×1 k-mesh, 163 s with any restarts, on 16 CPU cores (AMD EPYC)
VASP, HSE06, begun from r²SCAN+U's orbitals: 22 atoms, 3×2×1 k-mesh, 1277 s with any restarts, on 16 CPU cores (AMD EPYC)
VASP, r²SCAN's ground state, from free atoms: 22 atoms, 3×3×2 k-mesh, 1151 s with any restarts, on 16 CPU cores (AMD EPYC)
VASP, r²SCAN, with the density held, after a shift of 0 eV on atom 17: 22 atoms, 3×3×2 k-mesh, 95 s with any restarts, on 16 CPU cores (AMD EPYC)
VASP, r²SCAN, with the density held, after a shift of 0.1 eV on atom 17: 22 atoms, 3×3×2 k-mesh, 117 s with any restarts, on 16 CPU cores (AMD EPYC)
VASP, r²SCAN, with the density held, after a shift of -0.1 eV on atom 17: 22 atoms, 3×3×2 k-mesh, 114 s with any restarts, on 16 CPU cores (AMD EPYC)
VASP, r²SCAN, self-consistent, after a shift of 0.1 eV on atom 17: 22 atoms, 3×3×2 k-mesh, 226 s with any restarts, on 16 CPU cores (AMD EPYC)
VASP, r²SCAN, self-consistent, after a shift of -0.1 eV on atom 17: 22 atoms, 3×3×2 k-mesh, 220 s with any restarts, on 16 CPU cores (AMD EPYC)
VASP, r²SCAN, with the density held, after a shift of 0.05 eV on atom 17: 22 atoms, 3×3×2 k-mesh, 109 s with any restarts, on 16 CPU cores (AMD EPYC)
VASP, r²SCAN, with the density held, after a shift of -0.05 eV on atom 17: 22 atoms, 3×3×2 k-mesh, 113 s with any restarts, on 16 CPU cores (AMD EPYC)
VASP, r²SCAN, self-consistent, after a shift of 0.05 eV on atom 17: 22 atoms, 3×3×2 k-mesh, 203 s with any restarts, on 16 CPU cores (AMD EPYC)
VASP, r²SCAN, self-consistent, after a shift of -0.05 eV on atom 17: 22 atoms, 3×3×2 k-mesh, 176 s with any restarts, on 16 CPU cores (AMD EPYC)
VASP, r²SCAN, with the density held, after opposite shifts of 0.1 eV on atom 17: 22 atoms, 3×3×2 k-mesh, 91 s with any restarts, on 16 CPU cores (AMD EPYC)
VASP, r²SCAN, with the density held, after opposite shifts of -0.1 eV on atom 17: 22 atoms, 3×3×2 k-mesh, 123 s with any restarts, on 16 CPU cores (AMD EPYC)
VASP, r²SCAN, self-consistent, after opposite shifts of 0.1 eV on atom 17: 22 atoms, 3×3×2 k-mesh, 220 s with any restarts, on 16 CPU cores (AMD EPYC)
VASP, r²SCAN, self-consistent, after opposite shifts of -0.1 eV on atom 17: 22 atoms, 3×3×2 k-mesh, 220 s with any restarts, on 16 CPU cores (AMD EPYC)
VASP, r²SCAN's ground state, from free atoms: 44 atoms, 2×3×2 k-mesh, 1417 s with any restarts, on 16 CPU cores (AMD EPYC)
VASP, r²SCAN, with the density held, after a shift of 0 eV on atom 17: 44 atoms, 2×3×2 k-mesh, 138 s with any restarts, on 16 CPU cores (AMD EPYC)
VASP, r²SCAN, with the density held, after a shift of 0.1 eV on atom 17: 44 atoms, 2×3×2 k-mesh, 168 s with any restarts, on 16 CPU cores (AMD EPYC)
VASP, r²SCAN, with the density held, after a shift of -0.1 eV on atom 17: 44 atoms, 2×3×2 k-mesh, 164 s with any restarts, on 16 CPU cores (AMD EPYC)
VASP, r²SCAN, self-consistent, after a shift of 0.1 eV on atom 17: 44 atoms, 2×3×2 k-mesh, 303 s with any restarts, on 16 CPU cores (AMD EPYC)
VASP, r²SCAN, self-consistent, after a shift of -0.1 eV on atom 17: 44 atoms, 2×3×2 k-mesh, 310 s with any restarts, on 16 CPU cores (AMD EPYC)
VASP, r²SCAN, with the density held, after opposite shifts of 0.1 eV on atom 17: 44 atoms, 2×3×2 k-mesh, 155 s with any restarts, on 16 CPU cores (AMD EPYC)
VASP, r²SCAN, with the density held, after opposite shifts of -0.1 eV on atom 17: 44 atoms, 2×3×2 k-mesh, 164 s with any restarts, on 16 CPU cores (AMD EPYC)
VASP, r²SCAN, self-consistent, after opposite shifts of 0.1 eV on atom 17: 44 atoms, 2×3×2 k-mesh, 331 s with any restarts, on 16 CPU cores (AMD EPYC)
VASP, r²SCAN, self-consistent, after opposite shifts of -0.1 eV on atom 17: 44 atoms, 2×3×2 k-mesh, 324 s with any restarts, on 16 CPU cores (AMD EPYC)
VASP, r²SCAN's ground state, from free atoms: 22 atoms, 3×3×2 k-mesh, 405 s with any restarts, on 16 CPU cores (AMD EPYC)
VASP, r²SCAN, with the density held, after a shift of 0 eV on atom 19: 22 atoms, 3×3×2 k-mesh, 31 s with any restarts, on 16 CPU cores (AMD EPYC)
VASP, r²SCAN, with the density held, after a shift of 0.1 eV on atom 19: 22 atoms, 3×3×2 k-mesh, 40 s with any restarts, on 16 CPU cores (AMD EPYC)
VASP, r²SCAN, with the density held, after a shift of -0.1 eV on atom 19: 22 atoms, 3×3×2 k-mesh, 39 s with any restarts, on 16 CPU cores (AMD EPYC)
VASP, r²SCAN, self-consistent, after a shift of 0.1 eV on atom 19: 22 atoms, 3×3×2 k-mesh, 83 s with any restarts, on 16 CPU cores (AMD EPYC)
VASP, r²SCAN, self-consistent, after a shift of -0.1 eV on atom 19: 22 atoms, 3×3×2 k-mesh, 84 s with any restarts, on 16 CPU cores (AMD EPYC)
VASP, r²SCAN, with the density held, after a shift of 0.05 eV on atom 19: 22 atoms, 3×3×2 k-mesh, 42 s with any restarts, on 16 CPU cores (AMD EPYC)
VASP, r²SCAN, with the density held, after a shift of -0.05 eV on atom 19: 22 atoms, 3×3×2 k-mesh, 37 s with any restarts, on 16 CPU cores (AMD EPYC)
VASP, r²SCAN, self-consistent, after a shift of 0.05 eV on atom 19: 22 atoms, 3×3×2 k-mesh, 71 s with any restarts, on 16 CPU cores (AMD EPYC)
VASP, r²SCAN, self-consistent, after a shift of -0.05 eV on atom 19: 22 atoms, 3×3×2 k-mesh, 70 s with any restarts, on 16 CPU cores (AMD EPYC)
VASP, r²SCAN, with the density held, after opposite shifts of 0.1 eV on atom 19: 22 atoms, 3×3×2 k-mesh, 38 s with any restarts, on 16 CPU cores (AMD EPYC)
VASP, r²SCAN, with the density held, after opposite shifts of -0.1 eV on atom 19: 22 atoms, 3×3×2 k-mesh, 41 s with any restarts, on 16 CPU cores (AMD EPYC)
VASP, r²SCAN, self-consistent, after opposite shifts of 0.1 eV on atom 19: 22 atoms, 3×3×2 k-mesh, 73 s with any restarts, on 16 CPU cores (AMD EPYC)
VASP, r²SCAN, self-consistent, after opposite shifts of -0.1 eV on atom 19: 22 atoms, 3×3×2 k-mesh, 76 s with any restarts, on 16 CPU cores (AMD EPYC)
VASP, r²SCAN's ground state, from free atoms: 44 atoms, 2×3×2 k-mesh, 2823 s with any restarts, on 16 CPU cores (AMD EPYC)
VASP, r²SCAN, with the density held, after a shift of 0 eV on atom 19: 44 atoms, 2×3×2 k-mesh, 249 s with any restarts, on 16 CPU cores (AMD EPYC)
VASP, r²SCAN, with the density held, after a shift of 0.1 eV on atom 19: 44 atoms, 2×3×2 k-mesh, 275 s with any restarts, on 16 CPU cores (AMD EPYC)
VASP, r²SCAN, with the density held, after a shift of -0.1 eV on atom 19: 44 atoms, 2×3×2 k-mesh, 287 s with any restarts, on 16 CPU cores (AMD EPYC)
VASP, r²SCAN, self-consistent, after a shift of 0.1 eV on atom 19: 44 atoms, 2×3×2 k-mesh, 560 s with any restarts, on 16 CPU cores (AMD EPYC)
VASP, r²SCAN, self-consistent, after a shift of -0.1 eV on atom 19: 44 atoms, 2×3×2 k-mesh, 485 s with any restarts, on 16 CPU cores (AMD EPYC)
VASP, r²SCAN, with the density held, after opposite shifts of 0.1 eV on atom 19: 44 atoms, 2×3×2 k-mesh, 263 s with any restarts, on 16 CPU cores (AMD EPYC)
VASP, r²SCAN, with the density held, after opposite shifts of -0.1 eV on atom 19: 44 atoms, 2×3×2 k-mesh, 253 s with any restarts, on 16 CPU cores (AMD EPYC)
VASP, r²SCAN, self-consistent, after opposite shifts of 0.1 eV on atom 19: 44 atoms, 2×3×2 k-mesh, 437 s with any restarts, on 16 CPU cores (AMD EPYC)
VASP, r²SCAN, self-consistent, after opposite shifts of -0.1 eV on atom 19: 44 atoms, 2×3×2 k-mesh, 502 s with any restarts, on 16 CPU cores (AMD EPYC)
VASP, r²SCAN's ground state, from free atoms: 22 atoms, 3×3×2 k-mesh, 614 s with any restarts, on 16 CPU cores (AMD EPYC)
VASP, r²SCAN, with the density held, after a shift of 0 eV on atom 21: 22 atoms, 3×3×2 k-mesh, 53 s with any restarts, on 16 CPU cores (AMD EPYC)
VASP, r²SCAN, with the density held, after a shift of 0.1 eV on atom 21: 22 atoms, 3×3×2 k-mesh, 64 s with any restarts, on 16 CPU cores (AMD EPYC)
VASP, r²SCAN, with the density held, after a shift of -0.1 eV on atom 21: 22 atoms, 3×3×2 k-mesh, 69 s with any restarts, on 16 CPU cores (AMD EPYC)
VASP, r²SCAN, self-consistent, after a shift of 0.1 eV on atom 21: 22 atoms, 3×3×2 k-mesh, 136 s with any restarts, on 16 CPU cores (AMD EPYC)
VASP, r²SCAN, self-consistent, after a shift of -0.1 eV on atom 21: 22 atoms, 3×3×2 k-mesh, 133 s with any restarts, on 16 CPU cores (AMD EPYC)
VASP, r²SCAN, with the density held, after a shift of 0.05 eV on atom 21: 22 atoms, 3×3×2 k-mesh, 60 s with any restarts, on 16 CPU cores (AMD EPYC)
VASP, r²SCAN, with the density held, after a shift of -0.05 eV on atom 21: 22 atoms, 3×3×2 k-mesh, 67 s with any restarts, on 16 CPU cores (AMD EPYC)
VASP, r²SCAN, self-consistent, after a shift of 0.05 eV on atom 21: 22 atoms, 3×3×2 k-mesh, 129 s with any restarts, on 16 CPU cores (AMD EPYC)
VASP, r²SCAN, self-consistent, after a shift of -0.05 eV on atom 21: 22 atoms, 3×3×2 k-mesh, 140 s with any restarts, on 16 CPU cores (AMD EPYC)
VASP, r²SCAN, with the density held, after opposite shifts of 0.1 eV on atom 21: 22 atoms, 3×3×2 k-mesh, 78 s with any restarts, on 16 CPU cores (AMD EPYC)
VASP, r²SCAN, with the density held, after opposite shifts of -0.1 eV on atom 21: 22 atoms, 3×3×2 k-mesh, 69 s with any restarts, on 16 CPU cores (AMD EPYC)
VASP, r²SCAN, self-consistent, after opposite shifts of 0.1 eV on atom 21: 22 atoms, 3×3×2 k-mesh, 140 s with any restarts, on 16 CPU cores (AMD EPYC)
VASP, r²SCAN, self-consistent, after opposite shifts of -0.1 eV on atom 21: 22 atoms, 3×3×2 k-mesh, 155 s with any restarts, on 16 CPU cores (AMD EPYC)
VASP, r²SCAN's ground state, from free atoms: 44 atoms, 2×3×2 k-mesh, 4460 s with any restarts, on 16 CPU cores (AMD EPYC)
VASP, r²SCAN, with the density held, after a shift of 0 eV on atom 21: 44 atoms, 2×3×2 k-mesh, 426 s with any restarts, on 16 CPU cores (AMD EPYC)
VASP, r²SCAN, with the density held, after a shift of 0.1 eV on atom 21: 44 atoms, 2×3×2 k-mesh, 468 s with any restarts, on 16 CPU cores (AMD EPYC)
VASP, r²SCAN, with the density held, after a shift of -0.1 eV on atom 21: 44 atoms, 2×3×2 k-mesh, 504 s with any restarts, on 16 CPU cores (AMD EPYC)
VASP, r²SCAN, self-consistent, after a shift of 0.1 eV on atom 21: 44 atoms, 2×3×2 k-mesh, 932 s with any restarts, on 16 CPU cores (AMD EPYC)
VASP, r²SCAN, self-consistent, after a shift of -0.1 eV on atom 21: 44 atoms, 2×3×2 k-mesh, 871 s with any restarts, on 16 CPU cores (AMD EPYC)
VASP, r²SCAN, with the density held, after opposite shifts of 0.1 eV on atom 21: 44 atoms, 2×3×2 k-mesh, 392 s with any restarts, on 16 CPU cores (AMD EPYC)
VASP, r²SCAN, with the density held, after opposite shifts of -0.1 eV on atom 21: 44 atoms, 2×3×2 k-mesh, 417 s with any restarts, on 16 CPU cores (AMD EPYC)
VASP, r²SCAN, self-consistent, after opposite shifts of 0.1 eV on atom 21: 44 atoms, 2×3×2 k-mesh, 829 s with any restarts, on 16 CPU cores (AMD EPYC)
VASP, r²SCAN, self-consistent, after opposite shifts of -0.1 eV on atom 21: 44 atoms, 2×3×2 k-mesh, 892 s with any restarts, on 16 CPU cores (AMD EPYC)
```

### Limits

The open shells' moments start parallel. That need not be the lowest spin order, so gaps in another order or on another k-mesh will differ. There is no spin–orbit coupling, and the atoms are held where r²SCAN+rVV10 put them. The runs leave out rVV10. A U belongs to the projectors on which it acts, here those of VASP's V_sv_GW, Mn_sv_GW, Fe_sv_GW, and doesn't carry over to another code or another PAW file. Only the atoms named were shifted. Any other kind of site may answer differently, which the errors leave out. A matched U is a fit to HSE06, and the linear response's is a curvature of r²SCAN's energy, so the two need not agree, and neither's error covers their difference. The scan gives the same U to every open shell, so its gaps answer to those shells together. The response's U is taken from the energies, as the counts have too few digits, for Mn (atom 19). V's mean moment is 1.735 μB with no U and 1.732 in HSE06. No U of the scan brings that mean nearer, so none matches, and 0 is taken as the nearest. V's U is the one at which the scan that fixed it, on polymorph F3, reaches half of HSE06's gap with one U on the shells. In another state, or beside another shell's higher U, the gap may differ.

## Charges and bonding of MnVFeCl8 in polymorph F3

Values are weighted means over 2 orderings of this polymorph, ordering F3-11 (P1) (64%) and ordering F3-1 (P-1) (36%), which together stand for 100% of its weight at 300 K. Each one's share includes the orderings that it stands for, which have no DFT of their own. Their spin orders differ, so the means and the spread mix the effect of that with the effect of the atoms' order.

Bader's analysis divides space at the surfaces across which the electron density has no gradient, so that each nucleus has a basin. The basins were found in the density of all electrons, rebuilt from the projector-augmented waves, with the weights of Yu and Trinkle in critic2. The smooth valence density was then added up in them, since a grid can't resolve the cusps at the nuclei.

### Ordering F3-11 (P1)

The cell has 44 atoms, and these vectors in Å, which fix the axes x, y and z and all fractional coordinates: a₁ = (6.7995, -0.0143, -0.0016); a₂ = (-1.1072, 10.9845, 0.0012); a₃ = (-3.0629, -1.8968, 13.4433). The density is that of r²SCAN+rVV10 in VASP at 600 eV, on a 3×2×2 mesh of k-points, and is tabulated on a grid of 120×192×240 points. A Hubbard U − J of 1.5 eV on the d shell of V, 1.7 eV on the d shell of Mn and 2.5 eV on the d shell of Fe is added, as calculated in VASP for this composition (for V chosen within the range tried to match half of HSE06's gap; for Mn and Fe chosen within the range tried to match HSE06's moment), and the structure is kept as it was relaxed, without a U and with the relaxation's own spins. The spins are parallel, as in the relaxation, which need not be the lowest order.

```
       N       E                     dE             d eps       ncg     rms          rms(c)
DAV:   1     0.997939854387E+04    0.99794E+04   -0.16385E+05  9336   0.216E+03
DAV:   2     0.208309092166E+04   -0.78963E+04   -0.75079E+04 10912   0.945E+02
DAV:   3     0.291966743022E+02   -0.20539E+04   -0.19117E+04 16264   0.733E+02
DAV:   4    -0.442910245101E+03   -0.47211E+03   -0.43249E+03 16144   0.394E+02
DAV:   5    -0.550354982888E+03   -0.10744E+03   -0.10398E+03 16640   0.214E+02
DAV:   6    -0.578278696601E+03   -0.27924E+02   -0.27335E+02 16640   0.108E+02    0.510E+01
DAV:   7    -0.425403375674E+03    0.15288E+03   -0.24974E+02 15792   0.165E+02    0.289E+01
DAV:   8    -0.422977248102E+03    0.24261E+01   -0.10498E+02 16576   0.130E+02    0.243E+01
DAV:   9    -0.424990950061E+03   -0.20137E+01   -0.34461E+01 16480   0.431E+01    0.214E+01
DAV:  10    -0.425718348513E+03   -0.72740E+00   -0.99867E+00 16488   0.232E+01    0.194E+01
DAV:  11    -0.426143090035E+03   -0.42474E+00   -0.27848E+00 16344   0.124E+01    0.173E+01
DAV:  12    -0.426845545461E+03   -0.70246E+00   -0.15921E+00 15384   0.972E+00    0.134E+01
DAV:  13    -0.427083632341E+03   -0.23809E+00   -0.35590E+00 14976   0.154E+01    0.551E+00
DAV:  14    -0.427425288034E+03   -0.34166E+00   -0.97269E-01 15232   0.133E+01    0.312E+00
DAV:  15    -0.427513289721E+03   -0.88002E-01   -0.26393E-01 16544   0.413E+00    0.207E+00
DAV:  16    -0.427550888508E+03   -0.37599E-01   -0.97063E-02 15688   0.368E+00    0.115E+00
DAV:  17    -0.427550496162E+03    0.39235E-03   -0.55778E-02 16104   0.176E+00    0.676E-01
DAV:  18    -0.427552705027E+03   -0.22089E-02   -0.17920E-02 16512   0.999E-01    0.361E-01
DAV:  19    -0.427553644501E+03   -0.93947E-03   -0.43663E-03 16424   0.681E-01    0.299E-01
DAV:  20    -0.427554245195E+03   -0.60069E-03   -0.16979E-03 16128   0.338E-01    0.229E-01
DAV:  21    -0.427555389083E+03   -0.11439E-02   -0.15412E-03 15800   0.329E-01    0.178E-01
DAV:  22    -0.427555962050E+03   -0.57297E-03   -0.78555E-04 15208   0.190E-01    0.175E-01
DAV:  23    -0.427556282842E+03   -0.32079E-03   -0.19981E-04 10304   0.111E-01    0.170E-01
DAV:  24    -0.427558557397E+03   -0.22746E-02   -0.29093E-03 14120   0.497E-01    0.160E-01
DAV:  25    -0.427559328133E+03   -0.77074E-03   -0.15455E-03 15120   0.185E-01    0.156E-01
DAV:  26    -0.427559748838E+03   -0.42070E-03   -0.25115E-04  8888   0.125E-01    0.150E-01
DAV:  27    -0.427562732552E+03   -0.29837E-02   -0.10541E-02 14296   0.892E-01    0.154E-01
DAV:  28    -0.427564594042E+03   -0.18615E-02   -0.57181E-03 15112   0.364E-01    0.151E-01
DAV:  29    -0.427564782569E+03   -0.18853E-03   -0.53716E-04 13872   0.143E-01    0.132E-01
DAV:  30    -0.427565055068E+03   -0.27250E-03   -0.54633E-04 13120   0.164E-01    0.105E-01
DAV:  31    -0.427566567524E+03   -0.15125E-02   -0.48195E-03 14296   0.598E-01    0.147E-01
DAV:  32    -0.427567030156E+03   -0.46263E-03   -0.14045E-03 15040   0.190E-01    0.155E-01
DAV:  33    -0.427567975464E+03   -0.94531E-03   -0.42791E-03 14424   0.581E-01    0.171E-01
DAV:  34    -0.427568427060E+03   -0.45160E-03   -0.13368E-03 14008   0.153E-01    0.151E-01
DAV:  35    -0.427568459871E+03   -0.32811E-04   -0.23585E-04  9152   0.106E-01    0.104E-01
DAV:  36    -0.427569005267E+03   -0.54540E-03   -0.48722E-03 14320   0.577E-01    0.116E-01
DAV:  37    -0.427569579191E+03   -0.57392E-03   -0.14294E-03 14952   0.185E-01    0.888E-02
DAV:  38    -0.427569785728E+03   -0.20654E-03   -0.43674E-04  8816   0.162E-01    0.873E-02
DAV:  39    -0.427569945384E+03   -0.15966E-03   -0.35674E-04 12736   0.832E-02    0.677E-02
DAV:  40    -0.427570046092E+03   -0.10071E-03   -0.95262E-05  8496   0.817E-02    0.645E-02
DAV:  41    -0.427570302155E+03   -0.25606E-03   -0.69976E-04 10128   0.234E-01    0.516E-02
DAV:  42    -0.427570497866E+03   -0.19571E-03   -0.77942E-04 12752   0.131E-01    0.446E-02
DAV:  43    -0.427570624650E+03   -0.12678E-03   -0.25548E-04  9264   0.150E-01    0.402E-02
DAV:  44    -0.427570727783E+03   -0.10313E-03   -0.31577E-04  9696   0.109E-01    0.335E-02
DAV:  45    -0.427570738450E+03   -0.10667E-04   -0.19647E-03 12872   0.372E-01    0.340E-02
DAV:  46    -0.427570984183E+03   -0.24573E-03   -0.72410E-04 12624   0.112E-01    0.266E-02
DAV:  47    -0.427571000534E+03   -0.16351E-04   -0.53949E-05  7880   0.651E-02    0.263E-02
DAV:  48    -0.427570993274E+03    0.72600E-05   -0.54967E-05  7648   0.813E-02
   1 F= -.42757099E+03 E0= -.42757099E+03  d E =-.138612E-71  mag=    48.0000
```

This is critic2's table, with the atoms in order of atomic number. Volumes are in bohr³, each of 0.14818 Å³. The last column has the valence electrons in each basin, and the columns cp, ncp and mult, which label the sites, aren't used. Nor are Pop and Lap, the sums of the whole density and its Laplacian, which the cusps spoil.

```
* Integrated atomic properties
# Integrable properties 1 to 4
# Id   cp   ncp   Name  Z   mult     Volume            Pop             Lap          electrons
  1    1    1      Cl   17  --   1.86638870E+02  1.76650245E+01 -8.10322025E-01  7.56010163E+00
  2    2    2      Cl   17  --   1.93314436E+02  1.77447389E+01  3.52492853E-01  7.62424781E+00
  3    3    3      Cl   17  --   1.91668194E+02  1.73974847E+01  1.66726068E-01  7.62822521E+00
  4    4    4      Cl   17  --   1.92015234E+02  1.78972258E+01  5.14169809E-01  7.63690666E+00
  5    5    5      Cl   17  --   1.86059075E+02  1.79980288E+01 -3.16853385E-01  7.56014201E+00
  6    6    6      Cl   17  --   1.89108335E+02  1.72347967E+01  4.88595584E-02  7.60249354E+00
  7    7    7      Cl   17  --   1.89155757E+02  1.73150992E+01 -4.64826085E-01  7.56373518E+00
  8    8    8      Cl   17  --   1.93103697E+02  1.73900980E+01  1.74791893E-01  7.62050883E+00
  9    9    9      Cl   17  --   1.85957444E+02  1.78644791E+01 -4.13579818E-01  7.57839465E+00
  10   10   10     Cl   17  --   1.86758008E+02  1.80753937E+01  1.99019309E-02  7.57274253E+00
  11   11   11     Cl   17  --   1.80023533E+02  1.74299650E+01  7.01720784E-01  7.68371292E+00
  12   12   12     Cl   17  --   1.82405725E+02  1.74293389E+01 -1.81985688E-01  7.68740548E+00
  13   13   13     Cl   17  --   1.86372971E+02  1.76931731E+01  2.91393226E-01  7.59192385E+00
  14   14   14     Cl   17  --   1.85476497E+02  1.72976011E+01  6.40856420E-01  7.57939633E+00
  15   15   15     Cl   17  --   1.80732556E+02  1.78373446E+01 -1.44177303E-01  7.67565652E+00
  16   16   16     Cl   17  --   1.83567586E+02  1.77478020E+01 -1.61376423E+00  7.67460940E+00
  17   17   17     Cl   17  --   1.87778085E+02  1.74992473E+01 -1.24756266E+00  7.58065487E+00
  18   18   18     Cl   17  --   1.92599572E+02  1.77340688E+01  1.66604444E-01  7.62104007E+00
  19   19   19     Cl   17  --   1.92007764E+02  1.74759542E+01  3.41294545E-02  7.62570615E+00
  20   20   20     Cl   17  --   1.92511385E+02  1.83420537E+01  1.89243506E+00  7.63721540E+00
  21   21   21     Cl   17  --   1.85821709E+02  1.73296288E+01  3.16272735E-01  7.58180241E+00
  22   22   22     Cl   17  --   1.88774854E+02  1.78153906E+01  4.59076460E-02  7.58778680E+00
  23   23   23     Cl   17  --   1.89710904E+02  1.72590961E+01 -1.09497015E+00  7.58135303E+00
  24   24   24     Cl   17  --   1.92747553E+02  1.74490609E+01  3.20255615E-01  7.62019102E+00
  25   25   25     Cl   17  --   1.86671898E+02  1.72427962E+01 -1.12770192E+00  7.57027264E+00
  26   26   26     Cl   17  --   1.86357776E+02  1.72478283E+01 -1.23626215E-01  7.58502217E+00
  27   27   27     Cl   17  --   1.79703795E+02  1.73382700E+01  2.43598612E-01  7.68392416E+00
  28   28   28     Cl   17  --   1.82775301E+02  1.74753327E+01  2.06071803E-02  7.68557266E+00
  29   29   29     Cl   17  --   1.86027838E+02  1.72792611E+01  1.42909952E-01  7.57248490E+00
  30   30   30     Cl   17  --   1.85789665E+02  1.73710037E+01 -3.36795507E-01  7.55948083E+00
  31   31   31     Cl   17  --   1.80496339E+02  1.90919557E+01  5.29113904E-01  7.67566435E+00
  32   32   32     Cl   17  --   1.83533768E+02  1.75641464E+01 -5.48641161E-01  7.67669811E+00
  33   33   33     V    23  --   6.22327090E+01  2.20900753E+01 -1.86238537E+00  1.12163122E+01
  34   34   34     V    23  --   6.25375407E+01  2.07239682E+01 -1.10982591E-01  1.12171575E+01
  35   35   35     V    23  --   6.23330334E+01  2.08026681E+01 -7.84598298E-01  1.12185211E+01
  36   36   36     V    23  --   6.27099219E+01  2.27417868E+01  2.16329579E+00  1.12189903E+01
  37   37   37     Mn   25  --   7.38606973E+01  2.44171130E+01  1.36716483E-01  1.35620551E+01
  38   38   38     Mn   25  --   7.36547019E+01  2.45058647E+01  2.16957292E-01  1.35588763E+01
  39   39   39     Mn   25  --   7.38172985E+01  2.31368240E+01  3.70257819E-01  1.35618652E+01
  40   40   40     Mn   25  --   7.34521273E+01  2.31816407E+01  1.16334059E-01  1.35581848E+01
  41   41   41     Fe   26  --   6.08925315E+01  2.47818194E+01  5.08032226E-01  1.43020648E+01
  42   42   42     Fe   26  --   6.10530142E+01  2.37039155E+01  7.39999439E-01  1.43014304E+01
  43   43   43     Fe   26  --   6.07932358E+01  2.44745100E+01  9.34183637E-02  1.43000593E+01
  44   44   44     Fe   26  --   6.10250126E+01  2.35583239E+01  2.15013776E-01  1.42994103E+01
------------------------------------------------------------------------------------------------
  Sum                            6.77402795E+03  8.41651198E+02 -5.65059111E-12  3.99999999E+02
```

critic2 took 18.4 s, reading the grids included, with 16 threads (AMD EPYC).

The basins hold 400.000 of the cell's 400 valence electrons, and fill 1003.81 of its 1003.81 Å³. An atom's charge is the valence count that the calculation gives it, less the electrons N in its basin. Its radius is that of a sphere of the basin's volume.

The moments are sums of VASP's spin density in soft-edged spheres round the atoms, as large as can be without overlapping (radii Cl 1.05 Å, V 1.05 Å, Mn 1.10 Å, Fe 1.06 Å). They miss the spin between the spheres, so they can lie below VASP's projected moments.

| Site | Atoms | Fractional position | Valence | N | Charge (e) | Volume (Å³) | Radius (Å) | Moment in a sphere (μB) |
| --- | --- | --- | --- | --- | --- | --- | --- | --- |
| Mn1 | 1 | 0.552 0.624 0.929 | 15 | 13.562 | +1.438 | 10.95 | 1.38 | +4.44 |
| Mn2 | 1 | 0.440 0.376 0.071 | 15 | 13.559 | +1.441 | 10.91 | 1.38 | +4.43 |
| Mn3 | 1 | 0.053 0.124 0.929 | 15 | 13.562 | +1.438 | 10.94 | 1.38 | +4.44 |
| Mn4 | 1 | 0.945 0.876 0.070 | 15 | 13.558 | +1.442 | 10.88 | 1.37 | +4.43 |
| V1 | 1 | 0.317 0.124 0.195 | 13 | 11.216 | +1.784 | 9.22 | 1.30 | +1.74 |
| V2 | 1 | 0.569 0.124 0.439 | 13 | 11.217 | +1.783 | 9.27 | 1.30 | +1.74 |
| V3 | 1 | 0.815 0.624 0.194 | 13 | 11.219 | +1.781 | 9.24 | 1.30 | +1.75 |
| V4 | 1 | 0.932 0.375 0.557 | 13 | 11.219 | +1.781 | 9.29 | 1.30 | +1.74 |
| Fe1 | 1 | 0.677 0.875 0.803 | 16 | 14.302 | +1.698 | 9.02 | 1.29 | +4.10 |
| Fe2 | 1 | 0.439 0.873 0.558 | 16 | 14.301 | +1.699 | 9.05 | 1.29 | +4.10 |
| Fe3 | 1 | 0.178 0.375 0.804 | 16 | 14.300 | +1.700 | 9.01 | 1.29 | +4.10 |
| Fe4 | 1 | 0.069 0.627 0.440 | 16 | 14.299 | +1.701 | 9.04 | 1.29 | +4.11 |
| Cl1 | 1 | 0.781 0.889 0.654 | 7 | 7.560 | -0.560 | 27.66 | 1.88 | +0.21 |
| Cl2 | 1 | 0.693 0.088 0.843 | 7 | 7.624 | -0.624 | 28.65 | 1.90 | +0.14 |
| Cl3 | 1 | 0.303 0.910 0.157 | 7 | 7.628 | -0.628 | 28.40 | 1.89 | +0.02 |
| Cl4 | 1 | 0.826 0.839 0.218 | 7 | 7.637 | -0.637 | 28.45 | 1.89 | +0.03 |
| Cl5 | 1 | 0.418 0.655 0.525 | 7 | 7.560 | -0.560 | 27.57 | 1.87 | +0.20 |
| Cl6 | 1 | 0.663 0.138 0.286 | 7 | 7.603 | -0.603 | 28.02 | 1.88 | 0.00 |
| Cl7 | 1 | 0.339 0.863 0.714 | 7 | 7.564 | -0.564 | 28.03 | 1.88 | +0.20 |
| Cl8 | 1 | 0.179 0.161 0.781 | 7 | 7.620 | -0.620 | 28.62 | 1.90 | +0.14 |
| Cl9 | 1 | 0.558 0.902 0.415 | 7 | 7.578 | -0.578 | 27.56 | 1.87 | +0.13 |
| Cl10 | 1 | 0.442 0.094 0.580 | 7 | 7.573 | -0.573 | 27.67 | 1.88 | +0.08 |
| Cl11 | 1 | 0.420 0.145 0.039 | 7 | 7.684 | -0.684 | 26.68 | 1.85 | +0.04 |
| Cl12 | 1 | 0.461 0.606 0.099 | 7 | 7.687 | -0.687 | 27.03 | 1.86 | +0.06 |
| Cl13 | 1 | 0.222 0.108 0.345 | 7 | 7.592 | -0.592 | 27.62 | 1.88 | -0.01 |
| Cl14 | 1 | 0.591 0.346 0.477 | 7 | 7.579 | -0.579 | 27.48 | 1.87 | -0.01 |
| Cl15 | 1 | 0.578 0.855 0.963 | 7 | 7.676 | -0.676 | 26.78 | 1.86 | +0.12 |
| Cl16 | 1 | 0.535 0.394 0.901 | 7 | 7.675 | -0.675 | 27.20 | 1.87 | +0.13 |
| Cl17 | 1 | 0.278 0.389 0.654 | 7 | 7.581 | -0.581 | 27.83 | 1.88 | +0.11 |
| Cl18 | 1 | 0.193 0.588 0.843 | 7 | 7.621 | -0.621 | 28.54 | 1.90 | +0.14 |
| Cl19 | 1 | 0.801 0.411 0.156 | 7 | 7.626 | -0.626 | 28.45 | 1.89 | +0.01 |
| Cl20 | 1 | 0.326 0.339 0.220 | 7 | 7.637 | -0.637 | 28.53 | 1.90 | +0.02 |
| Cl21 | 1 | 0.909 0.153 0.523 | 7 | 7.582 | -0.582 | 27.54 | 1.87 | -0.01 |
| Cl22 | 1 | 0.161 0.636 0.287 | 7 | 7.588 | -0.588 | 27.97 | 1.88 | +0.11 |
| Cl23 | 1 | 0.838 0.362 0.714 | 7 | 7.581 | -0.581 | 28.11 | 1.89 | +0.11 |
| Cl24 | 1 | 0.679 0.661 0.782 | 7 | 7.620 | -0.620 | 28.56 | 1.90 | +0.15 |
| Cl25 | 1 | 0.061 0.404 0.418 | 7 | 7.570 | -0.570 | 27.66 | 1.88 | +0.07 |
| Cl26 | 1 | 0.945 0.596 0.582 | 7 | 7.585 | -0.585 | 27.62 | 1.88 | +0.12 |
| Cl27 | 1 | 0.920 0.644 0.039 | 7 | 7.684 | -0.684 | 26.63 | 1.85 | +0.04 |
| Cl28 | 1 | 0.964 0.106 0.099 | 7 | 7.686 | -0.686 | 27.08 | 1.86 | +0.05 |
| Cl29 | 1 | 0.721 0.611 0.344 | 7 | 7.572 | -0.572 | 27.57 | 1.87 | +0.08 |
| Cl30 | 1 | 0.087 0.844 0.476 | 7 | 7.559 | -0.559 | 27.53 | 1.87 | +0.21 |
| Cl31 | 1 | 0.076 0.354 0.962 | 7 | 7.676 | -0.676 | 26.75 | 1.86 | +0.12 |
| Cl32 | 1 | 0.036 0.894 0.900 | 7 | 7.677 | -0.677 | 27.20 | 1.87 | +0.12 |

For an error bar the charges were found again in r²SCAN+U with lighter settings: 500 eV, a 2×1×1 mesh, a grid of 96×160×192 points and no rVV10.

```
* Integrated atomic properties
# Integrable properties 1 to 4
# Id   cp   ncp   Name  Z   mult     Volume            Pop             Lap          electrons
  1    1    1      Cl   17  --   1.86522197E+02  1.73796314E+01 -2.34151395E+00  7.56004177E+00
  2    2    2      Cl   17  --   1.93370407E+02  1.75214601E+01 -6.37839166E-01  7.62546725E+00
  3    3    3      Cl   17  --   1.92163270E+02  1.76678825E+01 -1.75310583E-01  7.63561859E+00
  4    4    4      Cl   17  --   1.91839233E+02  1.76098197E+01 -1.96493582E-01  7.62865152E+00
  5    5    5      Cl   17  --   1.86128088E+02  1.80433844E+01 -1.07578825E-01  7.56146667E+00
  6    6    6      Cl   17  --   1.88820695E+02  1.77083211E+01  4.11926579E-02  7.59943005E+00
  7    7    7      Cl   17  --   1.89035231E+02  1.76228673E+01  2.10597470E-01  7.56359304E+00
  8    8    8      Cl   17  --   1.93222256E+02  1.84767072E+01  1.58754098E-01  7.62263755E+00
  9    9    9      Cl   17  --   1.85974139E+02  1.71761937E+01 -7.08980069E-01  7.57899405E+00
  10   10   10     Cl   17  --   1.87023533E+02  1.72129739E+01 -2.92547903E-01  7.57735481E+00
  11   11   11     Cl   17  --   1.80112380E+02  1.72964952E+01 -2.67536466E-01  7.68573735E+00
  12   12   12     Cl   17  --   1.82359144E+02  1.86789617E+01 -6.31714325E-01  7.68281510E+00
  13   13   13     Cl   17  --   1.86479626E+02  1.72959882E+01 -4.74411058E-01  7.59495121E+00
  14   14   14     Cl   17  --   1.85493018E+02  1.70323653E+01  2.88590539E-02  7.58272871E+00
  15   15   15     Cl   17  --   1.80903925E+02  1.73914457E+01  2.21524274E+00  7.67936104E+00
  16   16   16     Cl   17  --   1.83567139E+02  1.80330472E+01  8.36066589E-02  7.67547275E+00
  17   17   17     Cl   17  --   1.87618852E+02  1.70515176E+01 -1.66124188E+00  7.58001385E+00
  18   18   18     Cl   17  --   1.92712472E+02  1.74773059E+01 -5.10233298E-01  7.62323040E+00
  19   19   19     Cl   17  --   1.92340394E+02  1.83692282E+01 -3.92111633E-01  7.63547971E+00
  20   20   20     Cl   17  --   1.92674891E+02  1.75706628E+01 -5.64724669E-01  7.63788011E+00
  21   21   21     Cl   17  --   1.86059553E+02  1.70367598E+01  3.31136330E-02  7.58667557E+00
  22   22   22     Cl   17  --   1.88284216E+02  1.72176539E+01  1.60664317E-01  7.57693265E+00
  23   23   23     Cl   17  --   1.89619279E+02  1.74726114E+01 -7.71906591E-01  7.58115377E+00
  24   24   24     Cl   17  --   1.92925633E+02  1.83648300E+01 -3.60364095E-01  7.62181806E+00
  25   25   25     Cl   17  --   1.86868729E+02  1.72849548E+01 -1.61354200E-01  7.57414884E+00
  26   26   26     Cl   17  --   1.86387033E+02  1.72254025E+01 -2.23267689E-01  7.58296691E+00
  27   27   27     Cl   17  --   1.79986504E+02  1.73418390E+01 -2.97049546E-01  7.69168079E+00
  28   28   28     Cl   17  --   1.82835911E+02  1.76405746E+01 -1.14909764E+00  7.68621410E+00
  29   29   29     Cl   17  --   1.86474806E+02  1.76460253E+01 -8.99590490E-01  7.58945219E+00
  30   30   30     Cl   17  --   1.85823384E+02  1.71441075E+01  1.13156711E-01  7.56060130E+00
  31   31   31     Cl   17  --   1.80485620E+02  1.72869174E+01  1.71122429E+00  7.67807359E+00
  32   32   32     Cl   17  --   1.83607952E+02  1.76119153E+01 -2.44963166E-01  7.67861330E+00
  33   33   33     V    23  --   6.20875350E+01  2.03536030E+01  1.12279115E+00  1.12117680E+01
  34   34   34     V    23  --   6.22465498E+01  2.02731905E+01 -6.16656013E-02  1.12095245E+01
  35   35   35     V    23  --   6.21876226E+01  2.12361422E+01  2.61879197E+00  1.12146569E+01
  36   36   36     V    23  --   6.25217947E+01  2.09867976E+01  1.22374209E+00  1.12123336E+01
  37   37   37     Mn   25  --   7.36952757E+01  2.32269221E+01 -3.27681032E-01  1.35575458E+01
  38   38   38     Mn   25  --   7.34575550E+01  2.25825843E+01  4.56661267E-01  1.35520867E+01
  39   39   39     Mn   25  --   7.36521515E+01  2.39217732E+01 -3.50383166E-01  1.35573906E+01
  40   40   40     Mn   25  --   7.33105586E+01  2.25838369E+01  1.62379304E-01  1.35556944E+01
  41   41   41     Fe   26  --   6.07482743E+01  2.68330465E+01  1.96227535E+00  1.42992337E+01
  42   42   42     Fe   26  --   6.08933910E+01  2.47242672E+01  1.44879087E-01  1.42973408E+01
  43   43   43     Fe   26  --   6.06508808E+01  2.56044588E+01  1.60489427E+00  1.42976583E+01
  44   44   44     Fe   26  --   6.08568436E+01  2.30117739E+01 -2.43265503E-01  1.42955198E+01
------------------------------------------------------------------------------------------------
  Sum                            6.77402795E+03  8.37228247E+02 -5.94943539E-12  4.00000010E+02
```

critic2 took 9.2 s, reading the grids included, with 16 threads (Intel(R) Xeon(R) Processor).

The error bar is the size of the change in each element's mean. It covers the settings, but neither the functional nor the choice of how to divide space.

| Element | First run (e) | Lighter settings (e) | ± |
| --- | --- | --- | --- |
| Mn | +1.440 | +1.444 | 0.005 |
| V | +1.782 | +1.788 | 0.006 |
| Fe | +1.699 | +1.703 | 0.003 |
| Cl | -0.615 | -0.617 | 0.002 |

Hirshfeld's rule divides space otherwise. It shares the density at each point among the atoms in proportion to their free, neutral densities, and usually gives smaller charges. Here it was applied to the smooth valence density of the first run.

```
* Integrated atomic properties
# Integrable properties 1 to 4
# Id   cp   ncp   Name  Z   mult     Volume            Pop             Lap          electrons
  1    1    1      Cl   17  --   1.62651199E+02  1.72083654E+01 -7.20385371E-01  7.11105926E+00
  2    2    2      Cl   17  --   1.64450448E+02  1.72647291E+01 -7.84567311E-01  7.15144897E+00
  3    3    3      Cl   17  --   1.60980024E+02  1.68817131E+01 -8.93811618E-01  7.11964698E+00
  4    4    4      Cl   17  --   1.60790904E+02  1.73807149E+01 -8.96734432E-01  7.12748767E+00
  5    5    5      Cl   17  --   1.62178779E+02  1.75438538E+01 -7.25951842E-01  7.11342681E+00
  6    6    6      Cl   17  --   1.60064589E+02  1.67177438E+01 -9.12720843E-01  7.09283097E+00
  7    7    7      Cl   17  --   1.65035965E+02  1.68620735E+01 -7.14838262E-01  7.11818912E+00
  8    8    8      Cl   17  --   1.64162894E+02  1.69082718E+01 -7.84679040E-01  7.14592765E+00
  9    9    9      Cl   17  --   1.59549330E+02  1.73845676E+01 -8.01457930E-01  7.10602605E+00
  10   10   10     Cl   17  --   1.60905816E+02  1.75902713E+01 -8.24482077E-01  7.09487329E+00
  11   11   11     Cl   17  --   1.46868462E+02  1.68221386E+01 -1.09675732E+00  7.08359840E+00
  12   12   12     Cl   17  --   1.48432053E+02  1.68216568E+01 -1.09142700E+00  7.08743973E+00
  13   13   13     Cl   17  --   1.58343530E+02  1.71734110E+01 -9.13451154E-01  7.07969981E+00
  14   14   14     Cl   17  --   1.58014557E+02  1.67878818E+01 -8.89778018E-01  7.07722506E+00
  15   15   15     Cl   17  --   1.48178370E+02  1.72546752E+01 -1.03235968E+00  7.10045531E+00
  16   16   16     Cl   17  --   1.51132516E+02  1.71695321E+01 -1.02463755E+00  7.10366403E+00
  17   17   17     Cl   17  --   1.61441205E+02  1.70116246E+01 -8.17214504E-01  7.10053035E+00
  18   18   18     Cl   17  --   1.63742576E+02  1.72518383E+01 -7.88925561E-01  7.14606825E+00
  19   19   19     Cl   17  --   1.61535564E+02  1.69633012E+01 -8.88143135E-01  7.12012483E+00
  20   20   20     Cl   17  --   1.60978518E+02  1.78236400E+01 -9.01212122E-01  7.12594965E+00
  21   21   21     Cl   17  --   1.58777386E+02  1.68230287E+01 -8.83481865E-01  7.08266638E+00
  22   22   22     Cl   17  --   1.62032264E+02  1.73354174E+01 -8.06932624E-01  7.11522481E+00
  23   23   23     Cl   17  --   1.63082443E+02  1.67707404E+01 -8.19549430E-01  7.10047762E+00
  24   24   24     Cl   17  --   1.63929672E+02  1.69685896E+01 -7.79248195E-01  7.14697347E+00
  25   25   25     Cl   17  --   1.59746896E+02  1.67531866E+01 -8.30162776E-01  7.08793762E+00
  26   26   26     Cl   17  --   1.60637731E+02  1.67715108E+01 -7.84632662E-01  7.11610336E+00
  27   27   27     Cl   17  --   1.46528416E+02  1.67297584E+01 -1.10023115E+00  7.08304506E+00
  28   28   28     Cl   17  --   1.48803931E+02  1.68687152E+01 -1.09465232E+00  7.08665180E+00
  29   29   29     Cl   17  --   1.60044433E+02  1.67914827E+01 -8.23596211E-01  7.09207655E+00
  30   30   30     Cl   17  --   1.61679903E+02  1.69156082E+01 -7.29379252E-01  7.11152035E+00
  31   31   31     Cl   17  --   1.47965894E+02  1.85087181E+01 -1.03844871E+00  7.09988012E+00
  32   32   32     Cl   17  --   1.50982181E+02  1.69840825E+01 -1.02764419E+00  7.10398208E+00
  33   33   33     V    23  --   1.47003695E+02  2.36512402E+01  2.75783926E+00  1.27557672E+01
  34   34   34     V    23  --   1.49613854E+02  2.22840079E+01  2.80691647E+00  1.27552319E+01
  35   35   35     V    23  --   1.47703049E+02  2.23720423E+01  2.80808933E+00  1.27664525E+01
  36   36   36     V    23  --   1.50890700E+02  2.43077738E+01  2.80822273E+00  1.27632808E+01
  37   37   37     Mn   25  --   1.50076210E+02  2.56476486E+01  2.20878690E+00  1.47772666E+01
  38   38   38     Mn   25  --   1.48653478E+02  2.57280130E+01  2.17025306E+00  1.47654372E+01
  39   39   39     Mn   25  --   1.50099398E+02  2.43679815E+01  2.21755910E+00  1.47776387E+01
  40   40   40     Mn   25  --   1.48460669E+02  2.44054015E+01  2.17414489E+00  1.47662379E+01
  41   41   41     Fe   26  --   1.28982170E+02  2.61171568E+01  2.06340609E+00  1.56154070E+01
  42   42   42     Fe   26  --   1.30355205E+02  2.50371417E+01  2.09834507E+00  1.56127317E+01
  43   43   43     Fe   26  --   1.28445610E+02  2.58036234E+01  2.03667205E+00  1.56070054E+01
  44   44   44     Fe   26  --   1.30095463E+02  2.48863252E+01  2.07125920E+00  1.56053310E+01
------------------------------------------------------------------------------------------------
  Sum                            6.77402795E+03  8.41651198E+02  3.47069040E-11  3.99999999E+02
```

critic2 took 22.0 s, reading the grids included, with 16 threads (AMD EPYC).

| Element | Valence | Mean N | Hirshfeld charge (e) | Bader charge (e) |
| --- | --- | --- | --- | --- |
| Mn | 15 | 14.772 | +0.228 | +1.440 |
| V | 13 | 12.760 | +0.240 | +1.782 |
| Fe | 16 | 15.610 | +0.390 | +1.699 |
| Cl | 7 | 7.107 | -0.107 | -0.615 |

The nominal charges are oxidation states that were assumed with the composition, and not calculated, so they need not be this structure's. Against them the mean Bader charges are Mn +1.44 for +2 (72%), V +1.78 for +4 (45%), Fe +1.70 for +2 (85%) and Cl -0.62 for -1 (62%).

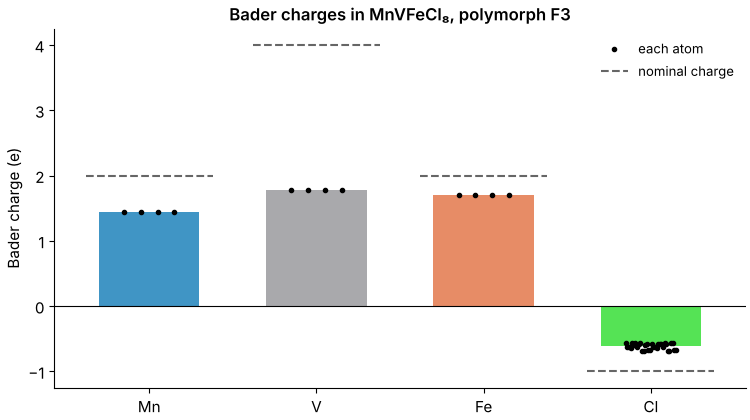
Ordering F3-11 (P1). The Bader charge of each atom (dots) and each element's mean (bars), with the assumed nominal charges (dashed).

Neighbours are pairs with no third atom in the sphere that they span, and within 1.2 times either atom's nearest distance, with each distance scaled by the two covalent radii. A contact with under a fifth of the density of the densest one between the same elements is left out, as is one whose line dips twice. Along each pair's straight line the density of all electrons was interpolated, and its least value found. That lies close to the bond critical point of an unbent bond. It is low where closed shells touch, and higher where electrons are shared. Its place divides the distance into two radii.

| Pair | Distance (Å) | In the cell | Least density (e/Å³) | First radius (Å) | Second radius (Å) |
| --- | --- | --- | --- | --- | --- |
| Fe1–Cl24 | 2.340 | 1 | 0.476 | 1.05 | 1.29 |
| Fe2–Cl9 | 2.340 | 1 | 0.476 | 1.05 | 1.29 |
| Fe1–Cl7 | 2.342 | 1 | 0.472 | 1.05 | 1.29 |
| Fe3–Cl8 | 2.344 | 1 | 0.473 | 1.05 | 1.29 |
| Fe3–Cl18 | 2.344 | 1 | 0.472 | 1.05 | 1.29 |
| Fe3–Cl17 | 2.346 | 1 | 0.466 | 1.06 | 1.29 |
| Fe1–Cl2 | 2.348 | 1 | 0.467 | 1.06 | 1.29 |
| Fe1–Cl1 | 2.350 | 1 | 0.465 | 1.06 | 1.29 |
| Fe3–Cl23 | 2.353 | 1 | 0.459 | 1.06 | 1.29 |
| Fe4–Cl26 | 2.356 | 1 | 0.460 | 1.06 | 1.30 |
| Fe4–Cl22 | 2.358 | 1 | 0.457 | 1.06 | 1.30 |
| Fe4–Cl5 | 2.377 | 1 | 0.438 | 1.07 | 1.31 |
| Fe2–Cl30 | 2.379 | 1 | 0.437 | 1.07 | 1.31 |
| Fe2–Cl5 | 2.381 | 1 | 0.433 | 1.07 | 1.31 |
| Fe4–Cl30 | 2.384 | 1 | 0.431 | 1.07 | 1.31 |
| Fe2–Cl1 | 2.399 | 1 | 0.416 | 1.08 | 1.32 |
| Fe2–Cl10 | 2.418 | 1 | 0.401 | 1.09 | 1.33 |
| Fe2–Cl7 | 2.420 | 1 | 0.398 | 1.09 | 1.33 |
| Fe4–Cl29 | 2.422 | 1 | 0.396 | 1.09 | 1.33 |
| Fe4–Cl25 | 2.437 | 1 | 0.385 | 1.10 | 1.34 |
| Fe3–Cl16 | 2.476 | 1 | 0.353 | 1.11 | 1.36 |
| Fe1–Cl15 | 2.480 | 1 | 0.350 | 1.12 | 1.36 |
| Fe3–Cl31 | 2.481 | 1 | 0.349 | 1.12 | 1.36 |
| Fe1–Cl32 | 2.490 | 1 | 0.342 | 1.12 | 1.37 |
| V4–Cl14 | 2.319 | 1 | 0.484 | 1.04 | 1.28 |
| V2–Cl21 | 2.324 | 1 | 0.479 | 1.05 | 1.28 |
| V3–Cl29 | 2.336 | 1 | 0.464 | 1.05 | 1.28 |
| V4–Cl25 | 2.336 | 1 | 0.465 | 1.05 | 1.28 |
| V3–Cl19 | 2.339 | 1 | 0.463 | 1.05 | 1.29 |
| V1–Cl13 | 2.344 | 1 | 0.450 | 1.05 | 1.29 |
| V1–Cl3 | 2.348 | 1 | 0.456 | 1.06 | 1.29 |
| V3–Cl4 | 2.353 | 1 | 0.451 | 1.06 | 1.29 |
| V1–Cl20 | 2.354 | 1 | 0.451 | 1.06 | 1.29 |
| V2–Cl10 | 2.356 | 1 | 0.446 | 1.06 | 1.30 |
| V2–Cl6 | 2.371 | 1 | 0.431 | 1.07 | 1.30 |
| V1–Cl6 | 2.395 | 1 | 0.389 | 1.05 | 1.34 |
| V3–Cl22 | 2.407 | 1 | 0.377 | 1.06 | 1.35 |
| V2–Cl13 | 2.408 | 1 | 0.394 | 1.06 | 1.35 |
| V4–Cl23 | 2.412 | 1 | 0.390 | 1.06 | 1.35 |
| V4–Cl26 | 2.414 | 1 | 0.372 | 1.06 | 1.35 |
| V4–Cl17 | 2.416 | 1 | 0.386 | 1.06 | 1.35 |
| V2–Cl9 | 2.426 | 1 | 0.360 | 1.07 | 1.36 |
| V4–Cl21 | 2.430 | 1 | 0.356 | 1.07 | 1.36 |
| V2–Cl14 | 2.431 | 1 | 0.355 | 1.07 | 1.36 |
| V3–Cl27 | 2.442 | 1 | 0.361 | 1.07 | 1.37 |
| V1–Cl11 | 2.444 | 1 | 0.356 | 1.08 | 1.37 |
| V1–Cl28 | 2.449 | 1 | 0.342 | 1.08 | 1.37 |
| V3–Cl12 | 2.455 | 1 | 0.333 | 1.08 | 1.37 |
| Mn4–Cl4 | 2.434 | 1 | 0.366 | 1.10 | 1.34 |
| Mn2–Cl20 | 2.439 | 1 | 0.363 | 1.10 | 1.34 |
| Mn4–Cl3 | 2.443 | 1 | 0.361 | 1.10 | 1.34 |
| Mn3–Cl2 | 2.444 | 1 | 0.360 | 1.10 | 1.34 |
| Mn1–Cl18 | 2.445 | 1 | 0.359 | 1.10 | 1.34 |
| Mn3–Cl8 | 2.447 | 1 | 0.357 | 1.10 | 1.35 |
| Mn1–Cl24 | 2.450 | 1 | 0.355 | 1.10 | 1.35 |
| Mn2–Cl19 | 2.452 | 1 | 0.355 | 1.10 | 1.35 |
| Mn2–Cl12 | 2.507 | 1 | 0.315 | 1.13 | 1.38 |
| Mn3–Cl32 | 2.509 | 1 | 0.313 | 1.13 | 1.38 |
| Mn1–Cl16 | 2.513 | 1 | 0.310 | 1.13 | 1.38 |
| Mn1–Cl15 | 2.515 | 1 | 0.309 | 1.13 | 1.38 |
| Mn3–Cl31 | 2.516 | 1 | 0.308 | 1.13 | 1.38 |
| Mn4–Cl28 | 2.516 | 1 | 0.308 | 1.13 | 1.38 |
| Mn2–Cl11 | 2.527 | 1 | 0.300 | 1.14 | 1.39 |
| Mn4–Cl27 | 2.530 | 1 | 0.298 | 1.14 | 1.39 |
| Mn2–Cl31 | 2.576 | 1 | 0.271 | 1.16 | 1.42 |
| Mn4–Cl15 | 2.580 | 1 | 0.269 | 1.16 | 1.42 |
| Mn4–Cl32 | 2.590 | 1 | 0.264 | 1.17 | 1.42 |
| Mn1–Cl12 | 2.595 | 1 | 0.261 | 1.17 | 1.43 |
| Mn3–Cl11 | 2.597 | 1 | 0.260 | 1.17 | 1.43 |
| Mn1–Cl27 | 2.602 | 1 | 0.257 | 1.17 | 1.43 |
| Mn3–Cl28 | 2.603 | 1 | 0.257 | 1.17 | 1.43 |
| Mn2–Cl16 | 2.608 | 1 | 0.255 | 1.17 | 1.43 |

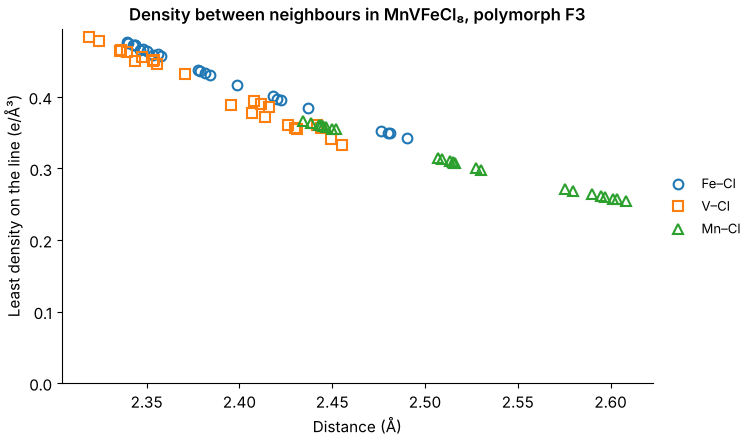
Ordering F3-11 (P1). The least electron density on the straight line between each pair of neighbours, against their distance.

This is the density in e/Å³ along the densest contact of each pair of elements, against the share of the way from the first atom to the second.

| Share | Fe–Cl, 2.34 Å | V–Cl, 2.32 Å | Mn–Cl, 2.43 Å |
| --- | --- | --- | --- |
| 0.15 | 20.9 | 12 | 17 |
| 0.20 | 10 | 7.5 | 8.35 |
| 0.25 | 4.17 | 3.77 | 3.53 |
| 0.30 | 1.78 | 1.77 | 1.5 |
| 0.35 | 0.871 | 0.886 | 0.714 |
| 0.40 | 0.553 | 0.556 | 0.433 |
| 0.45 | 0.476 | 0.484 | 0.366 |
| 0.50 | 0.521 | 0.541 | 0.407 |
| 0.55 | 0.65 | 0.684 | 0.525 |
| 0.60 | 0.863 | 0.908 | 0.726 |
| 0.65 | 1.17 | 1.22 | 1.03 |
| 0.70 | 1.55 | 1.61 | 1.43 |
| 0.75 | 1.94 | 2 | 1.85 |
| 0.80 | 2.56 | 2.64 | 2.38 |
| 0.85 | 7.22 | 7.55 | 5.99 |

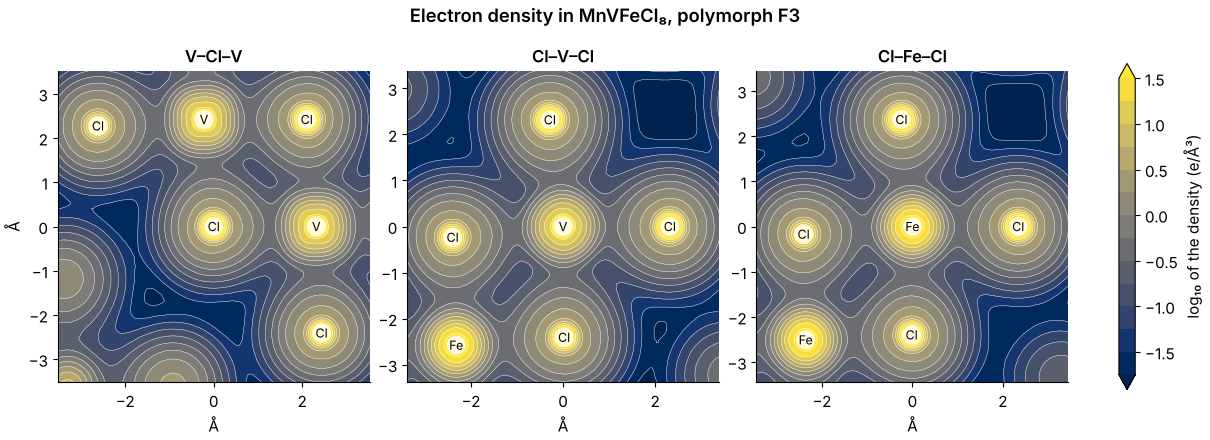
Ordering F3-11 (P1). The density of all electrons in planes through V–Cl–V, Cl–V–Cl and Cl–Fe–Cl, with contours a quarter of a decade apart. Atoms within 0.35 Å of a plane are labelled.

The electron localisation function, ELF, is near 1 where electrons pair, 0.5 in a uniform gas, and near 0 between closed shells. It was found from the smooth valence orbitals, as the mean of the two spins', on a grid of 42×70×84 points, so it is only qualitative near a nucleus, and means nothing inside the cores. These are its values along the same lines.

| Share | Fe–Cl | V–Cl | Mn–Cl |
| --- | --- | --- | --- |
| 0.25 | 0.57 | 0.70 | 0.64 |
| 0.30 | 0.38 | 0.51 | 0.40 |
| 0.35 | 0.21 | 0.24 | 0.17 |
| 0.40 | 0.18 | 0.13 | 0.11 |
| 0.45 | 0.31 | 0.23 | 0.22 |
| 0.50 | 0.52 | 0.50 | 0.46 |
| 0.55 | 0.72 | 0.74 | 0.67 |
| 0.60 | 0.83 | 0.85 | 0.81 |
| 0.65 | 0.86 | 0.87 | 0.86 |
| 0.70 | 0.86 | 0.86 | 0.87 |
| 0.75 | 0.81 | 0.82 | 0.84 |

| Pair | Mean ELF where the density is least |
| --- | --- |
| Fe–Cl | 0.30 |
| V–Cl | 0.19 |
| Mn–Cl | 0.21 |

Its maxima above 0.6 that lie over 0.45 Å from every nucleus mark bonding pairs, lone pairs, or the closed outer shell of an anion or a cation. One this close to a heavy atom can lie inside its core. In a void with almost no density the function is unreliable. Those over 0.5 Å beyond the nearest atom's covalent radius aren't listed. This is the highest beside each site.

| Nearest site | ELF | Fractional position | Distance (Å) | Next nearest | Its distance (Å) |
| --- | --- | --- | --- | --- | --- |
| Cl17 | 0.91 | 0.333 0.329 0.643 | 0.82 | Fe3 | 2.70 |
| Cl23 | 0.91 | 0.786 0.414 0.726 | 0.74 | Fe3 | 2.75 |
| Cl6 | 0.91 | 0.714 0.086 0.262 | 0.79 | V1 | 2.75 |
| Cl13 | 0.91 | 0.167 0.043 0.345 | 0.78 | V1 | 2.72 |
| Cl26 | 0.91 | 0.024 0.629 0.631 | 0.79 | Fe4 | 2.74 |
| Cl1 | 0.91 | 0.833 0.957 0.655 | 0.80 | Fe1 | 2.73 |
| Cl12 | 0.91 | 0.381 0.643 0.119 | 0.79 | V3 | 2.95 |
| Cl9 | 0.91 | 0.476 0.871 0.369 | 0.77 | Fe2 | 2.69 |
| Cl22 | 0.91 | 0.214 0.700 0.286 | 0.77 | Fe4 | 2.73 |
| Cl7 | 0.91 | 0.286 0.800 0.714 | 0.75 | Fe1 | 2.68 |
| Cl28 | 0.91 | 0.881 0.143 0.119 | 0.80 | V1 | 2.96 |
| Cl30 | 0.91 | 0.071 0.871 0.429 | 0.75 | Fe4 | 2.72 |
| Cl27 | 0.91 | 0.000 0.600 0.024 | 0.81 | Cl31 | 2.88 |
| Cl20 | 0.91 | 0.381 0.371 0.274 | 0.78 | V1 | 2.78 |
| Cl3 | 0.91 | 0.333 0.871 0.202 | 0.80 | V1 | 2.82 |
| Cl4 | 0.91 | 0.905 0.871 0.262 | 0.74 | V3 | 2.75 |
| Cl14 | 0.91 | 0.524 0.386 0.500 | 0.76 | V4 | 2.73 |
| Cl5 | 0.91 | 0.476 0.629 0.488 | 0.77 | Fe4 | 2.70 |
| Cl15 | 0.91 | 0.500 0.900 0.976 | 0.80 | Cl11 | 2.89 |
| Cl31 | 0.91 | 0.000 0.400 0.976 | 0.80 | Cl27 | 2.88 |
| Cl11 | 0.91 | 0.500 0.100 0.024 | 0.82 | Cl15 | 2.88 |
| Cl32 | 0.91 | 0.119 0.857 0.881 | 0.81 | Fe1 | 3.00 |
| Cl10 | 0.91 | 0.333 0.114 0.583 | 0.80 | V2 | 2.83 |
| Cl16 | 0.91 | 0.619 0.357 0.881 | 0.81 | Fe3 | 2.99 |
| Cl29 | 0.91 | 0.643 0.557 0.345 | 0.76 | V3 | 2.76 |
| Cl21 | 0.91 | 0.976 0.114 0.500 | 0.75 | V2 | 2.73 |
| Cl25 | 0.91 | 0.167 0.386 0.417 | 0.77 | V4 | 2.79 |
| Cl19 | 0.91 | 0.857 0.371 0.190 | 0.75 | V3 | 2.82 |
| Cl8 | 0.91 | 0.286 0.143 0.774 | 0.80 | Fe3 | 2.75 |
| Cl24 | 0.91 | 0.786 0.643 0.786 | 0.77 | Fe1 | 2.73 |
| Cl18 | 0.91 | 0.143 0.614 0.798 | 0.75 | Fe3 | 2.69 |
| Cl2 | 0.91 | 0.667 0.129 0.798 | 0.81 | Fe1 | 2.82 |
| V1 | 0.84 | 0.381 0.129 0.179 | 0.53 | Cl11 | 2.04 |
| V3 | 0.83 | 0.881 0.629 0.179 | 0.54 | Cl27 | 2.04 |
| V4 | 0.82 | 0.929 0.343 0.583 | 0.54 | Cl23 | 2.03 |
| V2 | 0.82 | 0.571 0.157 0.417 | 0.51 | Cl6 | 2.04 |
| Mn2 | 0.72 | 0.476 0.386 0.048 | 0.46 | Cl16 | 2.18 |
| Mn4 | 0.72 | 0.881 0.871 0.048 | 0.47 | Cl15 | 2.12 |
| Mn3 | 0.72 | 0.071 0.086 0.929 | 0.45 | Cl32 | 2.09 |
| Mn1 | 0.72 | 0.571 0.643 0.905 | 0.45 | Cl24 | 2.02 |
| Fe4 | 0.68 | 0.071 0.586 0.440 | 0.45 | Cl25 | 1.99 |
| Fe2 | 0.68 | 0.452 0.914 0.560 | 0.45 | Cl10 | 1.98 |

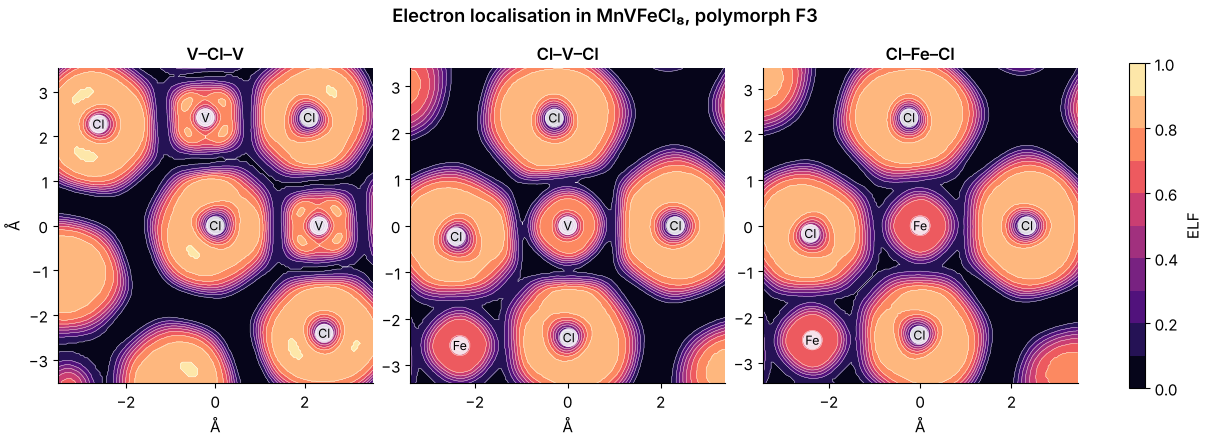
Ordering F3-11 (P1). The electron localisation function of the valence electrons in planes through V–Cl–V, Cl–V–Cl and Cl–Fe–Cl. Atoms within 0.35 Å of a plane are labelled, and values inside their cores mean nothing. Any specks or ragged edges where the density is low are numerical noise.

VASP averages an electron's electrostatic energy in the smooth density over a small sphere round each nucleus. Between atoms of one element, a lower energy tends to bind the core electrons more tightly. It isn't a core level, which also feels exchange and correlation, and the true shape of the atom's own shells inside its sphere. So calculated core levels can split by more or less. These are VASP's values in eV, with the atoms in order of atomic number.

```
 average (electrostatic) potential at core
       1-150.8085       2-150.3501       3-150.4264       4-150.3485       5-150.7865
       6-150.6723       7-150.7731       8-150.3602       9-150.6372      10-150.8332
      11-150.9230      12-150.8280      13-150.8362      14-150.8345      15-150.8757
      16-150.8646      17-150.7945      18-150.3606      19-150.4725      20-150.3808
      21-150.7968      22-150.5863      23-150.7845      24-150.3399      25-150.8623
      26-150.5899      27-150.9251      28-150.8584      29-150.8228      30-150.7814
      31-150.8926      32-150.8553      33-104.0859      34-104.0949      35-104.0172
      36-104.0860      37 -95.7456      38 -95.8236      39 -95.7514      40 -95.8121
      41 -96.4566      42 -96.4985      43 -96.4921      44 -96.4847
```

| Site | Energy at the core (eV) | Below the element's mean (eV) | Madelung potential of the Bader charges (V) | Of the nominal charges (V) |
| --- | --- | --- | --- | --- |
| Mn1 | -95.746 | -0.04 | -10.32 | -16.85 |
| Mn2 | -95.824 | +0.04 | -10.31 | -12.19 |
| Mn3 | -95.751 | -0.03 | -10.35 | -16.53 |
| Mn4 | -95.812 | +0.03 | -10.35 | -12.64 |
| V1 | -104.086 | +0.01 | -13.49 | -22.40 |
| V2 | -104.095 | +0.02 | -13.54 | -24.18 |
| V3 | -104.017 | -0.05 | -13.49 | -25.54 |
| V4 | -104.086 | +0.02 | -13.56 | -27.74 |
| Fe1 | -96.457 | -0.03 | -13.00 | -22.63 |
| Fe2 | -96.499 | +0.02 | -12.99 | -21.43 |
| Fe3 | -96.492 | +0.01 | -13.05 | -19.56 |
| Fe4 | -96.485 | 0.00 | -13.05 | -17.98 |
| Cl1 | -150.809 | +0.11 | +5.92 | +2.83 |
| Cl2 | -150.350 | -0.35 | +6.28 | +4.90 |
| Cl3 | -150.426 | -0.27 | +6.51 | +15.46 |
| Cl4 | -150.349 | -0.35 | +6.41 | +14.75 |
| Cl5 | -150.786 | +0.09 | +5.92 | +4.70 |
| Cl6 | -150.672 | -0.02 | +6.45 | +19.71 |
| Cl7 | -150.773 | +0.08 | +5.90 | +2.01 |
| Cl8 | -150.360 | -0.34 | +6.10 | +4.97 |
| Cl9 | -150.637 | -0.06 | +6.14 | +11.42 |
| Cl10 | -150.833 | +0.14 | +6.06 | +9.94 |
| Cl11 | -150.923 | +0.23 | +8.15 | +14.91 |
| Cl12 | -150.828 | +0.13 | +8.10 | +15.00 |
| Cl13 | -150.836 | +0.14 | +6.41 | +18.83 |
| Cl14 | -150.834 | +0.14 | +6.34 | +16.80 |
| Cl15 | -150.876 | +0.18 | +7.96 | +9.17 |
| Cl16 | -150.865 | +0.17 | +7.75 | +8.46 |
| Cl17 | -150.794 | +0.10 | +6.11 | +9.13 |
| Cl18 | -150.361 | -0.34 | +6.28 | +5.26 |
| Cl19 | -150.472 | -0.22 | +6.49 | +15.17 |
| Cl20 | -150.381 | -0.31 | +6.42 | +16.18 |
| Cl21 | -150.797 | +0.10 | +6.33 | +15.42 |
| Cl22 | -150.586 | -0.11 | +6.20 | +12.52 |
| Cl23 | -150.785 | +0.09 | +6.12 | +8.89 |
| Cl24 | -150.340 | -0.36 | +6.13 | +3.62 |
| Cl25 | -150.862 | +0.17 | +6.08 | +13.78 |
| Cl26 | -150.590 | -0.11 | +6.13 | +7.66 |
| Cl27 | -150.925 | +0.23 | +8.14 | +14.00 |
| Cl28 | -150.858 | +0.16 | +8.05 | +16.10 |
| Cl29 | -150.823 | +0.13 | +6.15 | +12.48 |
| Cl30 | -150.781 | +0.09 | +5.88 | +6.01 |
| Cl31 | -150.893 | +0.20 | +7.94 | +9.99 |
| Cl32 | -150.855 | +0.16 | +7.79 | +7.38 |

The Madelung potentials are Ewald sums over point charges at the other nuclei. A higher one binds electrons more tightly, but it leaves out the atom's own charge and the shapes of its neighbours, so it need not follow small shifts. Their energy, E = ½ Σ qV, is -4.28 eV per atom with the Bader charges and -11.66 with the nominal ones.

### Ordering F3-1 (P-1)

The cell has 22 atoms, and these vectors in Å, which fix the axes x, y and z and all fractional coordinates: a₁ = (6.1656, -0.0160, -0.0003); a₂ = (-3.0259, 6.0451, 0.0000); a₃ = (-3.0781, -1.7867, 13.4903). The density is that of r²SCAN+rVV10 in VASP at 600 eV, on a 5×4×2 mesh of k-points, and is tabulated on a grid of 108×120×240 points. A Hubbard U − J of 1.5 eV on the d shell of V, 1.7 eV on the d shell of Mn and 2.5 eV on the d shell of Fe is added, as calculated in VASP for this composition (for V chosen within the range tried to match half of HSE06's gap; for Mn and Fe chosen within the range tried to match HSE06's moment), and the structure is kept as it was relaxed, without a U and with the relaxation's own spins. The spins are in the lowest collinear order that was found for a cell of 22 atoms, with opposed sublattices.

```
       N       E                     dE             d eps       ncg     rms          rms(c)
DAV:   1     0.484065276594E+04    0.48407E+04   -0.85387E+04 12336   0.228E+03
DAV:   2     0.986717999972E+03   -0.38539E+04   -0.37163E+04 15640   0.110E+03
DAV:   3    -0.703971827744E+01   -0.99376E+03   -0.93476E+03 21046   0.777E+02
DAV:   4    -0.225568703163E+03   -0.21853E+03   -0.20646E+03 21104   0.410E+02
DAV:   5    -0.275263317238E+03   -0.49695E+02   -0.48676E+02 21472   0.202E+02
DAV:   6    -0.288717291019E+03   -0.13454E+02   -0.13219E+02 21472   0.113E+02    0.364E+01
DAV:   7    -0.211219889486E+03    0.77497E+02   -0.13383E+02 20168   0.167E+02    0.196E+01
DAV:   8    -0.209842964801E+03    0.13769E+01   -0.60630E+01 21472   0.140E+02    0.135E+01
DAV:   9    -0.211970415461E+03   -0.21275E+01   -0.22974E+01 21400   0.424E+01    0.127E+01
DAV:  10    -0.212766546367E+03   -0.79613E+00   -0.77944E+00 20528   0.313E+01    0.112E+01
DAV:  11    -0.213363147047E+03   -0.59660E+00   -0.32978E+00 20768   0.142E+01    0.830E+00
DAV:  12    -0.213551981453E+03   -0.18883E+00   -0.26834E+00 19504   0.229E+01    0.378E+00
DAV:  13    -0.213723284396E+03   -0.17130E+00   -0.85047E-01 20944   0.101E+01    0.228E+00
DAV:  14    -0.213839141280E+03   -0.11586E+00   -0.27605E-01 21280   0.706E+00    0.116E+00
DAV:  15    -0.213848299446E+03   -0.91582E-02   -0.11233E-01 19816   0.362E+00    0.733E-01
DAV:  16    -0.213851548068E+03   -0.32486E-02   -0.40011E-02 21288   0.272E+00    0.423E-01
DAV:  17    -0.213853313891E+03   -0.17658E-02   -0.15884E-02 21280   0.144E+00    0.240E-01
DAV:  18    -0.213854118218E+03   -0.80433E-03   -0.56829E-03 21328   0.645E-01    0.203E-01
DAV:  19    -0.213854795157E+03   -0.67694E-03   -0.29402E-03 20472   0.440E-01    0.169E-01
DAV:  20    -0.213855474306E+03   -0.67915E-03   -0.21614E-03 21016   0.471E-01    0.150E-01
DAV:  21    -0.213856149265E+03   -0.67496E-03   -0.16876E-03 19512   0.303E-01    0.143E-01
DAV:  22    -0.213856520163E+03   -0.37090E-03   -0.65406E-04 16464   0.201E-01    0.138E-01
DAV:  23    -0.213857914908E+03   -0.13947E-02   -0.71698E-03 18904   0.625E-01    0.136E-01
DAV:  24    -0.213859133682E+03   -0.12188E-02   -0.72912E-03 20016   0.580E-01    0.130E-01
DAV:  25    -0.213860144419E+03   -0.10107E-02   -0.47478E-03 20656   0.538E-01    0.116E-01
DAV:  26    -0.213861190176E+03   -0.10458E-02   -0.14027E-02 19024   0.885E-01    0.122E-01
DAV:  27    -0.213861939782E+03   -0.74961E-03   -0.17165E-03 19456   0.248E-01    0.922E-02
DAV:  28    -0.213862428504E+03   -0.48872E-03   -0.76214E-03 18936   0.695E-01    0.116E-01
DAV:  29    -0.213862431872E+03   -0.33683E-05   -0.25536E-03 18944   0.469E-01    0.643E-02
DAV:  30    -0.213863158222E+03   -0.72635E-03   -0.85610E-03 18160   0.729E-01    0.717E-02
DAV:  31    -0.213863686879E+03   -0.52866E-03   -0.33325E-03 21016   0.362E-01    0.703E-02
DAV:  32    -0.213863837797E+03   -0.15092E-03   -0.23489E-04 18640   0.102E-01    0.569E-02
DAV:  33    -0.213863996836E+03   -0.15904E-03   -0.41151E-04 12200   0.170E-01    0.534E-02
DAV:  34    -0.213864271832E+03   -0.27500E-03   -0.36898E-03 18632   0.435E-01    0.678E-02
DAV:  35    -0.213864397855E+03   -0.12602E-03   -0.40841E-04 18832   0.161E-01    0.550E-02
DAV:  36    -0.213864411782E+03   -0.13927E-04   -0.34174E-05 10408   0.458E-02    0.548E-02
DAV:  37    -0.213864412747E+03   -0.96541E-06   -0.91967E-06  9952   0.371E-02
   1 F= -.21386441E+03 E0= -.21386441E+03  d E =-.278312E-80  mag=     4.0000
```

This is critic2's table, with the atoms in order of atomic number. Volumes are in bohr³, each of 0.14818 Å³. The last column has the valence electrons in each basin, and the columns cp, ncp and mult, which label the sites, aren't used. Nor are Pop and Lap, the sums of the whole density and its Laplacian, which the cusps spoil.

```
* Integrated atomic properties
# Integrable properties 1 to 4
# Id   cp   ncp   Name  Z   mult     Volume            Pop             Lap          electrons
  1    1    1      Cl   17  --   1.86818087E+02  1.73055250E+01  3.42577924E-01  7.56866398E+00
  2    2    2      Cl   17  --   1.91830927E+02  1.75298795E+01  4.60145692E-01  7.62428208E+00
  3    3    2      Cl   17  --   1.91946779E+02  1.75314994E+01  5.22970657E-01  7.62631722E+00
  4    4    3      Cl   17  --   1.92301541E+02  1.74057455E+01  9.06200417E-01  7.63537324E+00
  5    5    4      Cl   17  --   1.87454613E+02  1.76724584E+01  3.77024109E-02  7.56504737E+00
  6    6    5      Cl   17  --   1.89361174E+02  1.74834982E+01 -5.42157512E-01  7.58382036E+00
  7    7    5      Cl   17  --   1.89427577E+02  1.74842697E+01 -5.24773217E-01  7.58471408E+00
  8    8    3      Cl   17  --   1.92295231E+02  1.74063915E+01  7.94251628E-01  7.63593498E+00
  9    9    6      Cl   17  --   1.87678930E+02  1.73284930E+01  1.68171215E-01  7.56660979E+00
  10   10   6      Cl   17  --   1.87686249E+02  1.73284029E+01  1.70572201E-01  7.56647685E+00
  11   11   7      Cl   17  --   1.79402520E+02  1.80429562E+01  1.67463054E+00  7.68487933E+00
  12   12   8      Cl   17  --   1.82293124E+02  1.75281742E+01 -7.30319981E-02  7.68642079E+00
  13   13   1      Cl   17  --   1.86889953E+02  1.73071121E+01  3.86043166E-01  7.57079681E+00
  14   14   4      Cl   17  --   1.87433192E+02  1.76721603E+01  4.08590339E-02  7.56473669E+00
  15   15   7      Cl   17  --   1.79384796E+02  1.80428268E+01  1.79158182E+00  7.68462065E+00
  16   16   8      Cl   17  --   1.82305844E+02  1.75286333E+01 -6.29569423E-02  7.68698679E+00
  17   17   9      V    23  --   6.23947754E+01  2.06310417E+01 -9.62292452E-01  1.12161764E+01
  18   18   9      V    23  --   6.24592120E+01  2.06319786E+01 -8.35015956E-01  1.12180332E+01
  19   19   10     Mn   25  --   7.34823404E+01  2.34460829E+01 -1.56399378E+00  1.35603404E+01
  20   20   10     Mn   25  --   7.34785508E+01  2.34459741E+01 -1.56235400E+00  1.35602394E+01
  21   21   11     Fe   26  --   6.11650492E+01  2.44351849E+01 -5.81736452E-01  1.43049365E+01
  22   22   11     Fe   26  --   6.11639216E+01  2.44348364E+01 -5.87394391E-01  1.43045936E+01
------------------------------------------------------------------------------------------------
  Sum                            3.38865439E+03  4.17623125E+02  5.09003950E-12  2.00000001E+02
```

critic2 took 12.1 s, reading the grids included, with 16 threads (AMD EPYC).

The basins hold 200.000 of the cell's 200 valence electrons, and fill 502.15 of its 502.15 Å³. An atom's charge is the valence count that the calculation gives it, less the electrons N in its basin. Its radius is that of a sphere of the basin's volume.

The moments are sums of VASP's spin density in soft-edged spheres round the atoms, as large as can be without overlapping (radii Cl 1.06 Å, V 1.06 Å, Mn 1.10 Å, Fe 1.07 Å). They miss the spin between the spheres, so they can lie below VASP's projected moments.

| Site | Atoms | Fractional position | Valence | N | Charge (e) | Volume (Å³) | Radius (Å) | Moment in a sphere (μB) |
| --- | --- | --- | --- | --- | --- | --- | --- | --- |
| Mn | 2 | 0.822 0.069 0.070 | 15 | 13.560 | +1.440 | 10.89 | 1.37 | +4.43, +4.43 |
| V | 2 | 0.560 0.809 0.806 | 13 | 11.217 | +1.783 | 9.25 | 1.30 | +1.75, +1.75 |
| Fe | 2 | 0.695 0.448 0.439 | 16 | 14.305 | +1.695 | 9.06 | 1.29 | -4.09, -4.09 |
| Cl1 | 2 | 0.333 0.111 0.344 | 7 | 7.570 | -0.570 | 27.69 | 1.88 | -0.11, -0.10 |
| Cl2 | 2 | 0.215 0.393 0.156 | 7 | 7.625 | -0.625 | 28.44 | 1.89 | +0.01, +0.01 |
| Cl3 | 2 | 0.334 0.013 0.782 | 7 | 7.636 | -0.636 | 28.50 | 1.89 | +0.02, +0.02 |
| Cl4 | 2 | 0.928 0.240 0.476 | 7 | 7.565 | -0.565 | 27.78 | 1.88 | -0.20, -0.20 |
| Cl5 | 2 | 0.201 0.475 0.714 | 7 | 7.584 | -0.584 | 28.07 | 1.89 | -0.10, -0.10 |
| Cl6 | 2 | 0.536 0.346 0.582 | 7 | 7.567 | -0.567 | 27.81 | 1.88 | -0.20, -0.20 |
| Cl7 | 2 | 0.437 0.725 0.962 | 7 | 7.685 | -0.685 | 26.58 | 1.85 | +0.04, +0.04 |
| Cl8 | 2 | 0.931 0.145 0.901 | 7 | 7.687 | -0.687 | 27.01 | 1.86 | +0.05, +0.05 |

For an error bar the charges were found again in r²SCAN+U with lighter settings: 500 eV, a 2×2×1 mesh, a grid of 90×96×192 points and no rVV10.

```
* Integrated atomic properties
# Integrable properties 1 to 4
# Id   cp   ncp   Name  Z   mult     Volume            Pop             Lap          electrons
  1    1    1      Cl   17  --   1.86789235E+02  1.80733381E+01 -1.45316665E+00  7.56831399E+00
  2    2    2      Cl   17  --   1.91845282E+02  1.74993751E+01 -2.96847971E+00  7.62493025E+00
  3    3    2      Cl   17  --   1.91845282E+02  1.74993751E+01 -2.96847971E+00  7.62493025E+00
  4    4    3      Cl   17  --   1.92302134E+02  1.82161652E+01  5.34152014E-01  7.63757259E+00
  5    5    4      Cl   17  --   1.87572898E+02  1.71864211E+01 -4.44049759E-01  7.56661707E+00
  6    6    5      Cl   17  --   1.89424363E+02  1.75584891E+01 -1.54184687E+00  7.58505170E+00
  7    7    5      Cl   17  --   1.89424363E+02  1.75584891E+01 -1.54184687E+00  7.58505170E+00
  8    8    3      Cl   17  --   1.92302134E+02  1.82161652E+01  5.34152014E-01  7.63757259E+00
  9    9    6      Cl   17  --   1.87725450E+02  1.75857296E+01 -5.32256362E-02  7.56782801E+00
  10   10   6      Cl   17  --   1.87725450E+02  1.75857296E+01 -5.32256362E-02  7.56782801E+00
  11   11   7      Cl   17  --   1.79427998E+02  1.72311253E+01 -7.07415445E-01  7.68604086E+00
  12   12   8      Cl   17  --   1.82437872E+02  1.89744943E+01  4.16346159E+00  7.68987301E+00
  13   13   1      Cl   17  --   1.86789235E+02  1.80733381E+01 -1.45316665E+00  7.56831399E+00
  14   14   4      Cl   17  --   1.87572898E+02  1.71864211E+01 -4.44049759E-01  7.56661707E+00
  15   15   7      Cl   17  --   1.79427998E+02  1.72311253E+01 -7.07415445E-01  7.68604086E+00
  16   16   8      Cl   17  --   1.82437872E+02  1.89744943E+01  4.16346159E+00  7.68987301E+00
  17   17   9      V    23  --   6.24257872E+01  2.04709037E+01  2.37676137E+00  1.12169180E+01
  18   18   9      V    23  --   6.24257872E+01  2.04709037E+01  2.37676137E+00  1.12169180E+01
  19   19   10     Mn   25  --   7.33511842E+01  2.24101448E+01 -1.50754622E+00  1.35557690E+01
  20   20   10     Mn   25  --   7.33511842E+01  2.24101448E+01 -1.50754622E+00  1.35557690E+01
  21   21   11     Fe   26  --   6.10249891E+01  2.35438276E+01  1.60135532E+00  1.43010856E+01
  22   22   11     Fe   26  --   6.10249891E+01  2.35438276E+01  1.60135532E+00  1.43010856E+01
------------------------------------------------------------------------------------------------
  Sum                            3.38865439E+03  4.17500028E+02 -6.13331608E-12  2.00000000E+02
```

critic2 took 4.4 s, reading the grids included, with 16 threads (AMD EPYC).

Then they were found with those settings in the hybrid HSE06, with no U.

```
       N       E                     dE             d eps       ncg     rms          rms(c)
DAV:   1    -0.149673224867E+03   -0.14967E+03   -0.26233E+00  3296   0.203E+01    0.215E+00
DAV:   2    -0.149699701273E+03   -0.26476E-01   -0.33103E-01  3864   0.683E+00    0.252E+00
DAV:   3    -0.149701884730E+03   -0.21835E-02   -0.52151E-02  3820   0.311E+00    0.225E+00
DAV:   4    -0.149703062180E+03   -0.11775E-02   -0.10554E-02  3232   0.134E+00    0.177E+00
DAV:   5    -0.149702109266E+03    0.95291E-03   -0.12419E-03  1788   0.802E-01    0.133E+00
DAV:   6    -0.149701866312E+03    0.24295E-03   -0.28220E-03  2128   0.446E-01    0.100E+00
DAV:   7    -0.149701813000E+03    0.53313E-04   -0.58869E-04  1488   0.460E-01    0.756E-01
DAV:   8    -0.149701804831E+03    0.81684E-05   -0.74371E-04  1464   0.330E-01    0.572E-01
DAV:   9    -0.149701815105E+03   -0.10273E-04   -0.38733E-04  1276   0.376E-01    0.433E-01
DAV:  10    -0.149701841298E+03   -0.26193E-04   -0.38007E-04  1212   0.301E-01    0.329E-01
DAV:  11    -0.149701874405E+03   -0.33108E-04   -0.33105E-04  1184   0.350E-01    0.251E-01
DAV:  12    -0.149701909975E+03   -0.35569E-04   -0.31309E-04  1184   0.277E-01    0.192E-01
DAV:  13    -0.149701945455E+03   -0.35480E-04   -0.27716E-04  1184   0.321E-01    0.148E-01
DAV:  14    -0.149701978631E+03   -0.33176E-04   -0.25469E-04  1184   0.250E-01
   1 F= -.14970198E+03 E0= -.14970198E+03  d E =-.840336E-47  mag=     4.0000
```

```
* Integrated atomic properties
# Integrable properties 1 to 4
# Id   cp   ncp   Name  Z   mult     Volume            Pop             Lap          electrons
  1    1    1      Cl   17  --   1.86724053E+02  1.80757350E+01 -1.44318885E+00  7.57046723E+00
  2    2    2      Cl   17  --   1.91841658E+02  1.75030688E+01 -2.82915001E+00  7.62830372E+00
  3    3    2      Cl   17  --   1.91841755E+02  1.75030678E+01 -2.82926008E+00  7.62830558E+00
  4    4    3      Cl   17  --   1.92210034E+02  1.82185712E+01  5.78625794E-01  7.63980713E+00
  5    5    4      Cl   17  --   1.87338397E+02  1.71827863E+01 -4.44095458E-01  7.56299687E+00
  6    6    5      Cl   17  --   1.89137651E+02  1.75534331E+01 -1.54414198E+00  7.58029094E+00
  7    7    5      Cl   17  --   1.89137749E+02  1.75534362E+01 -1.54414678E+00  7.58029525E+00
  8    8    3      Cl   17  --   1.92210058E+02  1.82185703E+01  5.78580960E-01  7.63980528E+00
  9    9    6      Cl   17  --   1.87481314E+02  1.75824480E+01 -1.55050735E-02  7.56454271E+00
  10   10   6      Cl   17  --   1.87481355E+02  1.75824501E+01 -1.55573815E-02  7.56454451E+00
  11   11   7      Cl   17  --   1.79249721E+02  1.72303911E+01 -6.17354156E-01  7.68516652E+00
  12   12   8      Cl   17  --   1.82165883E+02  1.89698615E+01  4.00645452E+00  7.68541729E+00
  13   13   1      Cl   17  --   1.86724128E+02  1.80757363E+01 -1.44319511E+00  7.57046826E+00
  14   14   4      Cl   17  --   1.87338499E+02  1.71827859E+01 -4.44010023E-01  7.56299700E+00
  15   15   7      Cl   17  --   1.79249753E+02  1.72303888E+01 -6.17282720E-01  7.68516606E+00
  16   16   8      Cl   17  --   1.82165930E+02  1.89698619E+01  4.00640251E+00  7.68541721E+00
  17   17   9      V    23  --   6.27876381E+01  2.04651412E+01  2.13405799E+00  1.12117708E+01
  18   18   9      V    23  --   6.27876702E+01  2.04651430E+01  2.13403892E+00  1.12117714E+01
  19   19   10     Mn   25  --   7.37926754E+01  2.24181535E+01 -1.43955139E+00  1.35635970E+01
  20   20   10     Mn   25  --   7.37926944E+01  2.24181540E+01 -1.43954809E+00  1.35635967E+01
  21   21   11     Fe   26  --   6.15977629E+01  2.35503613E+01  1.61393223E+00  1.43076336E+01
  22   22   11     Fe   26  --   6.15980057E+01  2.35503811E+01  1.61389418E+00  1.43076392E+01
------------------------------------------------------------------------------------------------
  Sum                            3.38865439E+03  4.17499926E+02  6.28386232E-13  2.00000000E+02
```

The error bar is the root of the sum of the squares of the two changes in each element's mean. It covers the settings and the choice between these two functionals, and not the choice of how to divide space.

| Element | First run (e) | Lighter settings (e) | HSE06 (e) | ± |
| --- | --- | --- | --- | --- |
| Mn | +1.440 | +1.444 | +1.436 | 0.009 |
| V | +1.783 | +1.783 | +1.788 | 0.005 |
| Fe | +1.695 | +1.699 | +1.692 | 0.007 |
| Cl | -0.615 | -0.616 | -0.615 | 0.002 |

Hirshfeld's rule divides space otherwise. It shares the density at each point among the atoms in proportion to their free, neutral densities, and usually gives smaller charges. Here it was applied to the smooth valence density of the first run.

```
* Integrated atomic properties
# Integrable properties 1 to 4
# Id   cp   ncp   Name  Z   mult     Volume            Pop             Lap          electrons
  1    1    1      Cl   17  --   1.61528635E+02  1.68243670E+01 -8.10017728E-01  7.09478754E+00
  2    2    2      Cl   17  --   1.61455889E+02  1.70158904E+01 -8.83084271E-01  7.11754225E+00
  3    3    2      Cl   17  --   1.61455889E+02  1.70173169E+01 -8.83649483E-01  7.11938565E+00
  4    4    3      Cl   17  --   1.61375572E+02  1.68895344E+01 -8.86424896E-01  7.12637295E+00
  5    5    4      Cl   17  --   1.63282206E+02  1.72198017E+01 -7.20186495E-01  7.11970717E+00
  6    6    5      Cl   17  --   1.62698105E+02  1.70039167E+01 -8.02715999E-01  7.11160282E+00
  7    7    5      Cl   17  --   1.62698105E+02  1.70053865E+01 -8.00889381E-01  7.11330956E+00
  8    8    3      Cl   17  --   1.61375572E+02  1.68900969E+01 -8.86617782E-01  7.12689259E+00
  9    9    6      Cl   17  --   1.62791945E+02  1.68735145E+01 -7.24903235E-01  7.11890872E+00
  10   10   6      Cl   17  --   1.62791945E+02  1.68734517E+01 -7.24927796E-01  7.11881005E+00
  11   11   7      Cl   17  --   1.45829231E+02  1.74309685E+01 -1.11052673E+00  7.08070562E+00
  12   12   8      Cl   17  --   1.48316918E+02  1.69191158E+01 -1.09729282E+00  7.08501849E+00
  13   13   1      Cl   17  --   1.61528635E+02  1.68268045E+01 -8.07767388E-01  7.09784467E+00
  14   14   4      Cl   17  --   1.63282206E+02  1.72195903E+01 -7.19941494E-01  7.11948585E+00
  15   15   7      Cl   17  --   1.45829231E+02  1.74302345E+01 -1.11224765E+00  7.07976665E+00
  16   16   8      Cl   17  --   1.48316918E+02  1.69202047E+01 -1.09534342E+00  7.08634970E+00
  17   17   9      V    23  --   1.48115530E+02  2.21997974E+01  2.79987262E+00  1.27633984E+01
  18   18   9      V    23  --   1.48115530E+02  2.22005012E+01  2.80023355E+00  1.27650124E+01
  19   19   10     Mn   25  --   1.47581354E+02  2.46634364E+01  2.14190563E+00  1.47617790E+01
  20   20   10     Mn   25  --   1.47581354E+02  2.46634994E+01  2.14176623E+00  1.47618718E+01
  21   21   11     Fe   26  --   1.31351807E+02  2.57680481E+01  2.09125913E+00  1.56159091E+01
  22   22   11     Fe   26  --   1.31351807E+02  2.57676473E+01  2.09149941E+00  1.56155397E+01
------------------------------------------------------------------------------------------------
  Sum                            3.38865439E+03  4.17623125E+02 -3.57349705E-11  2.00000001E+02
```

critic2 took 18.4 s, reading the grids included, with 16 threads (AMD EPYC).

| Element | Valence | Mean N | Hirshfeld charge (e) | Bader charge (e) |
| --- | --- | --- | --- | --- |
| Mn | 15 | 14.762 | +0.238 | +1.440 |
| V | 13 | 12.764 | +0.236 | +1.783 |
| Fe | 16 | 15.616 | +0.384 | +1.695 |
| Cl | 7 | 7.107 | -0.107 | -0.615 |

The nominal charges are oxidation states that were assumed with the composition, and not calculated, so they need not be this structure's. Against them the mean Bader charges are Mn +1.44 for +2 (72%), V +1.78 for +4 (45%), Fe +1.70 for +2 (85%) and Cl -0.61 for -1 (61%).

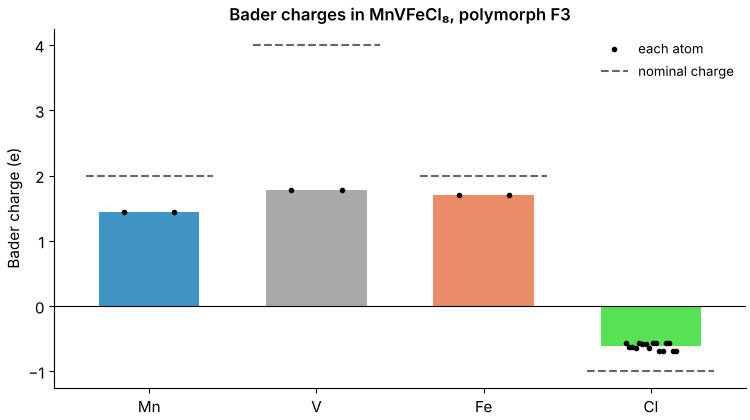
Ordering F3-1 (P-1). The Bader charge of each atom (dots) and each element's mean (bars), with the assumed nominal charges (dashed).

Neighbours are pairs with no third atom in the sphere that they span, and within 1.2 times either atom's nearest distance, with each distance scaled by the two covalent radii. A contact with under a fifth of the density of the densest one between the same elements is left out, as is one whose line dips twice. Along each pair's straight line the density of all electrons was interpolated, and its least value found. That lies close to the bond critical point of an unbent bond. It is low where closed shells touch, and higher where electrons are shared. Its place divides the distance into two radii.

| Pair | Distance (Å) | In the cell | Least density (e/Å³) | First radius (Å) | Second radius (Å) |
| --- | --- | --- | --- | --- | --- |
| Fe–Cl5 | 2.354 | 2 | 0.460 | 1.06 | 1.29 |
| Fe–Cl4 | 2.356 | 2 | 0.459 | 1.06 | 1.30 |
| Fe–Cl6 | 2.377 | 2 | 0.438 | 1.07 | 1.31 |
| Fe–Cl6 | 2.394 | 2 | 0.423 | 1.08 | 1.32 |
| Fe–Cl4 | 2.413 | 2 | 0.405 | 1.09 | 1.33 |
| Fe–Cl1 | 2.440 | 2 | 0.383 | 1.10 | 1.34 |
| V–Cl1 | 2.329 | 2 | 0.472 | 1.05 | 1.28 |
| V–Cl2 | 2.339 | 2 | 0.463 | 1.05 | 1.29 |
| V–Cl3 | 2.352 | 2 | 0.453 | 1.06 | 1.29 |
| V–Cl5 | 2.409 | 2 | 0.377 | 1.06 | 1.35 |
| V–Cl7 | 2.453 | 2 | 0.351 | 1.08 | 1.37 |
| V–Cl8 | 2.458 | 2 | 0.332 | 1.08 | 1.38 |
| Mn–Cl3 | 2.430 | 2 | 0.370 | 1.09 | 1.34 |
| Mn–Cl2 | 2.444 | 2 | 0.361 | 1.10 | 1.34 |
| Mn–Cl8 | 2.510 | 2 | 0.313 | 1.13 | 1.38 |
| Mn–Cl7 | 2.531 | 2 | 0.297 | 1.14 | 1.39 |
| Mn–Cl7 | 2.582 | 2 | 0.268 | 1.16 | 1.42 |
| Mn–Cl8 | 2.592 | 2 | 0.264 | 1.17 | 1.43 |

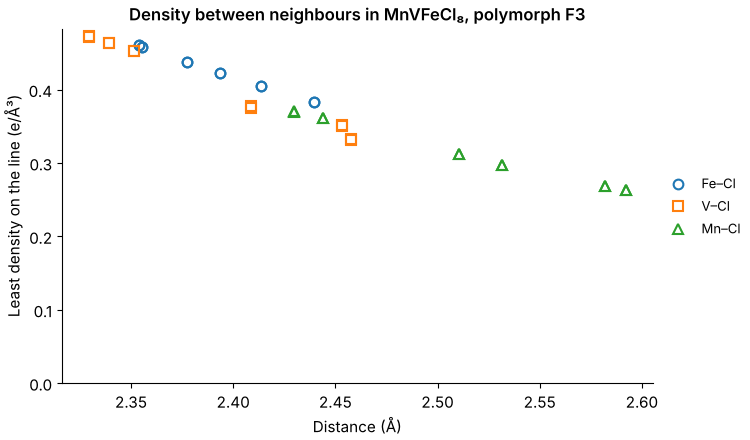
Ordering F3-1 (P-1). The least electron density on the straight line between each pair of neighbours, against their distance.

This is the density in e/Å³ along the densest contact of each pair of elements, against the share of the way from the first atom to the second.

| Share | Fe–Cl, 2.35 Å | V–Cl, 2.33 Å | Mn–Cl, 2.43 Å |
| --- | --- | --- | --- |
| 0.15 | 20.6 | 11.9 | 17.1 |
| 0.20 | 9.8 | 7.4 | 8.41 |
| 0.25 | 4.06 | 3.69 | 3.56 |
| 0.30 | 1.72 | 1.72 | 1.52 |
| 0.35 | 0.843 | 0.86 | 0.722 |
| 0.40 | 0.534 | 0.54 | 0.438 |
| 0.45 | 0.46 | 0.472 | 0.37 |
| 0.50 | 0.505 | 0.53 | 0.411 |
| 0.55 | 0.632 | 0.671 | 0.53 |
| 0.60 | 0.842 | 0.894 | 0.733 |
| 0.65 | 1.14 | 1.21 | 1.03 |
| 0.70 | 1.53 | 1.6 | 1.43 |
| 0.75 | 1.93 | 1.99 | 1.86 |
| 0.80 | 2.52 | 2.61 | 2.38 |
| 0.85 | 7.02 | 7.39 | 6.04 |

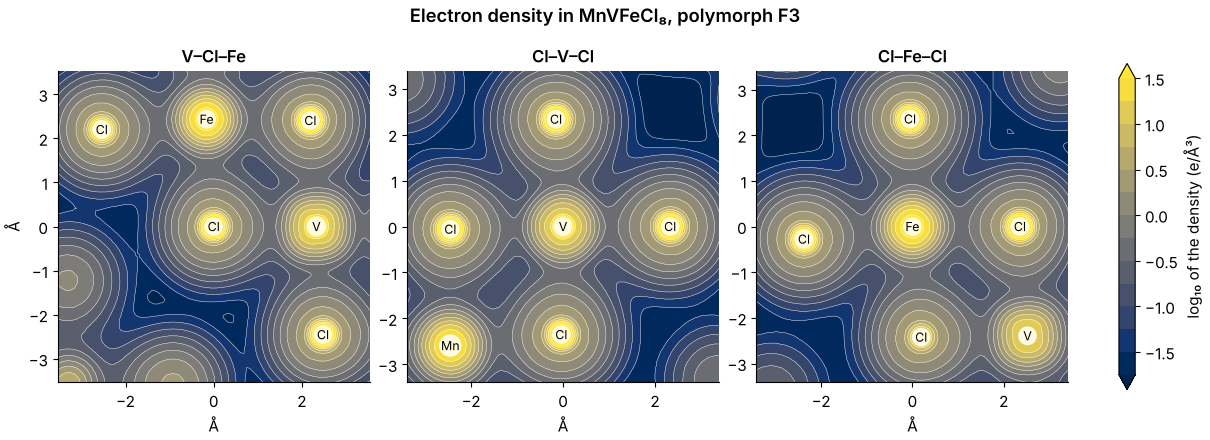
Ordering F3-1 (P-1). The density of all electrons in planes through V–Cl–Fe, Cl–V–Cl and Cl–Fe–Cl, with contours a quarter of a decade apart. Atoms within 0.35 Å of a plane are labelled.

The electron localisation function, ELF, is near 1 where electrons pair, 0.5 in a uniform gas, and near 0 between closed shells. It was found from the smooth valence orbitals, as the mean of the two spins', on a grid of 40×42×84 points, so it is only qualitative near a nucleus, and means nothing inside the cores. These are its values along the same lines.

| Share | Fe–Cl | V–Cl | Mn–Cl |
| --- | --- | --- | --- |
| 0.25 | 0.57 | 0.69 | 0.64 |
| 0.30 | 0.37 | 0.50 | 0.40 |
| 0.35 | 0.21 | 0.24 | 0.17 |
| 0.40 | 0.18 | 0.12 | 0.11 |
| 0.45 | 0.31 | 0.22 | 0.23 |
| 0.50 | 0.52 | 0.50 | 0.46 |
| 0.55 | 0.71 | 0.76 | 0.68 |
| 0.60 | 0.83 | 0.85 | 0.81 |
| 0.65 | 0.87 | 0.87 | 0.86 |
| 0.70 | 0.86 | 0.87 | 0.87 |
| 0.75 | 0.82 | 0.82 | 0.84 |

| Pair | Mean ELF where the density is least |
| --- | --- |
| Fe–Cl | 0.31 |
| V–Cl | 0.18 |
| Mn–Cl | 0.21 |

Its maxima above 0.6 that lie over 0.45 Å from every nucleus mark bonding pairs, lone pairs, or the closed outer shell of an anion or a cation. One this close to a heavy atom can lie inside its core. In a void with almost no density the function is unreliable. Those over 0.5 Å beyond the nearest atom's covalent radius aren't listed. This is the highest beside each site.

| Nearest site | ELF | Fractional position | Distance (Å) | Next nearest | Its distance (Å) |
| --- | --- | --- | --- | --- | --- |
| Cl5 | 0.91 | 0.075 0.476 0.714 | 0.78 | Fe | 2.75 |
| Cl8 | 0.91 | 0.025 0.738 0.119 | 0.79 | V | 2.95 |
| Cl7 | 0.91 | 0.625 0.405 0.036 | 0.79 | V | 2.83 |
| Cl3 | 0.91 | 0.225 0.976 0.738 | 0.74 | Mn | 2.76 |
| Cl4 | 0.91 | 0.050 0.810 0.571 | 0.80 | Fe | 2.73 |
| Cl1 | 0.91 | 0.800 0.905 0.655 | 0.78 | V | 2.76 |
| Cl2 | 0.91 | 0.775 0.524 0.798 | 0.82 | V | 2.80 |
| Cl6 | 0.91 | 0.350 0.595 0.369 | 0.81 | Fe | 2.73 |
| V | 0.83 | 0.500 0.738 0.821 | 0.54 | Cl7 | 2.08 |
| Mn | 0.72 | 0.750 0.000 0.060 | 0.47 | Cl7 | 2.14 |

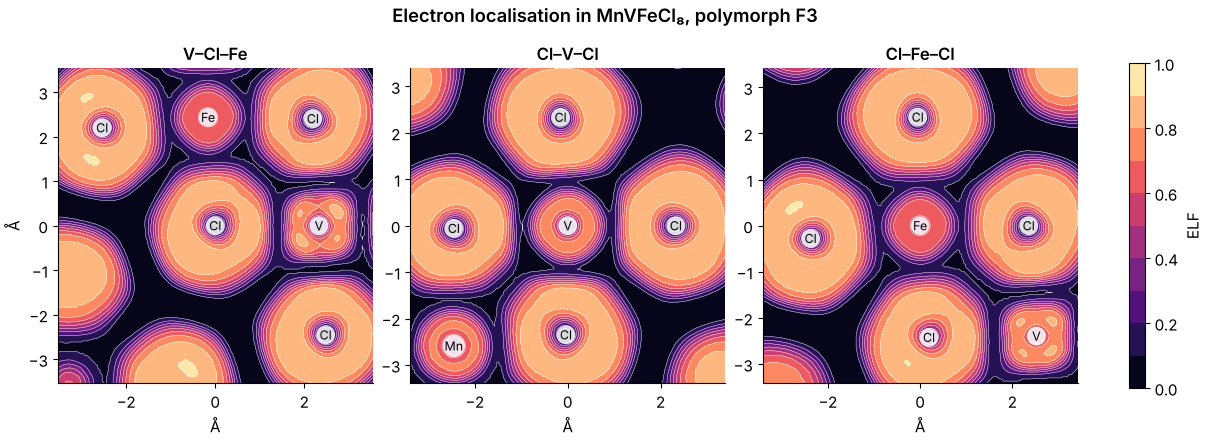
Ordering F3-1 (P-1). The electron localisation function of the valence electrons in planes through V–Cl–Fe, Cl–V–Cl and Cl–Fe–Cl. Atoms within 0.35 Å of a plane are labelled, and values inside their cores mean nothing. Any specks or ragged edges where the density is low are numerical noise.

VASP averages an electron's electrostatic energy in the smooth density over a small sphere round each nucleus. Between atoms of one element, a lower energy tends to bind the core electrons more tightly. It isn't a core level, which also feels exchange and correlation, and the true shape of the atom's own shells inside its sphere. So calculated core levels can split by more or less. These are VASP's values in eV, with the atoms in order of atomic number.

```
 average (electrostatic) potential at core
       1-150.8189       2-150.5060       3-150.4993       4-150.4036       5-150.7172
       6-150.6425       7-150.6094       8-150.3889       9-150.7063      10-150.7056
      11-150.9763      12-150.9034      13-150.7872      14-150.7168      15-150.9898
      16-150.8718      17-104.0978      18-104.0722      19 -95.8552      20 -95.8611
      21 -96.3901      22 -96.3935
```

| Site | Energy at the core (eV) | Below the element's mean (eV) | Madelung potential of the Bader charges (V) | Of the nominal charges (V) |
| --- | --- | --- | --- | --- |
| Mn | -95.858 | 0.00 | -10.17 | -8.88 |
| V | -104.085 | 0.00 | -13.45 | -26.09 |
| Fe | -96.392 | 0.00 | -13.21 | -23.19 |
| Cl1 | -150.803 | +0.10 | +5.98 | +8.01 |
| Cl2 | -150.503 | -0.20 | +6.58 | +14.92 |
| Cl3 | -150.396 | -0.31 | +6.44 | +12.94 |
| Cl4 | -150.717 | +0.01 | +5.74 | +1.92 |
| Cl5 | -150.626 | -0.08 | +6.13 | +9.62 |
| Cl6 | -150.706 | 0.00 | +5.77 | +2.69 |
| Cl7 | -150.983 | +0.28 | +8.29 | +18.46 |
| Cl8 | -150.888 | +0.18 | +8.19 | +17.61 |

The Madelung potentials are Ewald sums over point charges at the other nuclei. A higher one binds electrons more tightly, but it leaves out the atom's own charge and the shapes of its neighbours, so it need not follow small shifts. Their energy, E = ½ Σ qV, is -4.27 eV per atom with the Bader charges and -11.58 with the nominal ones.

### Means over the orderings

The weights are scaled to add to one: 0.643 and 0.357. The spread is the weighted standard deviation.

| Element | Bader charge (e) | Spread between orderings (e) | Volume (Å³) |
| --- | --- | --- | --- |
| Mn | +1.440 | 0.000 | 10.91 |
| V | +1.782 | 0.000 | 9.25 |
| Fe | +1.698 | 0.002 | 9.04 |
| Cl | -0.615 | 0.000 | 27.72 |

| Pair | Distance (Å) | Least density (e/Å³) | Orderings that have it |
| --- | --- | --- | --- |
| Fe–Cl | 2.390 | 0.428 | F3-11 (P1) and F3-1 (P-1) |
| V–Cl | 2.389 | 0.408 | F3-11 (P1) and F3-1 (P-1) |
| Mn–Cl | 2.517 | 0.311 | F3-11 (P1) and F3-1 (P-1) |

## Elastic constants of MnVFeCl8, polymorph F3

The elastic tensor says how hard the crystal is to deform in each way, and so whether it is mechanically stable, how stiff a polycrystal or a film of it would be, and how fast sound travels in it. It is found here by straining the cell a little, relaxing the atoms and reading the stress.

This polymorph has several orderings, and the values are for one of them: ordering 2, F3-1, 22 atoms in P-1, standing for 36% of the weight at 300 K.

### Ordering 1 of polymorph F3, which stands for 64% of the weight at 300 K

The calculations are in VASP, with the projector augmented-wave method, plane waves up to 600 eV and r²SCAN+rVV10 with a Hubbard U of 2.5 eV on Fe's d shell (fitted to HSE06's moment), 1.7 eV on Mn's d shell (fitted to HSE06's moment) and 1.5 eV on V's d shell (fitted to half of HSE06's gap). The cell has 44 atoms, and its k-mesh is 3×2×2, centred on Γ. There is no spin–orbit coupling. Every distorted cell keeps that mesh and the same Fourier grids, of which the finer is 144×240×288, so that the errors of the grids cancel between cells. VASP calculates one fixed geometry at a time, which is called a point, and a quasi-Newton optimiser outside it moves the atoms between points, with a first guess at the curvatures that it corrects as it goes. The U comes from a separate calculation on this compound, and is held fixed as the cell is strained. No error bar here covers its uncertainty. The spins are parallel, since no other order had been established for this structure in a cell of this size. The cell's moment is 48.00 μB, and the moments within the atoms' spheres are 1.75, 1.75, 1.75, 1.75 μB on V, 4.45, 4.45, 4.45, 4.45 μB on Mn and 4.11, 4.11, 4.11, 4.11 μB on Fe.

The U and these settings move the minimum a little, so the cell was relaxed again, from where an earlier relaxation had ended, and then the atoms alone. The points' volumes were 1003.81, 1023.99, 1013.69, 1013.69, 1013.69, 1013.69, 1034.07, 1034.07, 1014.21, 1014.21, 1034.60, 1014.45, 1014.45, 1034.84, 1034.84, 1015.28, 1011.57, 1011.57, 1031.90, 1022.47, 1024.00, 1024.49, 1023.42, 1021.33, 1021.33, 1041.86, 1014.25, 1013.31, 1014.77, 1015.62, 1014.44, 1014.44, 1014.44, 1014.44, 1014.44, 1014.44, 1014.44, 1014.44, 1014.44, 1014.44 and 1014.44 Å³. The second is a deliberate change, which tests the stress against the energy. A soft crystal's stress depends strongly on where its atoms sit, so the limit on forces is 3 meV/Å, or 6 after eight points. A relaxation that never meets its limits ends by calculating its best geometry again. VASP's input for the last of these points was:

```
ENCUT = 600
PREC = Normal
LASPH = True
GGA_COMPAT = False
LMAXMIX = 6
LREAL = False
ISIF = 2
ALGO = Normal
EDIFF = 2.2e-06
NELM = 100
NELMIN = 14
NBANDS = 260
ISMEAR = 0
SIGMA = 0.03
NGXF = 144
NGYF = 240
NGZF = 288
NGX = 48
NGY = 72
NGZ = 90
AMIX = 0.2
AMIX_MAG = 0.6
BMIX_MAG = 0.3
AMIN = 0.03
ISPIN = 2
MAGMOM = 0.0 0.0 0.0 0.0 0.0 0.0 0.0 0.0 0.0 0.0 0.0 0.0 0.0 0.0 0.0 0.0 0.0 0.0 0.0 0.0 0.0 0.0 0.0 0.0 0.0 0.0 0.0 0.0 0.0 0.0 0.0 0.0 1.749 1.733 1.751 1.741 4.377 4.363 4.376 4.359 3.991 3.985 3.988 3.992
LDAU = True
LDAUTYPE = 2
LDAUL = -1 2 2 2
LDAUU = 0.0 1.5 1.7 2.5
LDAUJ = 0 0 0 0
METAGGA = R2SCAN
LUSE_VDW = True
IVDW_NL = 2
BPARAM = 11.95
CPARAM = 0.0093
```

The run was last resumed at point 25, which starts the electrons afresh. There they settled in these cycles, whose columns are the step, the energy in eV, its change, the change of the band energy, the number of evaluations, and the residuals of the orbitals and of the density:

```
DAV:   1     0.936596308818E+04    0.93660E+04   -0.16678E+05  9630   0.206E+03
DAV:   2     0.176698644701E+04   -0.75990E+04   -0.72083E+04 11700   0.890E+02
DAV:   3    -0.108184475856E+03   -0.18752E+04   -0.17325E+04 17040   0.642E+02
DAV:   4    -0.491336566549E+03   -0.38315E+03   -0.35590E+03 16800   0.346E+02
DAV:   5    -0.567104387320E+03   -0.75768E+02   -0.73625E+02 17280   0.165E+02
DAV:   6    -0.585277008453E+03   -0.18173E+02   -0.17800E+02 17280   0.845E+01    0.504E+01
DAV:   7    -0.427963491449E+03    0.15731E+03   -0.20706E+02 15780   0.150E+02    0.285E+01
DAV:   8    -0.424298630673E+03    0.36649E+01   -0.92622E+01 17160   0.122E+02    0.243E+01
DAV:   9    -0.425512812975E+03   -0.12142E+01   -0.27271E+01 17040   0.347E+01    0.207E+01
DAV:  10    -0.426047595214E+03   -0.53478E+00   -0.79664E+00 17145   0.179E+01    0.182E+01
DAV:  11    -0.426650863156E+03   -0.60327E+00   -0.20679E+00 16485   0.104E+01    0.153E+01
DAV:  12    -0.426964788401E+03   -0.31393E+00   -0.48834E+00 15600   0.170E+01    0.595E+00
DAV:  13    -0.427407001552E+03   -0.44221E+00   -0.11344E+00 16965   0.113E+01    0.398E+00
DAV:  14    -0.427495001359E+03   -0.88000E-01   -0.26453E-01 16500   0.513E+00    0.235E+00
DAV:  15    -0.427538088371E+03   -0.43087E-01   -0.14725E-01 16455   0.518E+00    0.116E+00
DAV:  16    -0.427541714095E+03   -0.36257E-02   -0.51704E-02 17220   0.155E+00    0.875E-01
DAV:  17    -0.427546176434E+03   -0.44623E-02   -0.21641E-02 17220   0.114E+00    0.479E-01
DAV:  18    -0.427548673535E+03   -0.24971E-02   -0.83389E-03 17130   0.689E-01    0.376E-01
DAV:  19    -0.427550609823E+03   -0.19363E-02   -0.45486E-03 17265   0.402E-01    0.321E-01
DAV:  20    -0.427553390663E+03   -0.27808E-02   -0.64410E-03 17160   0.423E-01    0.285E-01
DAV:  21    -0.427556119776E+03   -0.27291E-02   -0.64727E-03 17055   0.410E-01    0.272E-01
DAV:  22    -0.427560472607E+03   -0.43528E-02   -0.20040E-02 16890   0.661E-01    0.270E-01
DAV:  23    -0.427562914126E+03   -0.24415E-02   -0.65277E-03 17130   0.338E-01    0.257E-01
DAV:  24    -0.427566059539E+03   -0.31454E-02   -0.10466E-02 16695   0.459E-01    0.242E-01
DAV:  25    -0.427571347060E+03   -0.52875E-02   -0.63358E-02 16485   0.108E+00    0.246E-01
DAV:  26    -0.427572813937E+03   -0.14669E-02   -0.48563E-03 16785   0.296E-01    0.201E-01
DAV:  27    -0.427577223662E+03   -0.44097E-02   -0.53641E-02 16140   0.966E-01    0.209E-01
DAV:  28    -0.427581510332E+03   -0.42867E-02   -0.43585E-02 16920   0.824E-01    0.210E-01
DAV:  29    -0.427584548016E+03   -0.30377E-02   -0.10649E-02 17115   0.436E-01    0.177E-01
DAV:  30    -0.427587250189E+03   -0.27022E-02   -0.18476E-02 16890   0.558E-01    0.161E-01
DAV:  31    -0.427588373037E+03   -0.11228E-02   -0.47448E-02 16245   0.875E-01    0.270E-01
DAV:  32    -0.427588922578E+03   -0.54954E-03   -0.13609E-02 16185   0.703E-01    0.147E-01
DAV:  33    -0.427591356570E+03   -0.24340E-02   -0.19769E-02 16365   0.526E-01    0.149E-01
DAV:  34    -0.427592195315E+03   -0.83875E-03   -0.33069E-03 16560   0.194E-01    0.137E-01
DAV:  35    -0.427593072149E+03   -0.87683E-03   -0.39886E-03 16080   0.231E-01    0.131E-01
DAV:  36    -0.427593985128E+03   -0.91298E-03   -0.13513E-02 16500   0.397E-01    0.167E-01
DAV:  37    -0.427594500094E+03   -0.51497E-03   -0.19675E-03 16560   0.143E-01    0.167E-01
DAV:  38    -0.427594730601E+03   -0.23051E-03   -0.48833E-04 15525   0.780E-02    0.166E-01
DAV:  39    -0.427594981671E+03   -0.25107E-03   -0.40269E-04 14325   0.666E-02    0.159E-01
DAV:  40    -0.427596280670E+03   -0.12990E-02   -0.59749E-02 14745   0.780E-01    0.162E-01
DAV:  41    -0.427597377315E+03   -0.10966E-02   -0.25326E-03 16020   0.189E-01    0.132E-01
DAV:  42    -0.427597784757E+03   -0.40744E-03   -0.15448E-03 16440   0.154E-01    0.119E-01
DAV:  43    -0.427598357605E+03   -0.57285E-03   -0.90432E-03 16365   0.329E-01    0.121E-01
DAV:  44    -0.427598213268E+03    0.14434E-03   -0.18818E-03 16200   0.167E-01    0.106E-01
DAV:  45    -0.427597905573E+03    0.30769E-03   -0.10902E-03 15810   0.137E-01    0.108E-01
DAV:  46    -0.427598213402E+03   -0.30783E-03   -0.92495E-04 14820   0.113E-01    0.113E-01
DAV:  47    -0.427598247664E+03   -0.34263E-04   -0.12030E-04 11250   0.422E-02    0.115E-01
DAV:  48    -0.427598289839E+03   -0.42174E-04   -0.12815E-04 12345   0.387E-02    0.119E-01
DAV:  49    -0.427598384213E+03   -0.94374E-04   -0.23577E-04 12645   0.475E-02    0.120E-01
DAV:  50    -0.427598524852E+03   -0.14064E-03   -0.39557E-04 13500   0.621E-02    0.120E-01
DAV:  51    -0.427598618038E+03   -0.93186E-04   -0.22980E-04 12750   0.491E-02    0.118E-01
DAV:  52    -0.427598635318E+03   -0.17280E-04   -0.22462E-05 12015   0.176E-02    0.118E-01
DAV:  53    -0.427598823294E+03   -0.18798E-03   -0.50233E-04 12270   0.769E-02    0.113E-01
DAV:  54    -0.427598975207E+03   -0.15191E-03   -0.39214E-04 15675   0.702E-02    0.103E-01
DAV:  55    -0.427599079391E+03   -0.10418E-03   -0.18324E-04 11925   0.509E-02    0.957E-02
DAV:  56    -0.427599306432E+03   -0.22704E-03   -0.12237E-03 15300   0.122E-01    0.880E-02
DAV:  57    -0.427599407207E+03   -0.10078E-03   -0.23889E-04 14070   0.548E-02    0.804E-02
DAV:  58    -0.427599353650E+03    0.53557E-04   -0.74380E-05 10950   0.404E-02    0.792E-02
DAV:  59    -0.427599351318E+03    0.23319E-05   -0.46193E-06  9000   0.174E-02    0.823E-02
DAV:  60    -0.427599342691E+03    0.86272E-05   -0.20093E-06  7020   0.118E-02    0.826E-02
DAV:  61    -0.427599344872E+03   -0.21811E-05   -0.92038E-07  6210   0.959E-03
```

For each point the next listing has VASP's last cycle, its energy in eV and its stress, and then the largest force. The stress is in kbar, in the order xx, yy, zz, xy, yz, zx, and is positive in compression. Below, stresses are multiplied by −0.1, to be in GPa and positive in tension, and are put in the order xx, yy, zz, yz, xz, xy.

```
point 1
DAV:  51    -0.427574893706E+03    0.16679E-05   -0.15135E-05  8216   0.490E-02
   1 F= -.42757489E+03 E0= -.42757489E+03  d E =-.578251E-64  mag=    47.9999
  in kB       0.59649     1.62164     1.85286     0.41033    -0.14413     0.35740
  largest force 157.4 meV/Å
point 2
DAV:  28    -0.427576017804E+03   -0.11150E-05   -0.15428E-06  6488   0.152E-02
   1 F= -.42757602E+03 E0= -.42757602E+03  d E =-.234021E-49  mag=    48.0000
  in kB      -2.43131    -1.48589    -1.67491     0.31100    -0.16614     0.28437
  largest force 161.9 meV/Å
point 3
DAV:  47    -0.427588761197E+03   -0.30181E-06   -0.16214E-06  6072   0.120E-02
   1 F= -.42758876E+03 E0= -.42758876E+03  d E =-.230533E-49  mag=    48.0000
  in kB      -5.74373    -5.95361    -6.00265     0.04022     0.02823     0.14988
  largest force 301.9 meV/Å
point 4
DAV:  84    -0.427587333378E+03   -0.97498E-07   -0.14477E-06  5144   0.132E-02
   1 F= -.42758733E+03 E0= -.42758733E+03  d E =-.403705E-57  mag=    48.0001
  in kB      -5.50145    -6.13912    -6.11893     0.09986     0.09401     0.21049
  largest force 301.4 meV/Å
point 5
DAV:  84    -0.427587321106E+03   -0.11003E-05   -0.27955E-06  5704   0.128E-02
   1 F= -.42758732E+03 E0= -.42758732E+03  d E =-.444145E-57  mag=    48.0001
  in kB      -5.49244    -6.13343    -6.11154     0.09887     0.09388     0.20971
  largest force 301.4 meV/Å
point 6
DAV:  84    -0.427587321917E+03   -0.10954E-05   -0.23607E-06  5624   0.130E-02
   1 F= -.42758732E+03 E0= -.42758732E+03  d E =-.443120E-57  mag=    48.0001
  in kB      -5.49469    -6.13616    -6.11479     0.09923     0.09390     0.20993
  largest force 301.4 meV/Å
point 7
DAV:  27    -0.427569711579E+03   -0.20615E-05   -0.44640E-06  7536   0.254E-02
   1 F= -.42756971E+03 E0= -.42756971E+03  d E =-.159819E-51  mag=    48.0000
  in kB      -8.56524    -9.27261    -9.22103     0.07027    -0.02153     0.13091
  largest force 300.6 meV/Å
point 8
DAV:  81    -0.427568062633E+03    0.62275E-07   -0.70198E-07  5416   0.890E-03
   1 F= -.42756806E+03 E0= -.42756806E+03  d E =-.194844E-57  mag=    48.0000
  in kB      -8.94284    -8.80840    -9.11340     0.12363    -0.15621    -0.00951
  largest force 303.3 meV/Å
point 9
DAV:  26    -0.427591149678E+03   -0.18147E-05   -0.12382E-05  8432   0.321E-02
   1 F= -.42759115E+03 E0= -.42759115E+03  d E =-.562288E-55  mag=    48.0000
  in kB      -5.93379    -6.43350    -6.15266    -0.11434    -0.00401     0.03573
  largest force 273.5 meV/Å
point 10
DAV:  86    -0.427589625427E+03    0.16020E-05   -0.23261E-06  5760   0.131E-02
   1 F= -.42758963E+03 E0= -.42758963E+03  d E =-.142539E-62  mag=    48.0000
  in kB      -6.04337    -6.25077    -6.11046    -0.00076    -0.01078     0.00084
  largest force 274.1 meV/Å
point 11
DAV:  44    -0.427567506244E+03   -0.15222E-05   -0.57304E-06  7656   0.248E-02
   1 F= -.42756751E+03 E0= -.42756751E+03  d E =-.924083E-48  mag=    48.0000
  in kB      -8.44192    -9.50166    -9.02634    -0.12541    -0.02989    -0.05344
  largest force 304.9 meV/Å
point 12
DAV:  46    -0.427576651518E+03    0.12388E-05   -0.11169E-06  5440   0.112E-02
   1 F= -.42757665E+03 E0= -.42757665E+03  d E =-.858170E-28  mag=    48.0000
  in kB      -4.96351    -4.78771    -4.91978    -0.04250    -0.01746    -0.19195
  largest force 436.9 meV/Å
point 13
DAV:  70    -0.427568792942E+03   -0.13655E-05   -0.51857E-06  7424   0.169E-02
   1 F= -.42756879E+03 E0= -.42756879E+03  d E =-.512328E-40  mag=    48.0000
  in kB      -4.37557    -4.47825    -4.81820     0.29168    -0.03692    -0.25710
  largest force 436.2 meV/Å
point 14
DAV:  60    -0.427553424698E+03   -0.12616E-05   -0.14809E-06  5704   0.107E-02
   1 F= -.42755342E+03 E0= -.42755342E+03  d E =-.181878E-35  mag=    48.0000
  in kB      -7.44077    -7.74986    -8.21511    -0.05234    -0.04813    -0.24909
  largest force 403.8 meV/Å
point 15
DAV:   5    -0.427554858986E+03   -0.11427E-06   -0.18242E-06  6795   0.162E-02
   1 F= -.42755486E+03 E0= -.42755486E+03  d E =-.265872E-36  mag=    48.0000
  in kB      -7.76586    -7.68728    -7.99083    -0.08613    -0.07628    -0.32920
  largest force 405.0 meV/Å
point 16
DAV:  36    -0.427574738507E+03   -0.12848E-05   -0.66118E-06  8175   0.173E-02
   1 F= -.42757474E+03 E0= -.42757474E+03  d E =-.387550E-16  mag=    48.0000
  in kB      -4.82929    -5.07555    -4.88513    -0.15553    -0.08388    -0.35351
  largest force 447.3 meV/Å
point 17
DAV:  94    -0.427521407322E+03    0.18154E-06   -0.30024E-06  8370   0.122E-02
   1 F= -.42752141E+03 E0= -.42752141E+03  d E =-.191148E-29  mag=    48.0000
  in kB      -4.29996    -6.32081    -5.68715     0.21782     0.04503     0.40824
  largest force 686.7 meV/Å
point 18
DAV:  91    -0.427495082478E+03   -0.62727E-06   -0.50323E-06  5220   0.256E-02
   1 F= -.42749508E+03 E0= -.42749508E+03  d E =-.172915E-31  mag=    48.0004
  in kB      -4.05696    -7.03738    -4.49583     0.99931    -0.84862    -0.09106
  largest force 675.3 meV/Å
point 19
DAV:  54    -0.427492575688E+03    0.13894E-05   -0.14111E-06  7905   0.102E-02
   1 F= -.42749258E+03 E0= -.42749258E+03  d E =-.109606E-24  mag=    48.0000
  in kB      -7.38616    -9.73228    -8.69137     0.63298    -0.48303     0.26997
  largest force 691.1 meV/Å
point 20
DAV:  49    -0.427523801518E+03   -0.55673E-06   -0.18856E-06  7650   0.113E-02
   1 F= -.42752380E+03 E0= -.42752380E+03  d E =-.228472E-16  mag=    48.0000
  in kB      -7.62360    -5.93110    -7.97454    -0.32878     0.31360    -0.61321
  largest force 475.3 meV/Å
point 21
DAV:  32    -0.427594234559E+03   -0.17220E-05   -0.19261E-06  7755   0.120E-02
   1 F= -.42759423E+03 E0= -.42759423E+03  d E =-.477731E-15  mag=    48.0000
  in kB      -7.53054    -7.12536    -7.58976    -0.43101     0.42082     0.32139
  largest force 97.9 meV/Å
point 22
DAV:  12    -0.427594840467E+03   -0.19323E-05   -0.11294E-05 10020   0.324E-02
   1 F= -.42759484E+03 E0= -.42759484E+03  d E =-.164778E-13  mag=    48.0000
  in kB      -6.79033    -6.90601    -6.83916     0.09718    -0.21835    -0.28554
  largest force 135.8 meV/Å
point 23
DAV:  50    -0.427599199553E+03   -0.29875E-06   -0.90822E-07  5640   0.674E-03
   1 F= -.42759920E+03 E0= -.42759920E+03  d E =-.392500E-13  mag=    48.0000
  in kB      -6.69642    -6.89843    -6.77797     0.02470     0.00884     0.01665
  largest force 36.6 meV/Å
point 24
DAV:  30    -0.427600940479E+03    0.55972E-06   -0.41411E-06  7905   0.114E-02
   1 F= -.42760094E+03 E0= -.42760094E+03  d E =-.108313E-13  mag=    48.0000
  in kB      -6.71761    -6.52252    -6.78869    -0.11291     0.15161     0.13261
  largest force 54.2 meV/Å
point 25
DAV:  61    -0.427599344872E+03   -0.21811E-05   -0.92038E-07  6210   0.959E-03
   1 F= -.42759934E+03 E0= -.42759934E+03  d E =-.486809E-28  mag=    47.9999
  in kB      -6.59055    -6.20597    -6.52998     0.10963     0.05815     0.12065
  largest force 56.1 meV/Å
point 26
DAV:  39    -0.427562619672E+03    0.89919E-06   -0.70879E-06  9570   0.113E-02
   1 F= -.42756262E+03 E0= -.42756262E+03  d E =-.318004E-16  mag=    48.0000
  in kB      -9.47297    -9.23300    -9.78661    -0.04889     0.05198     0.03698
  largest force 75.2 meV/Å
point 27
DAV:  25    -0.427602374906E+03    0.11408E-05   -0.53258E-06  7965   0.172E-02
   1 F= -.42760237E+03 E0= -.42760237E+03  d E =-.477974E-17  mag=    48.0000
  in kB      -4.87995    -5.66525    -5.26083    -0.18698     0.06699    -0.15197
  largest force 65.2 meV/Å
point 28
DAV:  24    -0.427604311749E+03   -0.56651E-06   -0.31279E-06  7680   0.168E-02
   1 F= -.42760431E+03 E0= -.42760431E+03  d E =-.260559E-15  mag=    48.0000
  in kB      -5.18417    -5.24907    -5.27047    -0.21118     0.07319     0.00141
  largest force 23.9 meV/Å
point 29
DAV:  24    -0.427604637137E+03   -0.50967E-06   -0.32391E-06  8190   0.137E-02
   1 F= -.42760464E+03 E0= -.42760464E+03  d E =-.101189E-15  mag=    48.0000
  in kB      -5.32069    -5.34967    -5.28339    -0.00692     0.02555     0.00898
  largest force 36.8 meV/Å
point 30
DAV:  13    -0.427604827874E+03   -0.17405E-05   -0.10051E-05  9060   0.193E-02
   1 F= -.42760483E+03 E0= -.42760483E+03  d E =-.139731E-14  mag=    48.0000
  in kB      -5.42529    -5.39654    -5.34532     0.09059    -0.02604    -0.00420
  largest force 27.8 meV/Å
point 31
DAV:  10    -0.427604849085E+03   -0.15542E-05   -0.37557E-06  8505   0.255E-02
   1 F= -.42760485E+03 E0= -.42760485E+03  d E =-.194686E-14  mag=    48.0000
  in kB      -5.29615    -5.31958    -5.35043     0.00189    -0.01212     0.00640
  largest force 15.9 meV/Å
point 32
DAV:   5    -0.427604853941E+03   -0.25789E-06   -0.19123E-06  6525   0.135E-02
   1 F= -.42760485E+03 E0= -.42760485E+03  d E =-.230738E-14  mag=    48.0000
  in kB      -5.23386    -5.26459    -5.30350    -0.00426    -0.00607     0.00586
  largest force 14.7 meV/Å
point 33
DAV:  11    -0.427604602204E+03    0.18136E-05   -0.82581E-06  9795   0.202E-02
   1 F= -.42760460E+03 E0= -.42760460E+03  d E =-.789367E-15  mag=    48.0000
  in kB      -5.21190    -5.21258    -5.15393    -0.00879     0.04256    -0.04967
  largest force 41.8 meV/Å
point 34
DAV:   8    -0.427604901143E+03   -0.15091E-06   -0.16092E-05 12150   0.344E-02
   1 F= -.42760490E+03 E0= -.42760490E+03  d E =-.131056E-14  mag=    48.0000
  in kB      -5.27763    -5.27322    -5.30291    -0.00885     0.02580    -0.02507
  largest force 11.5 meV/Å
point 35
DAV:   8    -0.427604874341E+03   -0.82502E-07   -0.26266E-06  9000   0.182E-02
   1 F= -.42760487E+03 E0= -.42760487E+03  d E =-.287950E-14  mag=    48.0000
  in kB      -5.25772    -5.25522    -5.26619    -0.01571     0.01270    -0.01681
  largest force 21.4 meV/Å
point 36
DAV:  15    -0.427604916740E+03   -0.11352E-05   -0.67858E-06  9405   0.114E-02
   1 F= -.42760492E+03 E0= -.42760492E+03  d E =-.304864E-14  mag=    48.0000
  in kB      -5.22001    -5.24634    -5.26874    -0.00695     0.01588    -0.01569
  largest force 4.1 meV/Å
point 37
DAV:  14    -0.427604917963E+03   -0.90715E-06   -0.43719E-06  6300   0.158E-02
   1 F= -.42760492E+03 E0= -.42760492E+03  d E =-.300983E-14  mag=    48.0000
  in kB      -5.23458    -5.23331    -5.27207    -0.01194     0.01880    -0.01401
  largest force 13.1 meV/Å
point 38
DAV:  14    -0.427604924762E+03    0.45700E-07   -0.83257E-07  5295   0.104E-02
   1 F= -.42760492E+03 E0= -.42760492E+03  d E =-.410666E-14  mag=    48.0000
  in kB      -5.24152    -5.23904    -5.26091    -0.01614     0.01649    -0.01723
  largest force 4.7 meV/Å
point 39
DAV:  14    -0.427604919007E+03   -0.32956E-06   -0.86318E-07  5475   0.931E-03
   1 F= -.42760492E+03 E0= -.42760492E+03  d E =-.445718E-14  mag=    48.0000
  in kB      -5.21295    -5.25688    -5.26414    -0.00396     0.01703    -0.01275
  largest force 7.6 meV/Å
point 40
DAV:  14    -0.427604930027E+03   -0.21224E-06   -0.96858E-07  5055   0.945E-03
   1 F= -.42760493E+03 E0= -.42760493E+03  d E =-.494330E-14  mag=    48.0000
  in kB      -5.22575    -5.24059    -5.25836    -0.00761     0.01790    -0.01954
  largest force 5.5 meV/Å
point 41
DAV:  14    -0.427604930492E+03    0.10550E-08   -0.11510E-07  4995   0.394E-03
   1 F= -.42760493E+03 E0= -.42760493E+03  d E =-.550560E-14  mag=    48.0000
  in kB      -5.21777    -5.24117    -5.25699    -0.00753     0.02164    -0.01840
  largest force 4.0 meV/Å
```

The last point's cell, and its atoms' positions in Å and forces in eV/Å, follow. The atoms are in the order 32 Cl, 4 V, 4 Mn and 4 Fe.

```
  volume of cell :     1014.44
      direct lattice vectors                 reciprocal lattice vectors
     6.813719587  0.010122157  0.001216758     0.146734294  0.014868635  0.035472657
    -1.116342909 11.027120125 -0.004297212    -0.000137002  0.090676652  0.012862796
    -3.068984744 -1.919603794 13.499614608    -0.000013269  0.000027524  0.074077086

 POSITION                                       TOTAL-FORCE (eV/Angst)
 -----------------------------------------------------------------------------------
      2.31356      8.55452      8.83330         0.001236      0.000493     -0.000140
      2.03575     -0.63581     11.38005        -0.000010      0.000079     -0.000412
      0.57756      9.74042      2.12106         0.000236      0.000302     -0.000171
      4.01864      8.83924      2.95160         0.000133     -0.000065     -0.000104
      0.49605      6.21764      7.08310        -0.000325     -0.000577     -0.000157
      3.47642      0.97424      3.86946        -0.000023     -0.000270      0.001061
     -0.84379      8.14706      9.62503        -0.000187      0.000136     -0.000278
     -1.35510      0.28124     10.54601         0.000028     -0.000415      0.000387
      1.52113      9.15105      5.61719        -0.000710     -0.000056      0.000217
      1.12102     -0.07798      7.84149        -0.000807     -0.000822     -0.000785
      2.58001      1.52183      0.52284         0.000281      0.000193      0.000296
      2.16963      6.50087      1.32846         0.000394      0.000059      0.000087
      0.34193      0.54526      4.66319        -0.000065     -0.000063     -0.000224
      2.16826      2.90632      6.44223        -0.001300     -0.000618      0.000609
      0.02261      7.59054     12.98108         0.000324      0.000064     -0.000408
      0.43581      2.61626     12.15179         0.000227     -0.000042      0.000067
     -0.55162      3.03584      8.82765        -0.000343      0.000395      0.000205
     -1.93762      4.86836     11.37880         0.000100      0.000810      0.000023
      4.53499      4.23412      2.11710         0.000260      0.000056     -0.000298
      1.16300      3.32011      2.96848         0.000179     -0.000038      0.000186
      4.43457      0.68959      7.05868        -0.000994      0.000226     -0.000107
     -0.49114      6.46268      3.87724        -0.000160      0.000221      0.000023
      3.12169      2.62737      9.62690        -0.001293      0.000457      0.000838
      1.48633      5.79738     10.55199         0.000253      0.000640     -0.000949
     -1.32118      3.65668      5.64133        -0.000708      0.000739     -0.000381
      3.98111      5.46993      7.85653        -0.000688      0.000444      0.000440
      5.42848      7.03161      0.52260         0.000501      0.000408     -0.000497
      6.14947      0.99391      1.33561         0.000172     -0.000108     -0.000392
      3.17836      6.08025      4.64824        -0.000282      0.000169     -0.000425
     -1.81106      8.40014      6.42343         0.000684      0.000195      0.000356
     -2.83408      2.06530     12.97576         0.000250      0.000161      0.000747
     -3.52368      8.12173     12.14955         0.000129      0.000227     -0.000373
      1.42949      0.99974      2.61994         0.000185     -0.000582      0.000037
      2.38994      0.52008      5.94732        -0.000219     -0.000515      0.000757
      4.26991      6.51455      2.61444         0.000307     -0.000492      0.000416
      4.22369      3.08237      7.52506        -0.000774      0.001722      0.001748
      0.21351      5.10865     12.53516        -0.000026      0.000077      0.000174
      2.37253      4.01612      0.94769         0.000822     -0.000719     -0.000465
     -2.62434     -0.41655     12.52808        -0.000170     -0.000242     -0.000120
      5.24181      9.53056      0.94301         0.000486     -0.000051     -0.000690
      1.17335      8.10645     10.85298         0.001059     -0.000226      0.000074
      0.29162      8.55935      7.53004         0.003359     -0.002202     -0.000021
     -1.67081      2.58988     10.85745        -0.001956     -0.000044     -0.001080
     -1.58983      6.06287      5.93983        -0.000569     -0.000127     -0.000273
 -----------------------------------------------------------------------------------
    total drift:                                0.014754      0.001463     -0.030518
```

This is the unstrained structure of ordering 1 of polymorph F3. Reduced by its symmetry, with the conventional cell in Å and degrees and one atom of each site, it is:

```
P1; a 6.814, b 11.083, c 13.977, α 96.6, β 102.7, γ 95.7
Mn 0.552 0.624 0.929
Mn 0.441 0.376 0.070
Mn 0.053 0.124 0.928
Mn 0.944 0.876 0.070
V 0.318 0.124 0.194
V 0.569 0.123 0.441
V 0.816 0.624 0.194
V 0.933 0.376 0.557
Fe 0.678 0.875 0.804
Fe 0.437 0.873 0.558
Fe 0.178 0.375 0.804
Fe 0.068 0.626 0.440
Cl 0.780 0.889 0.655
Cl 0.693 0.088 0.843
Cl 0.305 0.910 0.157
Cl 0.826 0.839 0.219
Cl 0.416 0.655 0.525
Cl 0.662 0.138 0.287
Cl 0.339 0.863 0.713
Cl 0.179 0.161 0.781
Cl 0.559 0.902 0.416
Cl 0.441 0.094 0.581
Cl 0.420 0.144 0.039
Cl 0.462 0.606 0.099
Cl 0.224 0.109 0.345
Cl 0.590 0.346 0.477
Cl 0.577 0.855 0.962
Cl 0.534 0.393 0.900
Cl 0.277 0.389 0.654
Cl 0.192 0.588 0.843
Cl 0.803 0.411 0.157
Cl 0.325 0.339 0.220
Cl 0.911 0.153 0.523
Cl 0.162 0.636 0.287
Cl 0.839 0.362 0.713
Cl 0.679 0.661 0.782
Cl 0.061 0.404 0.418
Cl 0.944 0.597 0.582
Cl 0.920 0.644 0.039
Cl 0.964 0.106 0.099
Cl 0.722 0.611 0.344
Cl 0.087 0.845 0.476
Cl 0.075 0.355 0.961
Cl 0.035 0.893 0.900
Mn has 6 Cl at 2.45–2.61 Å; V has 6 Cl at 2.33–2.46 Å; Fe has 6 Cl at 2.35–2.48 Å.
```

Tensors and directions refer to the frame that has x along a and y in the plane of a and b. In it the conventional cell's vectors, in Å, are:

```
a = 6.8137 0.0101 0.0012
b = -1.1163 11.0271 -0.0043
c = -3.0690 -1.9196 13.4996
```

Strain 1 is ε₁ = 1% in Voigt's notation, and failed. Its points were:

```
point 1
DAV:  90    -0.427575773273E+03    0.32225E-06   -0.60948E-06  7384   0.323E-02
   1 F= -.42757577E+03 E0= -.42757577E+03  d E =-.580154E-58  mag=    48.0001
  in kB     -14.11497    -8.20479    -9.92842    -0.30726     0.15692    -0.66855
  largest force 156.2 meV/Å
point 2
DAV:  33    -0.427586972991E+03   -0.26662E-06   -0.17109E-06  6240   0.145E-02
   1 F= -.42758697E+03 E0= -.42758697E+03  d E =-.640431E-42  mag=    48.0000
  in kB      -4.67561    -6.58665    -5.43869     0.25864    -0.43282    -0.01814
  largest force 145.1 meV/Å
point 3
DAV:  12    -0.427592785217E+03    0.16178E-05   -0.31248E-06  7600   0.255E-02
   1 F= -.42759279E+03 E0= -.42759279E+03  d E =-.316428E-42  mag=    48.0000
  in kB      -6.48225    -6.67687    -6.29234    -0.20022    -0.37406     0.11179
  largest force 133.8 meV/Å
point 4
DAV:  27    -0.427592678155E+03    0.49688E-06   -0.48432E-06  7360   0.224E-02
   1 F= -.42759268E+03 E0= -.42759268E+03  d E =-.230376E-47  mag=    48.0000
  in kB      -8.94904    -6.48349    -7.28589    -0.32423     0.00971    -0.36404
  largest force 138.9 meV/Å
point 5
DAV:  63    -0.427592828366E+03   -0.12559E-06   -0.22151E-06  6888   0.166E-02
   1 F= -.42759283E+03 E0= -.42759283E+03  d E =-.326751E-76  mag=    48.0000
  in kB      -6.50405    -6.75247    -6.27311    -0.29192    -0.43057     0.12922
  largest force 127.7 meV/Å
point 6
DAV:  20    -0.427576707619E+03   -0.52225E-06   -0.21485E-06  6944   0.156E-02
   1 F= -.42757671E+03 E0= -.42757671E+03  d E =-.791306E-71  mag=    48.0000
  in kB      -6.78487    -5.77760    -6.16215     0.00843    -0.03459    -0.50987
  largest force 400.6 meV/Å
point 7
DAV:  18    -0.427597137168E+03    0.25848E-06   -0.31302E-06  6504   0.157E-02
   1 F= -.42759714E+03 E0= -.42759714E+03  d E =-.118990E-60  mag=    48.0000
  in kB      -7.66444    -6.33981    -6.50796    -0.25073    -0.10438    -0.24410
  largest force 77.1 meV/Å
point 8
DAV:  18    -0.427596250718E+03    0.77933E-06   -0.12867E-05  9440   0.290E-02
   1 F= -.42759625E+03 E0= -.42759625E+03  d E =-.214071E-54  mag=    48.0000
  in kB      -7.65030    -6.53544    -6.88008    -0.10808    -0.18811    -0.19056
  largest force 158.0 meV/Å
point 9
DAV:  14    -0.427598362620E+03    0.58195E-06   -0.55227E-06  7096   0.238E-02
   1 F= -.42759836E+03 E0= -.42759836E+03  d E =-.171120E-47  mag=    48.0000
  in kB      -7.36684    -6.52645    -6.46856    -0.20377    -0.17806    -0.17628
  largest force 38.0 meV/Å
point 10
DAV:  80    -0.427598321657E+03    0.81557E-06   -0.12758E-06  5872   0.160E-02
   1 F= -.42759832E+03 E0= -.42759832E+03  d E =-.270494E-66  mag=    48.0000
  in kB      -7.37360    -6.56542    -6.45888    -0.19903    -0.15005    -0.19513
  largest force 34.7 meV/Å
point 11
DAV:  14    -0.427598084617E+03    0.11725E-05   -0.22067E-06  6368   0.188E-02
   1 F= -.42759808E+03 E0= -.42759808E+03  d E =-.169644E-56  mag=    48.0000
  in kB      -7.41050    -6.46517    -6.68858    -0.16787    -0.21237    -0.16438
  largest force 70.5 meV/Å
point 12
DAV:  14    -0.427598547777E+03    0.56069E-07   -0.19829E-06  5880   0.128E-02
   1 F= -.42759855E+03 E0= -.42759855E+03  d E =-.499754E-49  mag=    48.0000
  in kB      -7.40315    -6.49348    -6.54161    -0.19515    -0.18861    -0.16653
  largest force 13.8 meV/Å
point 13
DAV:  14    -0.427598484636E+03   -0.12100E-05   -0.18448E-06  5592   0.147E-02
   1 F= -.42759848E+03 E0= -.42759848E+03  d E =-.311538E-43  mag=    48.0000
  in kB      -7.41223    -6.49201    -6.59924    -0.18222    -0.20835    -0.17158
  largest force 29.5 meV/Å
point 14
DAV:  14    -0.427598589704E+03   -0.50075E-06   -0.15017E-06  5368   0.152E-02
   1 F= -.42759859E+03 E0= -.42759859E+03  d E =-.744747E-41  mag=    48.0000
  in kB      -7.36284    -6.46775    -6.50926    -0.18987    -0.19072    -0.18449
  largest force 7.9 meV/Å
point 15
DAV:  92    -0.427596389086E+03    0.10681E-05   -0.10630E-06  5696   0.118E-02
   1 F= -.42759639E+03 E0= -.42759639E+03  d E =-.136746E-45  mag=    48.0000
  in kB      -7.35533    -6.33575    -6.63816     0.02001    -0.17635    -0.31106
  largest force 32.0 meV/Å
point 16
DAV:  16    -0.427597091275E+03    0.15120E-05   -0.33253E-06  7040   0.220E-02
   1 F= -.42759709E+03 E0= -.42759709E+03  d E =-.142525E-41  mag=    48.0000
  in kB      -7.31939    -6.48973    -6.65066    -0.17312    -0.17756    -0.20158
  largest force 25.7 meV/Å
point 17
DAV:  28    -0.427597645110E+03    0.12665E-06   -0.87986E-06  7536   0.148E-02
   1 F= -.42759765E+03 E0= -.42759765E+03  d E =-.131547E-41  mag=    48.0000
  in kB      -7.36951    -6.50591    -6.65425    -0.19526    -0.18028    -0.21104
  largest force 10.0 meV/Å
point 18
DAV:  85    -0.427596752365E+03   -0.65298E-06   -0.11994E-06  6368   0.152E-02
   1 F= -.42759675E+03 E0= -.42759675E+03  d E =-.560257E-40  mag=    48.0000
  in kB      -7.32155    -6.42229    -6.73879    -0.13558    -0.09368    -0.22428
  largest force 11.0 meV/Å
point 19
DAV:  18    -0.427597299829E+03    0.14116E-05   -0.20836E-05 10232   0.280E-02
   1 F= -.42759730E+03 E0= -.42759730E+03  d E =-.194046E-35  mag=    48.0000
  in kB      -7.56027    -6.73842    -6.91822    -0.16985    -0.17330    -0.17502
  largest force 18.8 meV/Å
point 20
DAV:  39    -0.427597295624E+03   -0.65876E-06   -0.16233E-06  5672   0.148E-02
   1 F= -.42759730E+03 E0= -.42759730E+03  d E =-.286523E-31  mag=    48.0000
  in kB      -7.66952    -6.74057    -6.98324    -0.10272    -0.15767    -0.21931
  largest force 10.6 meV/Å
point 21
DAV:  74    -0.427597677669E+03    0.83142E-07   -0.81247E-06  8072   0.252E-02
   1 F= -.42759768E+03 E0= -.42759768E+03  d E =-.425439E-44  mag=    48.0000
  in kB      -7.43069    -6.42155    -6.75408    -0.14235    -0.16640    -0.14265
  largest force 12.7 meV/Å
point 22
DAV:  17    -0.427597895361E+03    0.23281E-06   -0.19097E-06  6248   0.152E-02
   1 F= -.42759790E+03 E0= -.42759790E+03  d E =-.120416E-42  mag=    48.0000
  in kB      -7.38727    -6.55538    -6.63676    -0.14244    -0.19384    -0.23828
  largest force 14.6 meV/Å
point 23
DAV:  39    -0.427598109801E+03   -0.21625E-05   -0.35839E-06  6792   0.155E-02
   1 F= -.42759811E+03 E0= -.42759811E+03  d E =-.235944E-38  mag=    48.0000
  in kB      -7.46335    -6.56809    -6.71455    -0.18390    -0.17241    -0.22959
  largest force 7.5 meV/Å
point 24
DAV:  90    -0.427596394471E+03    0.21732E-05   -0.39455E-06  7432   0.148E-02
   1 F= -.42759639E+03 E0= -.42759639E+03  d E =-.957523E-41  mag=    48.0000
  in kB      -7.26667    -6.45867    -6.66259    -0.17674    -0.16175    -0.31225
  largest force 30.0 meV/Å
point 25
DAV:  31    -0.427596679497E+03    0.19741E-05   -0.74878E-07  5480   0.116E-02
   1 F= -.42759668E+03 E0= -.42759668E+03  d E =-.210796E-29  mag=    48.0000
  in kB      -7.27153    -6.47387    -6.67511    -0.16709    -0.16637    -0.31999
  largest force 26.8 meV/Å
point 26
DAV:  96    -0.427595544950E+03   -0.33171E-05   -0.46444E-06  5745   0.170E-02
   1 F= -.42759554E+03 E0= -.42759554E+03  d E =-.227690E-15  mag=    48.0002
  in kB      -7.83850    -6.28803    -6.26101    -0.05250    -0.41370    -0.38807
  largest force 65.3 meV/Å
point 27
DAV:  31    -0.427597306481E+03    0.60536E-06   -0.76767E-06  8775   0.129E-02
   1 F= -.42759731E+03 E0= -.42759731E+03  d E =-.264337E-14  mag=    48.0000
  in kB      -7.67739    -6.38179    -6.44319    -0.17589    -0.30559    -0.27469
  largest force 50.1 meV/Å
point 28
DAV:  29    -0.427598270305E+03   -0.11051E-05   -0.67444E-06  7965   0.140E-02
   1 F= -.42759827E+03 E0= -.42759827E+03  d E =-.208321E-12  mag=    48.0000
  in kB      -7.51258    -6.48241    -6.49800    -0.23526    -0.22830    -0.21774
  largest force 31.9 meV/Å
point 29
DAV:  20    -0.427598345845E+03   -0.17668E-05   -0.13313E-05  9210   0.199E-02
   1 F= -.42759835E+03 E0= -.42759835E+03  d E =-.118305E-11  mag=    48.0000
  in kB      -7.46090    -6.48764    -6.51587    -0.23446    -0.19372    -0.19850
  largest force 26.1 meV/Å
```

Strain 1 reversed is ε₁ = −1% in Voigt's notation, and failed. Its points were:

```
point 1
DAV:  95    -0.427574022669E+03   -0.12400E-05   -0.12965E-05  8976   0.167E-02
   1 F= -.42757402E+03 E0= -.42757402E+03  d E =-.190157E-12  mag=    48.0000
  in kB       4.62263    -2.09813    -0.38777     0.40445    -0.22768     0.82340
  largest force 167.9 meV/Å
point 2
DAV:  12    -0.427586098937E+03   -0.16199E-05   -0.10678E-05  8744   0.342E-02
   1 F= -.42758610E+03 E0= -.42758610E+03  d E =-.754889E-13  mag=    48.0000
  in kB      -5.08808    -4.03704    -4.70339    -0.16144     0.35971    -0.02489
  largest force 173.0 meV/Å
point 3
DAV:  15    -0.427585937031E+03   -0.76998E-06   -0.10599E-05  9576   0.254E-02
   1 F= -.42758594E+03 E0= -.42758594E+03  d E =-.549827E-13  mag=    48.0000
  in kB      -4.08435    -3.06479    -4.41449    -0.05465     0.44117    -0.16802
  largest force 205.1 meV/Å
point 4
DAV:  15    -0.427594692931E+03   -0.10057E-05   -0.16691E-05  9440   0.267E-02
   1 F= -.42759469E+03 E0= -.42759469E+03  d E =-.111971E-84  mag=    48.0000
  in kB      -3.77310    -3.83452    -4.26541    -0.13731     0.31969    -0.00143
  largest force 66.4 meV/Å
point 5
DAV:  66    -0.427594765862E+03   -0.30450E-06   -0.12632E-06  6232   0.118E-02
   1 F= -.42759477E+03 E0= -.42759477E+03  d E =-.152657E-75  mag=    48.0000
  in kB      -3.73773    -3.81999    -4.20202    -0.16756     0.31291    -0.02673
  largest force 69.9 meV/Å
point 6
DAV:  15    -0.427594662068E+03   -0.31869E-06   -0.85074E-06  8448   0.264E-02
   1 F= -.42759466E+03 E0= -.42759466E+03  d E =-.517653E-74  mag=    48.0000
  in kB      -1.80925    -3.97472    -3.74424     0.38203     0.04582     0.26758
  largest force 101.4 meV/Å
point 7
DAV:  14    -0.427595218816E+03   -0.12258E-05   -0.70964E-06  8328   0.271E-02
   1 F= -.42759522E+03 E0= -.42759522E+03  d E =-.944227E-71  mag=    48.0000
  in kB      -1.79157    -3.32051    -3.37508     0.16651     0.16789     0.12617
  largest force 79.6 meV/Å
point 8
DAV:  16    -0.427553905475E+03    0.80326E-06   -0.19215E-05 11776   0.374E-02
   1 F= -.42755391E+03 E0= -.42755391E+03  d E =-.576127E-41  mag=    48.0000
  in kB      -5.77087    -5.25886    -4.81390    -0.47949     0.31047     0.03911
  largest force 297.0 meV/Å
point 9
DAV:  16    -0.427597019863E+03   -0.20165E-05   -0.26842E-06  6904   0.207E-02
   1 F= -.42759702E+03 E0= -.42759702E+03  d E =-.281731E-64  mag=    48.0000
  in kB      -3.02863    -3.78689    -4.06485     0.01822     0.23442     0.06434
  largest force 61.1 meV/Å
point 10
DAV:  14    -0.427597425093E+03   -0.16085E-05   -0.19314E-06  6296   0.178E-02
   1 F= -.42759743E+03 E0= -.42759743E+03  d E =-.430260E-57  mag=    48.0000
  in kB      -2.63779    -4.02148    -3.91694     0.13922     0.15775     0.18128
  largest force 22.3 meV/Å
point 11
DAV:  64    -0.427597436559E+03   -0.74465E-06   -0.28597E-06  6656   0.189E-02
   1 F= -.42759744E+03 E0= -.42759744E+03  d E =-.130600E-85  mag=    48.0000
  in kB      -2.65491    -4.03643    -3.90182     0.14148     0.17320     0.16408
  largest force 22.7 meV/Å
point 12
DAV:  15    -0.427596765502E+03    0.15053E-05   -0.62977E-06  7048   0.242E-02
   1 F= -.42759677E+03 E0= -.42759677E+03  d E =-.491875E-81  mag=    48.0000
  in kB      -2.61236    -3.62352    -3.86963     0.09690     0.22106     0.07435
  largest force 41.8 meV/Å
point 13
DAV:  14    -0.427597664312E+03   -0.68336E-07   -0.15040E-06  6376   0.133E-02
   1 F= -.42759766E+03 E0= -.42759766E+03  d E =-.957825E-68  mag=    48.0000
  in kB      -2.69372    -3.87594    -3.88688     0.10178     0.20040     0.12433
  largest force 15.5 meV/Å
point 14
DAV:  14    -0.427597674171E+03   -0.37451E-06   -0.10011E-06  5104   0.123E-02
   1 F= -.42759767E+03 E0= -.42759767E+03  d E =-.123500E-60  mag=    48.0000
  in kB      -2.63484    -3.84393    -3.87905     0.11222     0.18702     0.12154
  largest force 11.6 meV/Å
point 15
DAV:  14    -0.427597698372E+03   -0.14972E-06   -0.51122E-07  4936   0.954E-03
   1 F= -.42759770E+03 E0= -.42759770E+03  d E =-.453352E-54  mag=    48.0000
  in kB      -2.64422    -3.86462    -3.87549     0.11234     0.19157     0.12546
  largest force 8.2 meV/Å
point 16
DAV:  14    -0.427597634584E+03    0.10655E-05   -0.10239E-06  5312   0.120E-02
   1 F= -.42759763E+03 E0= -.42759763E+03  d E =-.793642E-49  mag=    48.0000
  in kB      -2.76585    -3.89806    -3.91103     0.08700     0.19504     0.11697
  largest force 16.1 meV/Å
point 17
DAV:  47    -0.427585423503E+03   -0.72526E-05   -0.90165E-05  8432   0.145E-01
   1 F= -.42758542E+03 E0= -.42758542E+03  d E =-.830337E-16  mag=    48.0045
  in kB      -0.84172    -2.19507    -1.50483     0.85857    -0.27346    -0.00085
  largest force 74.3 meV/Å
point 18
DAV:  33    -0.427538760265E+03   -0.18953E-06   -0.49447E-06  7392   0.231E-02
   1 F= -.42753876E+03 E0= -.42753876E+03  d E =-.562820E-53  mag=    48.0000
  in kB      -5.17828    -5.96863    -5.60097    -0.24003     0.03155     0.37621
  largest force 391.1 meV/Å
point 19
DAV:  34    -0.427595297164E+03   -0.34044E-07   -0.34231E-06  7240   0.178E-02
   1 F= -.42759530E+03 E0= -.42759530E+03  d E =-.261408E-58  mag=    48.0000
  in kB      -2.77888    -3.62153    -4.14858    -0.09150     0.15506     0.09299
  largest force 65.3 meV/Å
point 20
DAV:  61    -0.427592917037E+03    0.17295E-05   -0.15512E-06  5784   0.144E-02
   1 F= -.42759292E+03 E0= -.42759292E+03  d E =-.249316E-76  mag=    48.0000
  in kB      -2.39646    -3.84433    -4.29588     0.01296     0.17116     0.40519
  largest force 73.0 meV/Å
point 21
DAV:  50    -0.427594289414E+03    0.11348E-05   -0.70538E-06  7600   0.150E-02
   1 F= -.42759429E+03 E0= -.42759429E+03  d E =-.675999E-52  mag=    48.0000
  in kB      -2.99356    -4.33106    -4.00828     0.17778     0.22640    -0.06039
  largest force 71.4 meV/Å
point 22
DAV:  14    -0.427594703769E+03   -0.37835E-08   -0.41091E-07  5715   0.672E-03
   1 F= -.42759470E+03 E0= -.42759470E+03  d E =-.512462E-20  mag=    48.0000
  in kB      -3.03878    -4.38428    -4.08336     0.14372     0.29483    -0.05635
  largest force 73.3 meV/Å
point 23
DAV:  24    -0.427595713368E+03    0.15393E-05   -0.71525E-06  9555   0.215E-02
   1 F= -.42759571E+03 E0= -.42759571E+03  d E =-.238144E-20  mag=    48.0000
  in kB      -2.35672    -3.59572    -3.98816     0.12665     0.19893     0.47606
  largest force 72.3 meV/Å
point 24
DAV:  30    -0.427595823889E+03    0.18960E-05   -0.19748E-05 11130   0.208E-02
   1 F= -.42759582E+03 E0= -.42759582E+03  d E =-.356034E-19  mag=    48.0000
  in kB      -2.73442    -3.93878    -4.29470     0.05895     0.22561     0.45857
  largest force 76.3 meV/Å
point 25
DAV:  17    -0.427595998236E+03   -0.18066E-05   -0.16445E-05 11565   0.201E-02
   1 F= -.42759600E+03 E0= -.42759600E+03  d E =-.135271E-18  mag=    48.0000
  in kB      -2.72553    -3.91169    -4.23562     0.05614     0.22651     0.41969
  largest force 69.0 meV/Å
point 26
DAV:  14    -0.427596171707E+03   -0.47634E-05   -0.56011E-05  6360   0.410E-02
   1 F= -.42759617E+03 E0= -.42759617E+03  d E =-.302009E-19  mag=    48.0000
  in kB      -2.81562    -3.92826    -4.18215     0.05426     0.22977     0.33953
  largest force 62.9 meV/Å
point 27
DAV: 189    -0.427556343218E+03   -0.74746E-05   -0.11595E-04 10680   0.470E-02
   1 F= -.42755634E+03 E0= -.42755634E+03  d E =-.743928E-17  mag=    48.0007
  in kB      -2.64460    -2.82908    -1.85016     0.96731    -0.58638    -1.16918
  largest force 288.7 meV/Å
point 28
DAV: 170    -0.427547984749E+03    0.11741E-05   -0.64319E-06  6510   0.266E-02
   1 F= -.42754798E+03 E0= -.42754798E+03  d E =-.119440E-16  mag=    48.0090
  in kB      -3.58852    -4.87922    -2.14192     1.18351    -0.97566    -1.69018
  largest force 313.1 meV/Å
point 29
DAV:  14    -0.427596162583E+03   -0.92150E-07   -0.11776E-06  5535   0.119E-02
   1 F= -.42759616E+03 E0= -.42759616E+03  d E =-.260509E-19  mag=    48.0000
  in kB      -2.80196    -3.91426    -4.16255     0.05466     0.23089     0.33908
  largest force 63.0 meV/Å
point 30
DAV:  15    -0.427596178670E+03   -0.65546E-06   -0.18370E-06  6810   0.116E-02
   1 F= -.42759618E+03 E0= -.42759618E+03  d E =-.102940E-18  mag=    48.0000
  in kB      -2.80792    -3.92151    -4.15568     0.04810     0.23145     0.33079
  largest force 63.0 meV/Å
```

Strain 2 is ε₂ = 1% in Voigt's notation. Its points were:

```
point 1
DAV:  39    -0.427427541280E+03   -0.94046E-05   -0.11346E-04  9080   0.807E-02
   1 F= -.42742754E+03 E0= -.42742754E+03  d E =-.207310E-13  mag=    48.0060
  in kB      -5.41475   -16.02373    -2.40061     1.12597    -2.15858    -2.66216
  largest force 589.3 meV/Å
point 2
DAV:  48    -0.427441916452E+03   -0.13302E-05   -0.27844E-06  7680   0.121E-02
   1 F= -.42744192E+03 E0= -.42744192E+03  d E =-.192031E-35  mag=    48.0000
  in kB      -6.32037    -7.73426    -7.70578    -2.80753     0.25243     1.14601
  largest force 828.9 meV/Å
point 3
DAV:  53    -0.427483277017E+03   -0.19874E-05   -0.20214E-05 11085   0.199E-02
   1 F= -.42748328E+03 E0= -.42748328E+03  d E =-.197714E-26  mag=    48.0000
  in kB      -4.76757    -9.48893    -4.04169    -1.32886    -0.16708    -1.72956
  largest force 643.6 meV/Å
point 4
DAV: 104    -0.427475434213E+03    0.26285E-05   -0.79096E-06  5565   0.267E-02
   1 F= -.42747543E+03 E0= -.42747543E+03  d E =-.105434E-21  mag=    48.0003
  in kB      -4.88587    -8.93265    -3.65835    -1.08299    -0.37250    -1.41240
  largest force 615.0 meV/Å
point 5
DAV:  39    -0.427407892937E+03    0.87288E-06   -0.24899E-06  7005   0.136E-02
   1 F= -.42740789E+03 E0= -.42740789E+03  d E =-.194099E-18  mag=    48.0000
  in kB      -6.89571    -9.79355    -6.81755    -1.44875    -0.09405    -0.54595
  largest force 806.5 meV/Å
point 6
DAV:  32    -0.427537952082E+03   -0.13667E-05   -0.70415E-06  9705   0.135E-02
   1 F= -.42753795E+03 E0= -.42753795E+03  d E =-.393046E-26  mag=    48.0000
  in kB      -7.04221   -10.50962    -6.42722    -1.31052    -0.32658    -0.25498
  largest force 155.6 meV/Å
point 7
DAV:  81    -0.427535149833E+03    0.11022E-04   -0.95822E-06  6165   0.233E-02
   1 F= -.42753515E+03 E0= -.42753515E+03  d E =-.104794E-38  mag=    48.0002
  in kB      -7.52249   -11.00311    -6.25962    -0.98046    -0.22212    -1.23844
  largest force 252.1 meV/Å
point 8
DAV:  47    -0.427531291855E+03   -0.10019E-04   -0.33059E-05  9225   0.672E-02
   1 F= -.42753129E+03 E0= -.42753129E+03  d E =-.144252E-39  mag=    48.0034
  in kB      -6.56943   -10.09922    -5.29421    -1.34374    -0.43440    -0.70357
  largest force 148.0 meV/Å
point 9
DAV:  37    -0.427510944487E+03   -0.21349E-05   -0.10705E-06  6270   0.100E-02
   1 F= -.42751094E+03 E0= -.42751094E+03  d E =-.187641E-35  mag=    48.0000
  in kB      -6.74764   -10.43259    -7.15834    -1.28655    -0.20962    -0.13707
  largest force 392.7 meV/Å
point 10
DAV:  43    -0.427546642463E+03   -0.48690E-06   -0.21776E-05 12930   0.232E-02
   1 F= -.42754664E+03 E0= -.42754664E+03  d E =-.960627E-24  mag=    48.0000
  in kB      -7.10977   -10.41373    -6.88280    -1.57066    -0.20129    -0.14988
  largest force 49.6 meV/Å
point 11
DAV:  48    -0.427561344873E+03   -0.91390E-06   -0.20593E-05  9180   0.201E-02
   1 F= -.42756134E+03 E0= -.42756134E+03  d E =-.249380E-19  mag=    48.0000
  in kB      -6.85608    -9.92906    -7.20521    -1.28623     0.17074    -0.07735
  largest force 125.0 meV/Å
point 12
DAV:  45    -0.427573509125E+03    0.11296E-05   -0.70081E-06  9420   0.101E-02
   1 F= -.42757351E+03 E0= -.42757351E+03  d E =-.614996E-17  mag=    48.0000
  in kB      -6.77593   -10.06528    -7.22233    -1.24692     0.43626    -0.18777
  largest force 111.0 meV/Å
point 13
DAV:  47    -0.427585078011E+03   -0.39221E-06   -0.26598E-06  7335   0.117E-02
   1 F= -.42758508E+03 E0= -.42758508E+03  d E =-.163240E-14  mag=    48.0000
  in kB      -6.77497   -10.00672    -6.72680    -1.12636     0.50022    -0.33316
  largest force 68.4 meV/Å
point 14
DAV:  72    -0.427585094195E+03    0.61838E-06   -0.14318E-05  8700   0.258E-02
   1 F= -.42758509E+03 E0= -.42758509E+03  d E =-.412382E-28  mag=    48.0000
  in kB      -6.79811    -9.94044    -6.71432    -1.14211     0.47748    -0.33687
  largest force 68.1 meV/Å
point 15
DAV:  43    -0.427585796334E+03   -0.11276E-05   -0.80986E-06  8580   0.131E-02
   1 F= -.42758580E+03 E0= -.42758580E+03  d E =-.254821E-17  mag=    48.0000
  in kB      -6.43721    -9.74931    -6.70007    -1.30672     0.42038     0.07087
  largest force 148.0 meV/Å
point 16
DAV:  30    -0.427589524026E+03   -0.90579E-06   -0.74079E-06  8370   0.153E-02
   1 F= -.42758952E+03 E0= -.42758952E+03  d E =-.250926E-19  mag=    48.0000
  in kB      -6.45390    -9.76409    -6.89490    -1.09318     0.27752    -0.05154
  largest force 101.8 meV/Å
point 17
DAV:  15    -0.427589221968E+03   -0.21760E-05   -0.16528E-05 11025   0.214E-02
   1 F= -.42758922E+03 E0= -.42758922E+03  d E =-.237815E-19  mag=    48.0000
  in kB      -6.62227    -9.84273    -6.45434    -1.16396     0.30958    -0.19769
  largest force 69.7 meV/Å
point 18
DAV:  14    -0.427590592625E+03   -0.20228E-05   -0.47841E-06  7920   0.243E-02
   1 F= -.42759059E+03 E0= -.42759059E+03  d E =-.727196E-18  mag=    48.0000
  in kB      -6.49845    -9.73626    -6.74194    -1.14461     0.27848    -0.10070
  largest force 34.2 meV/Å
point 19
DAV:  14    -0.427590611682E+03    0.11049E-06   -0.11552E-06  6150   0.121E-02
   1 F= -.42759061E+03 E0= -.42759061E+03  d E =-.471094E-17  mag=    48.0000
  in kB      -6.50599    -9.72248    -6.56701    -1.17713     0.31151    -0.11796
  largest force 33.9 meV/Å
point 20
DAV:  14    -0.427590799085E+03   -0.10353E-05   -0.96823E-06  7095   0.201E-02
   1 F= -.42759080E+03 E0= -.42759080E+03  d E =-.803189E-17  mag=    48.0000
  in kB      -6.55391    -9.72204    -6.60183    -1.16154     0.32350    -0.13199
  largest force 18.0 meV/Å
point 21
DAV:  14    -0.427590815288E+03   -0.11315E-06   -0.11117E-06  5970   0.112E-02
   1 F= -.42759082E+03 E0= -.42759082E+03  d E =-.129614E-16  mag=    48.0000
  in kB      -6.51166    -9.69151    -6.61281    -1.14563     0.30702    -0.12589
  largest force 19.2 meV/Å
point 22
DAV:  14    -0.427590856845E+03   -0.97923E-06   -0.12887E-06  5850   0.133E-02
   1 F= -.42759086E+03 E0= -.42759086E+03  d E =-.335092E-16  mag=    48.0000
  in kB      -6.49971    -9.71060    -6.61026    -1.16406     0.31493    -0.11429
  largest force 9.3 meV/Å
point 23
DAV:  14    -0.427590765511E+03   -0.19075E-06   -0.78305E-07  6120   0.119E-02
   1 F= -.42759077E+03 E0= -.42759077E+03  d E =-.167251E-15  mag=    48.0000
  in kB      -6.47486    -9.64549    -6.53181    -1.17008     0.32116    -0.12734
  largest force 19.1 meV/Å
point 24
DAV:  14    -0.427590856147E+03   -0.98490E-06   -0.80012E-07  6120   0.118E-02
   1 F= -.42759086E+03 E0= -.42759086E+03  d E =-.156366E-15  mag=    48.0000
  in kB      -6.44424    -9.66562    -6.58019    -1.16609     0.31569    -0.10103
  largest force 10.1 meV/Å
point 25
DAV:  14    -0.427590860770E+03    0.18401E-07   -0.29238E-07  5040   0.531E-03
   1 F= -.42759086E+03 E0= -.42759086E+03  d E =-.316779E-15  mag=    48.0000
  in kB      -6.47926    -9.70546    -6.62219    -1.16511     0.31569    -0.09719
  largest force 9.1 meV/Å
```

Strain 2 reversed is ε₂ = −1% in Voigt's notation, and failed. Its points were:

```
point 1
DAV:  69    -0.427565833403E+03   -0.14507E-05   -0.24874E-06  6008   0.167E-02
   1 F= -.42756583E+03 E0= -.42756583E+03  d E =-.774703E-74  mag=    48.0001
  in kB      -2.05707     7.29663    -1.88216    -0.25545     0.79933    -0.20381
  largest force 181.0 meV/Å
point 2
DAV:  84    -0.427534998755E+03    0.28634E-05   -0.86898E-06  7470   0.255E-02
   1 F= -.42753500E+03 E0= -.42753500E+03  d E =-.439120E-18  mag=    48.0000
  in kB      -5.03606    -3.66789    -4.16016     2.08329    -1.08030     0.27078
  largest force 391.4 meV/Å
point 3
DAV:  32    -0.427563750670E+03   -0.51288E-06   -0.80143E-07  6060   0.863E-03
   1 F= -.42756375E+03 E0= -.42756375E+03  d E =-.521916E-22  mag=    48.0000
  in kB      -4.75859     0.08673    -4.88211     1.04353    -0.19561    -0.04007
  largest force 379.1 meV/Å
point 4
DAV:  43    -0.427538209255E+03   -0.54830E-06   -0.49128E-06  8520   0.119E-02
   1 F= -.42753821E+03 E0= -.42753821E+03  d E =-.422998E-23  mag=    48.0000
  in kB      -1.38983     2.92818    -2.51239     0.82274     0.09085    -0.15826
  largest force 386.6 meV/Å
point 5
DAV:  16    -0.427578585088E+03   -0.11757E-05   -0.11401E-05 10500   0.297E-02
   1 F= -.42757859E+03 E0= -.42757859E+03  d E =-.145357E-17  mag=    48.0000
  in kB      -4.44727    -0.17412    -4.51447     0.91721    -0.19759    -0.03806
  largest force 171.0 meV/Å
point 6
DAV:  15    -0.427588875903E+03   -0.19386E-05   -0.32241E-06  8250   0.195E-02
   1 F= -.42758888E+03 E0= -.42758888E+03  d E =-.911004E-17  mag=    48.0000
  in kB      -3.84958    -0.49591    -3.81222     1.21241    -0.34553     0.05072
  largest force 33.9 meV/Å
point 7
DAV:  42    -0.427589497238E+03   -0.87289E-06   -0.60010E-06  7275   0.129E-02
   1 F= -.42758950E+03 E0= -.42758950E+03  d E =-.302430E-15  mag=    48.0000
  in kB      -3.86634    -0.42322    -3.93355     1.05343    -0.26144     0.08362
  largest force 33.6 meV/Å
point 8
DAV:  15    -0.427589822337E+03   -0.20291E-05   -0.90354E-06  7500   0.160E-02
   1 F= -.42758982E+03 E0= -.42758982E+03  d E =-.754486E-16  mag=    48.0000
  in kB      -3.87238    -0.39888    -3.85475     1.13011    -0.29145    -0.02247
  largest force 20.6 meV/Å
point 9
DAV:  89    -0.427585351364E+03   -0.20183E-06   -0.13784E-05  9735   0.188E-02
   1 F= -.42758535E+03 E0= -.42758535E+03  d E =-.113125E-19  mag=    48.0000
  in kB      -3.66627    -0.35816    -4.10120     1.39460    -0.34991     0.14197
  largest force 46.2 meV/Å
point 10
DAV:  37    -0.427587501025E+03    0.94847E-06   -0.21963E-05  8940   0.240E-02
   1 F= -.42758750E+03 E0= -.42758750E+03  d E =-.251138E-15  mag=    48.0000
  in kB      -4.13369    -0.63629    -4.02289     1.03372    -0.25246    -0.05192
  largest force 51.1 meV/Å
point 11
DAV:  17    -0.427586916706E+03    0.17620E-05   -0.56614E-06  8910   0.203E-02
   1 F= -.42758692E+03 E0= -.42758692E+03  d E =-.184338E-17  mag=    48.0000
  in kB      -3.46267     0.01120    -3.65221     1.07873    -0.21700    -0.06831
  largest force 88.8 meV/Å
point 12
DAV:  15    -0.427588485880E+03   -0.16371E-05   -0.67532E-06  8265   0.156E-02
   1 F= -.42758849E+03 E0= -.42758849E+03  d E =-.519566E-15  mag=    48.0000
  in kB      -4.05461    -0.56077    -4.06369     1.06252    -0.23813    -0.01910
  largest force 25.7 meV/Å
point 13
DAV:  73    -0.427565584078E+03   -0.99241E-05   -0.58723E-05  9975   0.391E-02
   1 F= -.42756558E+03 E0= -.42756558E+03  d E =-.817214E-23  mag=    47.9999
  in kB      -4.21631    -0.42681    -2.41865     1.71450    -0.83129    -0.70265
  largest force 146.5 meV/Å
point 14
DAV:  56    -0.427571663374E+03   -0.18081E-05   -0.81859E-07  5040   0.942E-03
   1 F= -.42757166E+03 E0= -.42757166E+03  d E =-.329419E-18  mag=    48.0000
  in kB      -4.25347    -0.48503    -4.54031     0.83800    -0.56107     0.41538
  largest force 139.2 meV/Å
point 15
DAV:  33    -0.427582652338E+03    0.89122E-06   -0.16782E-05 10590   0.266E-02
   1 F= -.42758265E+03 E0= -.42758265E+03  d E =-.179752E-17  mag=    48.0000
  in kB      -4.00518    -0.28848    -4.27198     0.95508    -0.45205    -0.12645
  largest force 68.6 meV/Å
point 16
DAV:  50    -0.427582021948E+03   -0.96569E-06   -0.21012E-06  6300   0.123E-02
   1 F= -.42758202E+03 E0= -.42758202E+03  d E =-.342152E-13  mag=    48.0000
  in kB      -4.07031    -1.28146    -3.85433     1.30677    -0.44242    -0.08011
  largest force 109.6 meV/Å
point 17
DAV:  27    -0.427586878076E+03   -0.26911E-06   -0.15963E-06  8430   0.948E-03
   1 F= -.42758688E+03 E0= -.42758688E+03  d E =-.133115E-16  mag=    48.0000
  in kB      -3.86086    -0.49953    -4.19531     0.94424    -0.28708     0.10556
  largest force 38.9 meV/Å
point 18
DAV:  19    -0.427588533484E+03   -0.19535E-06   -0.13982E-05 10440   0.203E-02
   1 F= -.42758853E+03 E0= -.42758853E+03  d E =-.134025E-15  mag=    48.0000
  in kB      -4.42051    -0.83941    -3.99254     1.18433    -0.40508    -0.22923
  largest force 45.9 meV/Å
point 19
DAV:  16    -0.427588904986E+03    0.69811E-06   -0.15607E-06  6930   0.136E-02
   1 F= -.42758890E+03 E0= -.42758890E+03  d E =-.397930E-16  mag=    48.0000
  in kB      -3.78517    -0.43473    -3.87776     1.12705    -0.38600     0.06428
  largest force 25.6 meV/Å
point 20
DAV:  16    -0.427589098987E+03   -0.13284E-05   -0.84047E-06  8430   0.163E-02
   1 F= -.42758910E+03 E0= -.42758910E+03  d E =-.290835E-15  mag=    48.0000
  in kB      -3.99694    -0.47053    -3.95940     1.08453    -0.35327     0.02035
  largest force 23.2 meV/Å
point 21
DAV:  24    -0.427589528801E+03   -0.15018E-07   -0.29869E-06  7770   0.128E-02
   1 F= -.42758953E+03 E0= -.42758953E+03  d E =-.119643E-15  mag=    48.0000
  in kB      -3.87130    -0.50610    -3.86595     1.09989    -0.34322     0.02573
  largest force 10.1 meV/Å
point 22
DAV:  30    -0.427589804070E+03   -0.68740E-06   -0.95927E-06  8115   0.175E-02
   1 F= -.42758980E+03 E0= -.42758980E+03  d E =-.200374E-15  mag=    48.0000
  in kB      -3.82959    -0.44574    -3.74232     1.12914    -0.33878     0.03666
  largest force 15.6 meV/Å
point 23
DAV:  14    -0.427589807909E+03    0.11938E-06   -0.44644E-07  5040   0.645E-03
   1 F= -.42758981E+03 E0= -.42758981E+03  d E =-.210574E-15  mag=    48.0000
  in kB      -3.81753    -0.44428    -3.73796     1.13016    -0.33411     0.03973
  largest force 15.7 meV/Å
point 24
DAV:  75    -0.427564293022E+03    0.11141E-04   -0.17355E-05  8610   0.332E-02
   1 F= -.42756429E+03 E0= -.42756429E+03  d E =-.208350E-14  mag=    48.0014
  in kB      -3.05855    -0.96421    -3.37532     1.94604    -0.83828     0.08730
  largest force 128.7 meV/Å
point 25
DAV:  51    -0.427581078738E+03    0.60694E-06   -0.23446E-06  6390   0.112E-02
   1 F= -.42758108E+03 E0= -.42758108E+03  d E =-.410659E-12  mag=    48.0000
  in kB      -3.42503    -0.49992    -4.15879     1.46310    -0.43837     0.32464
  largest force 90.7 meV/Å
point 26
DAV: 128    -0.427574207693E+03    0.39469E-05   -0.76546E-06  6045   0.253E-02
   1 F= -.42757421E+03 E0= -.42757421E+03  d E =-.913510E-11  mag=    48.0002
  in kB      -3.09168    -0.25478    -3.78394     1.58711    -0.55279     0.25703
  largest force 96.2 meV/Å
point 27
DAV:  81    -0.427588048938E+03    0.14717E-05   -0.16522E-06  7095   0.900E-03
   1 F= -.42758805E+03 E0= -.42758805E+03  d E =-.196413E-15  mag=    48.0000
  in kB      -3.60041    -0.48609    -4.04700     1.27291    -0.36618     0.24121
  largest force 58.8 meV/Å
point 28
DAV:  55    -0.427589777065E+03   -0.11414E-05   -0.27484E-06  8775   0.116E-02
   1 F= -.42758978E+03 E0= -.42758978E+03  d E =-.127646E-15  mag=    48.0000
  in kB      -3.86248    -0.42239    -3.64390     1.11302    -0.31596     0.05023
  largest force 18.6 meV/Å
point 29
DAV:  78    -0.427549500070E+03    0.60029E-05   -0.46119E-06  5685   0.387E-02
   1 F= -.42754950E+03 E0= -.42754950E+03  d E =-.871182E-12  mag=    47.9991
  in kB      -2.97023    -1.31103    -3.30407     1.89725    -0.88111     0.07230
  largest force 231.8 meV/Å
point 30
DAV:  71    -0.427580226778E+03    0.27038E-06   -0.11596E-06  6570   0.107E-02
   1 F= -.42758023E+03 E0= -.42758023E+03  d E =-.320951E-11  mag=    48.0000
  in kB      -3.34360    -0.45938    -4.09392     1.48045    -0.44590     0.30108
  largest force 92.5 meV/Å
point 31
DAV: 116    -0.427560580816E+03    0.31650E-07   -0.49281E-06  5760   0.183E-02
   1 F= -.42756058E+03 E0= -.42756058E+03  d E =-.405078E-26  mag=    48.0007
  in kB      -2.80542    -0.83817    -3.03070     2.36640    -1.00559     0.09293
  largest force 154.2 meV/Å
point 32
DAV: 106    -0.427576447663E+03    0.10238E-04   -0.36801E-06  5670   0.206E-02
   1 F= -.42757645E+03 E0= -.42757645E+03  d E =-.115960E-12  mag=    47.9996
  in kB      -3.30517    -0.15033    -4.40201     1.60653    -0.46999     0.38147
  largest force 92.4 meV/Å
point 33
DAV:  96    -0.427580934235E+03   -0.15753E-06   -0.80286E-07  5355   0.971E-03
   1 F= -.42758093E+03 E0= -.42758093E+03  d E =-.451778E-11  mag=    48.0003
  in kB      -3.41495    -0.56861    -4.11207     1.43014    -0.15651     0.12354
  largest force 94.7 meV/Å
point 34
DAV:  27    -0.427584217397E+03   -0.21301E-05   -0.67432E-06  9450   0.145E-02
   1 F= -.42758422E+03 E0= -.42758422E+03  d E =-.304767E-11  mag=    48.0000
  in kB      -3.38765    -0.58049    -4.11604     1.34918    -0.17694     0.16493
  largest force 90.5 meV/Å
point 35
DAV: 103    -0.427569320562E+03   -0.94749E-05   -0.38660E-05  9435   0.359E-02
   1 F= -.42756932E+03 E0= -.42756932E+03  d E =-.417709E-11  mag=    48.0006
  in kB      -3.24335    -0.80969    -3.75413     1.80223    -0.71119     0.19398
  largest force 110.8 meV/Å
point 36
DAV: 114    -0.427549200225E+03   -0.11661E-04   -0.12751E-05  6615   0.317E-02
   1 F= -.42754920E+03 E0= -.42754920E+03  d E =-.820599E-25  mag=    48.0018
  in kB      -2.86965    -1.28548    -3.13929     2.31503    -1.07293     0.01811
  largest force 231.0 meV/Å
point 37
DAV:  84    -0.427581429403E+03   -0.10505E-05   -0.84146E-06 10125   0.158E-02
   1 F= -.42758143E+03 E0= -.42758143E+03  d E =-.173592E-11  mag=    48.0000
  in kB      -3.43736    -0.93744    -3.78688     1.46112    -0.52163     0.27263
  largest force 88.7 meV/Å
point 38
DAV:  94    -0.427574000736E+03   -0.90114E-05   -0.66881E-05 10140   0.363E-02
   1 F= -.42757400E+03 E0= -.42757400E+03  d E =-.509899E-12  mag=    48.0008
  in kB      -3.31987    -1.07351    -3.64569     1.68949    -0.68300     0.19979
  largest force 95.7 meV/Å
```

Strain 3 is ε₃ = 1% in Voigt's notation. Its points were:

```
point 1
DAV:  74    -0.427573452267E+03   -0.19836E-05   -0.76154E-06  7896   0.243E-02
   1 F= -.42757345E+03 E0= -.42757345E+03  d E =-.651900E-80  mag=    48.0000
  in kB      -9.70538    -8.40716   -15.11950    -0.46002     0.62052     0.32561
  largest force 128.6 meV/Å
point 2
DAV:  15    -0.427579912402E+03   -0.96377E-06   -0.15657E-05  9528   0.303E-02
   1 F= -.42757991E+03 E0= -.42757991E+03  d E =-.503962E-72  mag=    48.0000
  in kB      -5.67082    -6.76584    -9.13633    -0.22676     0.62975    -1.72998
  largest force 168.2 meV/Å
point 3
DAV:  18    -0.427579029199E+03   -0.87581E-06   -0.12305E-05  8096   0.258E-02
   1 F= -.42757903E+03 E0= -.42757903E+03  d E =-.185678E-69  mag=    48.0000
  in kB      -5.62164    -6.15152    -9.76494    -0.22924     0.37629    -1.63278
  largest force 239.4 meV/Å
point 4
DAV:  19    -0.427585874105E+03    0.13656E-05   -0.15386E-05  8576   0.241E-02
   1 F= -.42758587E+03 E0= -.42758587E+03  d E =-.157516E-73  mag=    48.0000
  in kB      -7.09116    -6.90329   -11.58560    -0.46192     0.58345    -0.63358
  largest force 52.8 meV/Å
point 5
DAV:  61    -0.427585660281E+03   -0.19064E-05   -0.29097E-06  6816   0.147E-02
   1 F= -.42758566E+03 E0= -.42758566E+03  d E =-.872105E-77  mag=    48.0001
  in kB      -7.12839    -6.92947   -11.60347    -0.46339     0.55940    -0.66900
  largest force 58.0 meV/Å
point 6
DAV:  21    -0.427583174901E+03   -0.15270E-05   -0.14883E-05  9264   0.231E-02
   1 F= -.42758317E+03 E0= -.42758317E+03  d E =-.110278E-55  mag=    48.0000
  in kB      -6.48605    -6.81696   -10.66518    -0.16792     0.61594    -1.39415
  largest force 171.3 meV/Å
point 7
DAV:  15    -0.427586974720E+03   -0.17986E-05   -0.93415E-06  8296   0.217E-02
   1 F= -.42758697E+03 E0= -.42758697E+03  d E =-.632841E-49  mag=    48.0000
  in kB      -6.29439    -6.63974   -10.48205    -0.32673     0.61306    -1.17301
  largest force 33.4 meV/Å
point 8
DAV:  14    -0.427586773792E+03   -0.58513E-06   -0.24862E-06  6520   0.182E-02
   1 F= -.42758677E+03 E0= -.42758677E+03  d E =-.392617E-44  mag=    48.0000
  in kB      -6.52724    -6.68559   -10.81039    -0.36724     0.55505    -1.07119
  largest force 49.1 meV/Å
point 9
DAV:  14    -0.427587262084E+03   -0.14726E-05   -0.36431E-06  6336   0.165E-02
   1 F= -.42758726E+03 E0= -.42758726E+03  d E =-.800917E-41  mag=    48.0000
  in kB      -6.48311    -6.64543   -10.79164    -0.34583     0.59610    -1.04695
  largest force 14.1 meV/Å
point 10
DAV:  14    -0.427587232255E+03   -0.20168E-05   -0.19550E-06  5864   0.142E-02
   1 F= -.42758723E+03 E0= -.42758723E+03  d E =-.453843E-38  mag=    48.0000
  in kB      -6.59747    -6.65769   -10.81969    -0.38779     0.59130    -1.03574
  largest force 25.2 meV/Å
point 11
DAV:  14    -0.427587335071E+03   -0.20308E-05   -0.14763E-06  5576   0.158E-02
   1 F= -.42758734E+03 E0= -.42758734E+03  d E =-.888742E-37  mag=    48.0000
  in kB      -6.47642    -6.65058   -10.78349    -0.36614     0.58881    -1.04263
  largest force 10.4 meV/Å
point 12
DAV:  14    -0.427587300806E+03   -0.19923E-05   -0.13542E-06  5328   0.154E-02
   1 F= -.42758730E+03 E0= -.42758730E+03  d E =-.162114E-36  mag=    48.0000
  in kB      -6.43885    -6.62511   -10.73045    -0.34815     0.57610    -1.07735
  largest force 17.4 meV/Å
point 13
DAV:  14    -0.427587351544E+03   -0.10396E-05   -0.16836E-06  5432   0.157E-02
   1 F= -.42758735E+03 E0= -.42758735E+03  d E =-.133678E-35  mag=    48.0000
  in kB      -6.53650    -6.65243   -10.79690    -0.37171     0.59388    -1.04820
  largest force 12.3 meV/Å
point 14
DAV:  14    -0.427587365089E+03   -0.15657E-05   -0.14370E-06  5432   0.182E-02
   1 F= -.42758737E+03 E0= -.42758737E+03  d E =-.197836E-35  mag=    48.0000
  in kB      -6.48103    -6.61263   -10.77732    -0.37646     0.58370    -1.04374
  largest force 7.8 meV/Å
point 15
DAV:  14    -0.427587358412E+03   -0.11163E-05   -0.12515E-06  5288   0.154E-02
   1 F= -.42758736E+03 E0= -.42758736E+03  d E =-.321659E-35  mag=    48.0000
  in kB      -6.44651    -6.65737   -10.75875    -0.36088     0.58196    -1.04800
  largest force 10.3 meV/Å
point 16
DAV:  42    -0.427587118064E+03    0.14782E-06   -0.84784E-06  8160   0.357E-02
   1 F= -.42758712E+03 E0= -.42758712E+03  d E =-.887421E-12  mag=    48.0002
  in kB      -6.56602    -6.55712   -10.76339    -0.34317     0.56435    -1.11649
  largest force 19.0 meV/Å
point 17
DAV:  14    -0.427587117332E+03   -0.18192E-05   -0.11608E-06  6368   0.141E-02
   1 F= -.42758712E+03 E0= -.42758712E+03  d E =-.114424E-70  mag=    48.0000
  in kB      -6.40236    -6.68114   -10.77539    -0.34533     0.57863    -1.03505
  largest force 24.8 meV/Å
point 18
DAV:  14    -0.427587283148E+03   -0.24828E-06   -0.10908E-06  5744   0.135E-02
   1 F= -.42758728E+03 E0= -.42758728E+03  d E =-.118202E-59  mag=    48.0000
  in kB      -6.46132    -6.62676   -10.78663    -0.37119     0.57712    -1.03735
  largest force 10.9 meV/Å
point 19
DAV:  14    -0.427587275533E+03   -0.52196E-06   -0.21021E-06  7072   0.297E-02
   1 F= -.42758728E+03 E0= -.42758728E+03  d E =-.503848E-53  mag=    48.0000
  in kB      -6.41294    -6.50961   -10.66899    -0.37253     0.58673    -1.07365
  largest force 12.0 meV/Å
point 20
DAV:  14    -0.427587320133E+03   -0.15017E-06   -0.87379E-07  4984   0.979E-03
   1 F= -.42758732E+03 E0= -.42758732E+03  d E =-.467293E-49  mag=    48.0000
  in kB      -6.46501    -6.63212   -10.77566    -0.35166     0.59255    -1.04753
  largest force 6.9 meV/Å
point 21
DAV:  14    -0.427587334992E+03   -0.19723E-05   -0.70092E-07  4832   0.195E-02
   1 F= -.42758733E+03 E0= -.42758733E+03  d E =-.381690E-46  mag=    48.0000
  in kB      -6.53657    -6.72430   -10.85787    -0.35574     0.59440    -1.03895
  largest force 6.0 meV/Å
```

Strain 3 reversed is ε₃ = −1% in Voigt's notation. Its points were:

```
point 1
DAV:  66    -0.427571809074E+03    0.15735E-05   -0.31165E-06  6424   0.143E-02
   1 F= -.42757181E+03 E0= -.42757181E+03  d E =-.539658E-67  mag=    48.0000
  in kB      -0.45585    -1.96343     5.48688     0.58210    -0.73307    -0.68612
  largest force 140.7 meV/Å
point 2
DAV:  13    -0.427580989655E+03    0.95466E-06   -0.34329E-06  7168   0.246E-02
   1 F= -.42758099E+03 E0= -.42758099E+03  d E =-.109138E-59  mag=    48.0000
  in kB      -4.61252    -3.99857    -0.72294     0.16615    -0.61256     1.78844
  largest force 130.1 meV/Å
point 3
DAV:  12    -0.427577045358E+03    0.71248E-06   -0.15704E-06  7000   0.206E-02
   1 F= -.42757705E+03 E0= -.42757705E+03  d E =-.158782E-56  mag=    48.0000
  in kB      -3.95499    -3.11511    -0.41325     0.21392    -0.45656     1.53621
  largest force 188.4 meV/Å
point 4
DAV:  12    -0.427585905934E+03   -0.12260E-05   -0.22571E-06  6960   0.202E-02
   1 F= -.42758591E+03 E0= -.42758591E+03  d E =-.244733E-51  mag=    48.0000
  in kB      -3.94770    -3.76067     0.19033     0.22333    -0.60503     1.32872
  largest force 47.4 meV/Å
point 5
DAV:  15    -0.427586472253E+03   -0.14897E-06   -0.14778E-05  8256   0.227E-02
   1 F= -.42758647E+03 E0= -.42758647E+03  d E =-.341876E-49  mag=    48.0000
  in kB      -3.56795    -3.62537     0.85345     0.42888    -0.62264     0.91484
  largest force 45.2 meV/Å
point 6
DAV:  96    -0.427585774446E+03   -0.37013E-07   -0.61223E-06  7920   0.171E-02
   1 F= -.42758577E+03 E0= -.42758577E+03  d E =-.241149E-57  mag=    48.0000
  in kB      -3.60059    -3.42446     1.07184     0.36517    -0.56756     0.86818
  largest force 47.9 meV/Å
point 7
DAV:  15    -0.427585115849E+03    0.12961E-06   -0.76390E-06  7504   0.248E-02
   1 F= -.42758512E+03 E0= -.42758512E+03  d E =-.195777E-53  mag=    48.0000
  in kB      -3.84226    -3.77989     0.64320     0.20773    -0.59253     1.20284
  largest force 102.1 meV/Å
point 8
DAV:  17    -0.427586672122E+03   -0.21466E-05   -0.20161E-06  5768   0.138E-02
   1 F= -.42758667E+03 E0= -.42758667E+03  d E =-.636033E-54  mag=    48.0000
  in kB      -3.78370    -3.72696     0.66447     0.32575    -0.63433     1.05048
  largest force 16.5 meV/Å
point 9
DAV:  19    -0.427586677308E+03   -0.16308E-05   -0.60201E-06  7760   0.218E-02
   1 F= -.42758668E+03 E0= -.42758668E+03  d E =-.636365E-52  mag=    48.0000
  in kB      -3.57120    -3.54774     0.95262     0.34964    -0.62937     1.00350
  largest force 25.4 meV/Å
point 10
DAV:  14    -0.427586784196E+03    0.15955E-05   -0.86901E-07  5240   0.127E-02
   1 F= -.42758678E+03 E0= -.42758678E+03  d E =-.161343E-51  mag=    48.0000
  in kB      -3.80016    -3.76071     0.68763     0.33805    -0.63131     1.01631
  largest force 9.4 meV/Å
point 11
DAV:  14    -0.427586792617E+03   -0.20261E-05   -0.19785E-06  5632   0.122E-02
   1 F= -.42758679E+03 E0= -.42758679E+03  d E =-.325226E-51  mag=    48.0000
  in kB      -3.78140    -3.72857     0.66853     0.32749    -0.62751     1.02819
  largest force 14.3 meV/Å
point 12
DAV:  14    -0.427586834752E+03    0.34494E-06   -0.66922E-07  5248   0.136E-02
   1 F= -.42758683E+03 E0= -.42758683E+03  d E =-.741346E-51  mag=    48.0000
  in kB      -3.74117    -3.68866     0.72742     0.33646    -0.62858     1.02039
  largest force 8.1 meV/Å
point 13
DAV:  14    -0.427586862451E+03    0.16315E-06   -0.13363E-06  5216   0.114E-02
   1 F= -.42758686E+03 E0= -.42758686E+03  d E =-.333451E-50  mag=    48.0000
  in kB      -3.82752    -3.78371     0.65079     0.34515    -0.62239     1.01912
  largest force 10.0 meV/Å
point 14
DAV:  18    -0.427586879635E+03    0.47017E-06   -0.54553E-06  6952   0.263E-02
   1 F= -.42758688E+03 E0= -.42758688E+03  d E =-.463508E-50  mag=    48.0000
  in kB      -3.79799    -3.74102     0.66713     0.33768    -0.63077     1.01617
  largest force 4.1 meV/Å
point 15
DAV:  14    -0.427586909044E+03   -0.78102E-06   -0.19478E-06  5672   0.156E-02
   1 F= -.42758691E+03 E0= -.42758691E+03  d E =-.877080E-50  mag=    48.0000
  in kB      -3.80943    -3.74800     0.63914     0.33852    -0.63358     1.02745
  largest force 5.0 meV/Å
```

Strain 4 is ε₄ = 1.5% in Voigt's notation. Its points were:

```
point 1
DAV:  88    -0.427586756606E+03   -0.10262E-05   -0.14052E-05 10845   0.176E-02
   1 F= -.42758676E+03 E0= -.42758676E+03  d E =-.202572E-24  mag=    47.9999
  in kB      -4.81367    -6.25726    -4.23124     0.26873    -3.97222    -0.62871
  largest force 63.4 meV/Å
point 2
DAV:  12    -0.427592214183E+03   -0.32946E-07   -0.70827E-06  9435   0.269E-02
   1 F= -.42759221E+03 E0= -.42759221E+03  d E =-.182529E-22  mag=    48.0000
  in kB      -5.98978    -3.82390    -4.05380    -0.44154    -1.69898    -0.63906
  largest force 87.1 meV/Å
point 3
DAV:  27    -0.427594496418E+03   -0.20833E-06   -0.35409E-06  7110   0.187E-02
   1 F= -.42759450E+03 E0= -.42759450E+03  d E =-.314100E-20  mag=    48.0000
  in kB      -5.56370    -4.56610    -4.44953    -0.09849    -2.17092    -0.39066
  largest force 58.3 meV/Å
point 4
DAV:  13    -0.427594614338E+03    0.12311E-05   -0.16972E-06  7200   0.156E-02
   1 F= -.42759461E+03 E0= -.42759461E+03  d E =-.133647E-18  mag=    48.0000
  in kB      -5.36522    -5.06198    -4.19853    -0.03751    -2.47722    -0.44442
  largest force 41.9 meV/Å
point 5
DAV:  14    -0.427594974091E+03   -0.82514E-06   -0.24752E-06  6330   0.131E-02
   1 F= -.42759497E+03 E0= -.42759497E+03  d E =-.236416E-19  mag=    48.0000
  in kB      -5.43114    -4.68085    -4.16409    -0.09922    -2.32559    -0.56294
  largest force 23.6 meV/Å
point 6
DAV:  15    -0.427594985384E+03   -0.40386E-06   -0.13919E-06  6255   0.127E-02
   1 F= -.42759499E+03 E0= -.42759499E+03  d E =-.803173E-18  mag=    48.0000
  in kB      -5.72923    -4.57812    -4.40390    -0.18343    -2.17703    -0.48042
  largest force 33.8 meV/Å
point 7
DAV:  14    -0.427595166785E+03   -0.89089E-06   -0.32686E-06  6600   0.154E-02
   1 F= -.42759517E+03 E0= -.42759517E+03  d E =-.682723E-18  mag=    48.0000
  in kB      -5.53365    -4.70609    -4.30725    -0.12310    -2.24912    -0.46034
  largest force 16.9 meV/Å
point 8
DAV:  14    -0.427595173249E+03   -0.59743E-06   -0.39192E-06  6495   0.148E-02
   1 F= -.42759517E+03 E0= -.42759517E+03  d E =-.109532E-17  mag=    48.0000
  in kB      -5.48720    -4.76593    -4.23955    -0.08736    -2.30886    -0.52035
  largest force 13.8 meV/Å
point 9
DAV:  14    -0.427595213832E+03   -0.66608E-06   -0.16756E-06  5805   0.129E-02
   1 F= -.42759521E+03 E0= -.42759521E+03  d E =-.359119E-17  mag=    48.0000
  in kB      -5.56811    -4.71859    -4.30585    -0.12408    -2.24902    -0.49121
  largest force 8.0 meV/Å
point 10
DAV:  14    -0.427595150299E+03   -0.73266E-06   -0.13802E-06  5985   0.149E-02
   1 F= -.42759515E+03 E0= -.42759515E+03  d E =-.547009E-17  mag=    48.0000
  in kB      -5.56226    -4.64237    -4.31790    -0.14037    -2.23313    -0.46201
  largest force 18.1 meV/Å
point 11
DAV:  14    -0.427595216948E+03   -0.31287E-06   -0.10820E-06  5895   0.121E-02
   1 F= -.42759522E+03 E0= -.42759522E+03  d E =-.697998E-17  mag=    48.0000
  in kB      -5.51293    -4.72902    -4.29849    -0.10340    -2.27590    -0.47763
  largest force 7.6 meV/Å
point 12
DAV:  14    -0.427595177370E+03   -0.18765E-05   -0.11153E-06  5925   0.139E-02
   1 F= -.42759518E+03 E0= -.42759518E+03  d E =-.108107E-16  mag=    48.0000
  in kB      -5.53764    -4.74103    -4.26761    -0.09908    -2.28232    -0.52385
  largest force 13.6 meV/Å
point 13
DAV:  14    -0.427595217450E+03   -0.94279E-06   -0.89150E-07  5835   0.106E-02
   1 F= -.42759522E+03 E0= -.42759522E+03  d E =-.185728E-16  mag=    48.0000
  in kB      -5.53549    -4.69264    -4.29985    -0.12428    -2.24568    -0.47848
  largest force 8.2 meV/Å
point 14
DAV:  14    -0.427595207324E+03   -0.11205E-05   -0.92725E-07  5760   0.118E-02
   1 F= -.42759521E+03 E0= -.42759521E+03  d E =-.266278E-16  mag=    48.0000
  in kB      -5.54610    -4.69716    -4.31565    -0.11900    -2.25164    -0.46563
  largest force 10.3 meV/Å
point 15
DAV:  14    -0.427595224938E+03   -0.31357E-06   -0.79935E-07  5760   0.118E-02
   1 F= -.42759522E+03 E0= -.42759522E+03  d E =-.277393E-16  mag=    48.0000
  in kB      -5.51088    -4.70929    -4.28868    -0.10219    -2.27232    -0.48945
  largest force 7.0 meV/Å
point 16
DAV:  14    -0.427595222595E+03   -0.89277E-06   -0.83124E-07  5760   0.120E-02
   1 F= -.42759522E+03 E0= -.42759522E+03  d E =-.602406E-16  mag=    48.0000
  in kB      -5.53704    -4.71671    -4.28044    -0.11302    -2.25871    -0.49931
  largest force 8.9 meV/Å
point 17
DAV:  14    -0.427595226623E+03   -0.21558E-06   -0.68734E-07  5715   0.109E-02
   1 F= -.42759523E+03 E0= -.42759523E+03  d E =-.568329E-16  mag=    48.0000
  in kB      -5.52507    -4.68847    -4.30442    -0.12173    -2.24541    -0.46214
  largest force 8.0 meV/Å
point 18
DAV:  14    -0.427595218971E+03   -0.17574E-06   -0.74581E-07  5760   0.105E-02
   1 F= -.42759522E+03 E0= -.42759522E+03  d E =-.608121E-16  mag=    48.0000
  in kB      -5.51419    -4.69712    -4.30929    -0.10272    -2.26923    -0.47772
  largest force 9.4 meV/Å
point 19
DAV:  14    -0.427595226591E+03   -0.10555E-06   -0.48301E-07  5475   0.912E-03
   1 F= -.42759523E+03 E0= -.42759523E+03  d E =-.786388E-16  mag=    48.0000
  in kB      -5.50000    -4.71258    -4.30408    -0.10075    -2.27198    -0.47831
  largest force 6.3 meV/Å
point 20
DAV:  14    -0.427595226872E+03   -0.52787E-07   -0.12674E-07  5040   0.458E-03
   1 F= -.42759523E+03 E0= -.42759523E+03  d E =-.954634E-16  mag=    48.0000
  in kB      -5.50040    -4.71310    -4.30436    -0.10084    -2.27205    -0.47811
  largest force 5.2 meV/Å
```

Strain 4 reversed is ε₄ = −1.5% in Voigt's notation. Its points were:

```
point 1
DAV:  99    -0.427554909904E+03    0.96549E-05   -0.25973E-05  8550   0.351E-02
   1 F= -.42755491E+03 E0= -.42755491E+03  d E =-.440157E-28  mag=    48.0018
  in kB      -6.09420    -4.76314    -4.59894     0.86320     2.89216    -0.55094
  largest force 193.3 meV/Å
point 2
DAV:  48    -0.427562083347E+03   -0.21146E-05   -0.12552E-05 10005   0.166E-02
   1 F= -.42756208E+03 E0= -.42756208E+03  d E =-.564714E-16  mag=    48.0000
  in kB      -5.52605    -6.64713    -7.07145    -0.41048     1.22729     0.34392
  largest force 247.2 meV/Å
point 3
DAV:  55    -0.427578452968E+03   -0.95223E-06   -0.46929E-06  7875   0.162E-02
   1 F= -.42757845E+03 E0= -.42757845E+03  d E =-.150984E-19  mag=    48.0000
  in kB      -4.41300    -5.67212    -6.52105    -0.26257     1.46969    -0.09317
  largest force 153.0 meV/Å
point 4
DAV:  40    -0.427581728620E+03   -0.18735E-05   -0.11287E-05  9945   0.201E-02
   1 F= -.42758173E+03 E0= -.42758173E+03  d E =-.142814E-13  mag=    48.0000
  in kB      -5.18252    -5.81062    -5.75984     0.44452     2.17272    -0.61897
  largest force 268.0 meV/Å
point 5
DAV: 115    -0.427563653033E+03   -0.20380E-07   -0.93872E-06  7545   0.286E-02
   1 F= -.42756365E+03 E0= -.42756365E+03  d E =-.106213E-23  mag=    47.9988
  in kB      -5.30639    -5.95145    -5.54080     1.47960     1.73301    -0.54749
  largest force 301.2 meV/Å
point 6
DAV:  74    -0.427538350888E+03    0.10107E-04   -0.14806E-05  7485   0.325E-02
   1 F= -.42753835E+03 E0= -.42753835E+03  d E =-.527719E-27  mag=    47.9998
  in kB      -5.61038    -6.51662    -6.37823    -0.43395     0.66836     0.29103
  largest force 386.1 meV/Å
point 7
DAV:  59    -0.427547761349E+03    0.57698E-06   -0.34918E-06  7770   0.103E-02
   1 F= -.42754776E+03 E0= -.42754776E+03  d E =-.124530E-24  mag=    48.0000
  in kB      -5.20215    -5.27931    -6.02688     0.05018     2.23671    -0.64253
  largest force 450.4 meV/Å
point 8
DAV:  61    -0.427583926713E+03   -0.20196E-05   -0.46337E-06  7755   0.124E-02
   1 F= -.42758393E+03 E0= -.42758393E+03  d E =-.237616E-14  mag=    48.0000
  in kB      -5.68865    -5.86504    -7.19192     0.02552     1.84073    -0.13537
  largest force 159.8 meV/Å
point 9
DAV:  47    -0.427586553844E+03    0.24283E-06   -0.19538E-06  6750   0.132E-02
   1 F= -.42758655E+03 E0= -.42758655E+03  d E =-.713044E-28  mag=    48.0000
  in kB      -5.47675    -5.87506    -6.18390    -0.22810     1.51693    -0.21652
  largest force 255.6 meV/Å
point 10
DAV:  15    -0.427596527768E+03    0.26789E-06   -0.20027E-06  7860   0.171E-02
   1 F= -.42759653E+03 E0= -.42759653E+03  d E =-.778526E-28  mag=    48.0000
  in kB      -5.03098    -5.81316    -6.22467     0.15384     1.53446    -0.31325
  largest force 72.9 meV/Å
point 11
DAV:  15    -0.427594749808E+03   -0.11536E-05   -0.43284E-06  9075   0.191E-02
   1 F= -.42759475E+03 E0= -.42759475E+03  d E =-.227231E-12  mag=    48.0000
  in kB      -5.31048    -5.41699    -6.20290    -0.01046     1.91548    -0.13107
  largest force 152.6 meV/Å
point 12
DAV:  31    -0.427598405811E+03   -0.14174E-05   -0.12286E-05  7455   0.156E-02
   1 F= -.42759841E+03 E0= -.42759841E+03  d E =-.816196E-28  mag=    48.0000
  in kB      -5.09227    -5.64985    -6.26804    -0.01711     1.72704    -0.17433
  largest force 21.3 meV/Å
point 13
DAV:  14    -0.427598867354E+03    0.22892E-06   -0.16747E-05 11280   0.210E-02
   1 F= -.42759887E+03 E0= -.42759887E+03  d E =-.217345E-11  mag=    48.0000
  in kB      -5.15286    -5.54431    -6.18599     0.06395     1.69874    -0.18276
  largest force 28.1 meV/Å
point 14
DAV:  61    -0.427598904416E+03   -0.19922E-05   -0.60169E-06  9405   0.134E-02
   1 F= -.42759890E+03 E0= -.42759890E+03  d E =-.219598E-19  mag=    48.0000
  in kB      -5.05688    -5.55060    -6.07936    -0.00557     1.69062    -0.16987
  largest force 24.9 meV/Å
point 15
DAV:  16    -0.427598802395E+03    0.58894E-06   -0.64131E-06  9015   0.175E-02
   1 F= -.42759880E+03 E0= -.42759880E+03  d E =-.345084E-17  mag=    48.0000
  in kB      -5.18491    -5.56448    -6.24730     0.02161     1.68960    -0.19992
  largest force 39.3 meV/Å
point 16
DAV:  24    -0.427599277692E+03   -0.18958E-05   -0.60764E-06  9135   0.145E-02
   1 F= -.42759928E+03 E0= -.42759928E+03  d E =-.907717E-17  mag=    48.0000
  in kB      -5.03733    -5.53084    -6.10078     0.03688     1.73935    -0.19168
  largest force 11.1 meV/Å
point 17
DAV:  16    -0.427599316962E+03   -0.17071E-06   -0.12743E-06  6930   0.106E-02
   1 F= -.42759932E+03 E0= -.42759932E+03  d E =-.348312E-16  mag=    48.0000
  in kB      -5.03514    -5.55232    -6.11856     0.03795     1.70816    -0.16784
  largest force 19.7 meV/Å
point 18
DAV:  14    -0.427599369933E+03    0.10609E-05   -0.13666E-06  5760   0.110E-02
   1 F= -.42759937E+03 E0= -.42759937E+03  d E =-.522834E-16  mag=    48.0000
  in kB      -5.05452    -5.52144    -6.11123     0.02674     1.70785    -0.18028
  largest force 10.0 meV/Å
point 19
DAV:  15    -0.427599342058E+03   -0.13681E-05   -0.34970E-06  7065   0.142E-02
   1 F= -.42759934E+03 E0= -.42759934E+03  d E =-.598674E-16  mag=    48.0000
  in kB      -5.07296    -5.55052    -6.13089     0.03324     1.73233    -0.17540
  largest force 10.2 meV/Å
point 20
DAV:  14    -0.427599378160E+03   -0.14571E-05   -0.29941E-06  6585   0.133E-02
   1 F= -.42759938E+03 E0= -.42759938E+03  d E =-.116960E-15  mag=    48.0000
  in kB      -5.08450    -5.58623    -6.14323     0.03530     1.71951    -0.18703
  largest force 8.0 meV/Å
point 21
DAV:  14    -0.427599373029E+03   -0.12209E-05   -0.53754E-06  7050   0.221E-02
   1 F= -.42759937E+03 E0= -.42759937E+03  d E =-.317065E-15  mag=    48.0000
  in kB      -5.02202    -5.52822    -6.10599     0.03112     1.70348    -0.16251
  largest force 13.2 meV/Å
point 22
DAV:  14    -0.427599396923E+03   -0.12580E-05   -0.51308E-06  7065   0.148E-02
   1 F= -.42759940E+03 E0= -.42759940E+03  d E =-.236560E-15  mag=    48.0000
  in kB      -5.05499    -5.52507    -6.11501     0.03116     1.71686    -0.18154
  largest force 4.6 meV/Å
point 23
DAV:  14    -0.427599399067E+03    0.72490E-06   -0.10882E-06  5055   0.915E-03
   1 F= -.42759940E+03 E0= -.42759940E+03  d E =-.375623E-15  mag=    48.0000
  in kB      -5.02673    -5.50518    -6.08386     0.02909     1.72206    -0.18762
  largest force 3.7 meV/Å
```

Strain 5 is ε₅ = 1.5% in Voigt's notation. Its points were:

```
point 1
DAV:  62    -0.427578961719E+03   -0.16832E-05   -0.15731E-05  8448   0.380E-02
   1 F= -.42757896E+03 E0= -.42757896E+03  d E =-.156543E-84  mag=    47.9999
  in kB      -6.18574    -4.87219    -4.23470     0.14625    -0.60631    -5.57865
  largest force 118.0 meV/Å
point 2
DAV:  29    -0.427591472504E+03   -0.20452E-05   -0.70289E-06  7744   0.190E-02
   1 F= -.42759147E+03 E0= -.42759147E+03  d E =-.750395E-67  mag=    48.0000
  in kB      -4.79821    -5.36126    -7.53755    -0.70010    -0.42593    -0.52826
  largest force 69.7 meV/Å
point 3
DAV:  16    -0.427594062493E+03   -0.16982E-05   -0.71028E-06  7984   0.257E-02
   1 F= -.42759406E+03 E0= -.42759406E+03  d E =-.336310E-66  mag=    48.0000
  in kB      -5.32715    -5.13318    -6.85463    -0.36982    -0.32379    -1.75296
  largest force 83.3 meV/Å
point 4
DAV:  61    -0.427593524778E+03   -0.14233E-05   -0.27190E-06  6720   0.118E-02
   1 F= -.42759352E+03 E0= -.42759352E+03  d E =-.745303E-70  mag=    47.9999
  in kB      -5.18816    -5.24670    -7.06031    -0.34298    -0.31078    -1.67847
  largest force 72.3 meV/Å
point 5
DAV:  38    -0.427295797138E+03   -0.10742E-05   -0.34830E-06  6864   0.158E-02
   1 F= -.42729580E+03 E0= -.42729580E+03  d E =-.319994E-17  mag=    48.0000
  in kB      -9.69647    -9.65037    -8.79319    -0.63854    -0.73884    -1.21469
  largest force 883.1 meV/Å
point 6
DAV:  20    -0.427592190366E+03    0.36118E-06   -0.16627E-06  6912   0.157E-02
   1 F= -.42759219E+03 E0= -.42759219E+03  d E =-.472563E-44  mag=    48.0000
  in kB      -5.04623    -5.12996    -6.52674    -0.51234    -0.50650    -1.85666
  largest force 108.5 meV/Å
point 7
DAV:  57    -0.427595714497E+03   -0.32534E-06   -0.19286E-05 10288   0.359E-02
   1 F= -.42759571E+03 E0= -.42759571E+03  d E =-.105985E-75  mag=    48.0000
  in kB      -5.45157    -5.28757    -6.65138    -0.38248    -0.41607    -2.03062
  largest force 32.9 meV/Å
point 8
DAV:  14    -0.427595497208E+03   -0.81323E-07   -0.13121E-05  9072   0.192E-02
   1 F= -.42759550E+03 E0= -.42759550E+03  d E =-.148194E-69  mag=    48.0000
  in kB      -5.29998    -5.33127    -6.75038    -0.42185    -0.41573    -1.82793
  largest force 49.6 meV/Å
point 9
DAV:  14    -0.427596053205E+03   -0.12589E-05   -0.33306E-06  6528   0.170E-02
   1 F= -.42759605E+03 E0= -.42759605E+03  d E =-.354623E-66  mag=    48.0000
  in kB      -5.38945    -5.34702    -6.77468    -0.39075    -0.40666    -1.93726
  largest force 15.9 meV/Å
point 10
DAV:  14    -0.427596037901E+03   -0.17079E-05   -0.15586E-06  5680   0.133E-02
   1 F= -.42759604E+03 E0= -.42759604E+03  d E =-.237881E-63  mag=    48.0000
  in kB      -5.37928    -5.30019    -6.70789    -0.40249    -0.41450    -1.94940
  largest force 19.9 meV/Å
point 11
DAV:  14    -0.427596126005E+03   -0.14101E-05   -0.13217E-06  5240   0.162E-02
   1 F= -.42759613E+03 E0= -.42759613E+03  d E =-.264796E-61  mag=    48.0000
  in kB      -5.39669    -5.32451    -6.71499    -0.41227    -0.42155    -1.94254
  largest force 10.0 meV/Å
point 12
DAV:  67    -0.427595743593E+03   -0.39842E-06   -0.36309E-06  7224   0.192E-02
   1 F= -.42759574E+03 E0= -.42759574E+03  d E =-.243367E-72  mag=    48.0000
  in kB      -5.45729    -5.32143    -6.58912    -0.39420    -0.42536    -2.02014
  largest force 14.0 meV/Å
point 13
DAV:  14    -0.427595820561E+03   -0.10572E-05   -0.21263E-06  6616   0.273E-02
   1 F= -.42759582E+03 E0= -.42759582E+03  d E =-.409673E-65  mag=    48.0000
  in kB      -5.28994    -5.23954    -6.67851    -0.39595    -0.42513    -1.92877
  largest force 24.7 meV/Å
point 14
DAV:  16    -0.427595913059E+03    0.44599E-06   -0.23530E-06  5624   0.173E-02
   1 F= -.42759591E+03 E0= -.42759591E+03  d E =-.836636E-60  mag=    48.0000
  in kB      -5.12900    -5.07822    -6.44296    -0.41560    -0.43009    -1.94616
  largest force 11.9 meV/Å
point 15
DAV:  29    -0.427595842217E+03   -0.20555E-05   -0.70079E-06  7408   0.262E-02
   1 F= -.42759584E+03 E0= -.42759584E+03  d E =-.493471E-55  mag=    48.0000
  in kB      -5.36976    -5.31183    -6.62394    -0.43598    -0.43189    -1.99799
  largest force 21.4 meV/Å
point 16
DAV:  14    -0.427596132624E+03   -0.12951E-05   -0.19932E-06  5592   0.156E-02
   1 F= -.42759613E+03 E0= -.42759613E+03  d E =-.941354E-54  mag=    48.0000
  in kB      -5.40671    -5.32602    -6.67786    -0.42156    -0.42195    -1.98223
  largest force 5.5 meV/Å
point 17
DAV:  14    -0.427596063194E+03   -0.17450E-06   -0.16957E-06  5352   0.153E-02
   1 F= -.42759606E+03 E0= -.42759606E+03  d E =-.741929E-53  mag=    48.0000
  in kB      -5.38934    -5.31061    -6.72264    -0.41916    -0.41444    -1.94171
  largest force 12.9 meV/Å
point 18
DAV:  14    -0.427596117807E+03   -0.13951E-05   -0.17572E-06  5440   0.154E-02
   1 F= -.42759612E+03 E0= -.42759612E+03  d E =-.112783E-51  mag=    48.0000
  in kB      -5.35318    -5.30606    -6.69145    -0.41339    -0.41888    -1.95158
  largest force 8.2 meV/Å
point 19
DAV:  16    -0.427596059486E+03    0.19525E-05   -0.25641E-06  6144   0.235E-02
   1 F= -.42759606E+03 E0= -.42759606E+03  d E =-.134879E-51  mag=    48.0000
  in kB      -5.40594    -5.33654    -6.66050    -0.40971    -0.44281    -2.00506
  largest force 15.6 meV/Å
point 20
DAV:  85    -0.427595469274E+03   -0.31006E-06   -0.61799E-06  7360   0.167E-02
   1 F= -.42759547E+03 E0= -.42759547E+03  d E =-.702768E-71  mag=    48.0001
  in kB      -5.37186    -5.33249    -6.55819    -0.40053    -0.38738    -2.00321
  largest force 18.5 meV/Å
point 21
DAV:  14    -0.427595599367E+03   -0.16007E-05   -0.23289E-06  6984   0.157E-02
   1 F= -.42759560E+03 E0= -.42759560E+03  d E =-.200800E-66  mag=    48.0000
  in kB      -5.36889    -5.30540    -6.73816    -0.42560    -0.40445    -1.90761
  largest force 21.9 meV/Å
point 22
DAV:  16    -0.427595814459E+03   -0.15246E-05   -0.15298E-05  9048   0.203E-02
   1 F= -.42759581E+03 E0= -.42759581E+03  d E =-.738629E-62  mag=    48.0000
  in kB      -4.94744    -4.89797    -6.25550    -0.41426    -0.41896    -1.95037
  largest force 10.7 meV/Å
point 23
DAV:  27    -0.427595821238E+03   -0.69974E-06   -0.29639E-06  6344   0.125E-02
   1 F= -.42759582E+03 E0= -.42759582E+03  d E =-.139969E-56  mag=    48.0000
  in kB      -5.31350    -5.24927    -6.62462    -0.41757    -0.42251    -1.94428
  largest force 10.7 meV/Å
point 24
DAV:  68    -0.427595444206E+03   -0.11901E-05   -0.49209E-06  7304   0.154E-02
   1 F= -.42759544E+03 E0= -.42759544E+03  d E =-.255146E-59  mag=    48.0000
  in kB      -5.44421    -5.48714    -6.69241    -0.40176    -0.39970    -1.96886
  largest force 13.0 meV/Å
point 25
DAV:  21    -0.427595849315E+03   -0.14821E-05   -0.69852E-06  7568   0.152E-02
   1 F= -.42759585E+03 E0= -.42759585E+03  d E =-.195579E-50  mag=    48.0000
  in kB      -5.37381    -5.32989    -6.68651    -0.41994    -0.41592    -1.94819
  largest force 11.4 meV/Å
point 26
DAV:  15    -0.427595903454E+03    0.67960E-06   -0.17687E-06  6008   0.139E-02
   1 F= -.42759590E+03 E0= -.42759590E+03  d E =-.762811E-47  mag=    48.0000
  in kB      -5.37948    -5.31572    -6.70575    -0.42364    -0.42601    -1.94118
  largest force 11.2 meV/Å
```

Strain 5 reversed is ε₅ = −1.5% in Voigt's notation. Its points were:

```
point 1
DAV:  86    -0.427579504942E+03    0.11859E-05   -0.32598E-06  7680   0.121E-02
   1 F= -.42757950E+03 E0= -.42757950E+03  d E =-.179960E-20  mag=    48.0000
  in kB      -3.69768    -5.57354    -5.63351    -0.03010     0.68448     5.33993
  largest force 145.8 meV/Å
point 2
DAV:  32    -0.427592269668E+03   -0.18993E-05   -0.37444E-06  7860   0.141E-02
   1 F= -.42759227E+03 E0= -.42759227E+03  d E =-.844558E-20  mag=    48.0000
  in kB      -5.11679    -5.04133    -2.63168     0.61858     0.51986     0.33767
  largest force 68.4 meV/Å
point 3
DAV:  16    -0.427595660206E+03    0.26999E-06   -0.29201E-06  7890   0.161E-02
   1 F= -.42759566E+03 E0= -.42759566E+03  d E =-.164180E-16  mag=    48.0000
  in kB      -5.27664    -5.37191    -3.79762     0.34082     0.41312     1.72287
  largest force 52.7 meV/Å
point 4
DAV:  12    -0.427593124110E+03    0.14708E-05   -0.24249E-06  8370   0.200E-02
   1 F= -.42759312E+03 E0= -.42759312E+03  d E =-.716710E-19  mag=    48.0000
  in kB      -4.24839    -4.77088    -3.83490     0.35543     0.49701     2.40219
  largest force 101.4 meV/Å
point 5
DAV:  15    -0.427596890937E+03   -0.70635E-06   -0.21378E-05 11100   0.216E-02
   1 F= -.42759689E+03 E0= -.42759689E+03  d E =-.211432E-16  mag=    48.0000
  in kB      -5.01526    -5.25699    -3.72207     0.40246     0.50731     1.81805
  largest force 22.2 meV/Å
point 6
DAV:  17    -0.427596861456E+03   -0.18349E-05   -0.96030E-06  9405   0.174E-02
   1 F= -.42759686E+03 E0= -.42759686E+03  d E =-.468160E-16  mag=    48.0000
  in kB      -4.81691    -5.12831    -3.54764     0.38713     0.46910     1.76171
  largest force 24.1 meV/Å
point 7
DAV:  17    -0.427597048801E+03   -0.40097E-06   -0.31407E-06  6855   0.171E-02
   1 F= -.42759705E+03 E0= -.42759705E+03  d E =-.791446E-16  mag=    48.0000
  in kB      -4.89655    -5.14107    -3.66929     0.39572     0.46679     1.78667
  largest force 19.1 meV/Å
point 8
DAV:  15    -0.427597031435E+03   -0.15953E-05   -0.81564E-06  8235   0.147E-02
   1 F= -.42759703E+03 E0= -.42759703E+03  d E =-.555273E-15  mag=    48.0000
  in kB      -4.96986    -5.20394    -3.66040     0.38738     0.51480     1.80313
  largest force 15.9 meV/Å
point 9
DAV:  15    -0.427597104530E+03   -0.59228E-06   -0.33583E-06  7500   0.110E-02
   1 F= -.42759710E+03 E0= -.42759710E+03  d E =-.791883E-15  mag=    48.0000
  in kB      -4.89878    -5.15296    -3.61992     0.39214     0.49180     1.78417
  largest force 8.5 meV/Å
point 10
DAV:  15    -0.427597030923E+03   -0.16498E-05   -0.35851E-06  6255   0.135E-02
   1 F= -.42759703E+03 E0= -.42759703E+03  d E =-.738413E-15  mag=    48.0000
  in kB      -4.80268    -5.12785    -3.62098     0.41119     0.47339     1.78480
  largest force 21.1 meV/Å
point 11
DAV:  14    -0.427597116680E+03   -0.28850E-06   -0.80648E-07  5760   0.107E-02
   1 F= -.42759712E+03 E0= -.42759712E+03  d E =-.263447E-14  mag=    48.0000
  in kB      -4.88167    -5.13604    -3.62262     0.39405     0.50477     1.80160
  largest force 10.6 meV/Å
point 12
DAV:  14    -0.427597110118E+03   -0.21817E-05   -0.20283E-05  8250   0.219E-02
   1 F= -.42759711E+03 E0= -.42759711E+03  d E =-.502904E-14  mag=    48.0000
  in kB      -4.90374    -5.15786    -3.63773     0.39053     0.50933     1.79951
  largest force 10.7 meV/Å
point 13
DAV:  14    -0.427597143425E+03   -0.13243E-05   -0.14932E-05  7425   0.210E-02
   1 F= -.42759714E+03 E0= -.42759714E+03  d E =-.507823E-14  mag=    48.0000
  in kB      -4.85766    -5.14077    -3.61568     0.40410     0.48557     1.79122
  largest force 5.0 meV/Å
point 14
DAV:  15    -0.427597150947E+03   -0.16860E-05   -0.13293E-05  8865   0.149E-02
   1 F= -.42759715E+03 E0= -.42759715E+03  d E =-.766640E-14  mag=    48.0000
  in kB      -4.86703    -5.12193    -3.60656     0.40555     0.47932     1.78540
  largest force 4.1 meV/Å
```

Strain 6 is ε₆ = 1.5% in Voigt's notation. Its points were:

```
point 1
DAV:  65    -0.427588387128E+03    0.48104E-06   -0.19705E-05  9232   0.316E-02
   1 F= -.42758839E+03 E0= -.42758839E+03  d E =-.989500E-76  mag=    48.0000
  in kB      -5.68245    -4.84352    -5.90506    -3.58369     0.35233     0.10712
  largest force 59.1 meV/Å
point 2
DAV:  26    -0.427592530525E+03   -0.18812E-05   -0.59948E-06  7832   0.184E-02
   1 F= -.42759253E+03 E0= -.42759253E+03  d E =-.527459E-68  mag=    48.0000
  in kB      -4.61903    -7.54933    -5.43586    -1.35514    -0.30421    -0.74947
  largest force 83.9 meV/Å
point 3
DAV: 114    -0.427587536338E+03   -0.11447E-04   -0.25276E-05  8775   0.348E-02
   1 F= -.42758754E+03 E0= -.42758754E+03  d E =-.423727E-19  mag=    48.0003
  in kB      -4.73370    -7.09522    -4.99138    -1.13225    -0.51951    -0.98952
  largest force 93.8 meV/Å
point 4
DAV:  59    -0.427580787111E+03    0.68801E-06   -0.70085E-06 10950   0.148E-02
   1 F= -.42758079E+03 E0= -.42758079E+03  d E =-.276593E-25  mag=    48.0000
  in kB      -6.67859    -7.16120    -6.21254    -2.67344     0.02935    -0.21539
  largest force 189.0 meV/Å
point 5
DAV:  39    -0.427568264477E+03    0.73227E-06   -0.62511E-06  7350   0.161E-02
   1 F= -.42756826E+03 E0= -.42756826E+03  d E =-.756870E-29  mag=    48.0000
  in kB      -4.60550    -7.66805    -6.36949    -1.19362    -0.30576    -0.50669
  largest force 407.1 meV/Å
point 6
DAV:  15    -0.427594578738E+03    0.12813E-05   -0.44312E-06  9045   0.206E-02
   1 F= -.42759458E+03 E0= -.42759458E+03  d E =-.144028E-18  mag=    48.0000
  in kB      -5.75495    -7.09482    -6.00814    -2.06966    -0.07427    -0.39329
  largest force 53.6 meV/Å
point 7
DAV:  31    -0.427594283746E+03    0.35748E-06   -0.41965E-06  8130   0.201E-02
   1 F= -.42759428E+03 E0= -.42759428E+03  d E =-.176401E-18  mag=    48.0000
  in kB      -5.49299    -6.88386    -5.86517    -1.94755    -0.11807    -0.49033
  largest force 118.6 meV/Å
point 8
DAV:  14    -0.427595598132E+03   -0.23118E-06   -0.91934E-06  8325   0.235E-02
   1 F= -.42759560E+03 E0= -.42759560E+03  d E =-.240755E-17  mag=    48.0000
  in kB      -5.39374    -6.97472    -5.81422    -2.04009    -0.07484    -0.38806
  largest force 14.3 meV/Å
point 9
DAV:  14    -0.427595568496E+03   -0.21954E-05   -0.61990E-06  9375   0.138E-02
   1 F= -.42759557E+03 E0= -.42759557E+03  d E =-.284964E-17  mag=    48.0000
  in kB      -5.55483    -6.78937    -5.67556    -1.98171    -0.06953    -0.55793
  largest force 32.4 meV/Å
point 10
DAV:  14    -0.427595775867E+03    0.33085E-06   -0.10670E-05  7020   0.210E-02
   1 F= -.42759578E+03 E0= -.42759578E+03  d E =-.600191E-17  mag=    48.0000
  in kB      -5.51254    -6.87400    -5.77833    -2.00780    -0.06889    -0.44495
  largest force 7.6 meV/Å
point 11
DAV:  14    -0.427595720302E+03   -0.21943E-05   -0.34360E-06  6765   0.171E-02
   1 F= -.42759572E+03 E0= -.42759572E+03  d E =-.141350E-16  mag=    48.0000
  in kB      -5.46966    -6.91302    -5.78701    -2.01023    -0.08965    -0.42316
  largest force 9.5 meV/Å
point 12
DAV:  14    -0.427595795749E+03   -0.12168E-05   -0.27226E-06  6390   0.124E-02
   1 F= -.42759580E+03 E0= -.42759580E+03  d E =-.294234E-16  mag=    48.0000
  in kB      -5.47912    -6.86951    -5.75221    -2.00515    -0.07586    -0.44932
  largest force 4.2 meV/Å
point 13
DAV:  16    -0.427595811703E+03   -0.38291E-06   -0.10078E-06  5175   0.915E-03
   1 F= -.42759581E+03 E0= -.42759581E+03  d E =-.456516E-16  mag=    48.0000
  in kB      -5.44697    -6.87433    -5.78114    -2.00644    -0.07330    -0.42144
  largest force 3.4 meV/Å
```

Strain 6 reversed is ε₆ = −1.5% in Voigt's notation. Its points were:

```
point 1
DAV:  71    -0.427588755587E+03   -0.10351E-05   -0.51763E-06  7710   0.157E-02
   1 F= -.42758876E+03 E0= -.42758876E+03  d E =-.813798E-22  mag=    48.0000
  in kB      -4.68002    -5.54394    -4.54451     3.55672    -0.24726    -0.08842
  largest force 59.7 meV/Å
point 2
DAV:  12    -0.427592660503E+03   -0.11167E-05   -0.51478E-06  9075   0.225E-02
   1 F= -.42759266E+03 E0= -.42759266E+03  d E =-.847352E-20  mag=    48.0000
  in kB      -5.67168    -2.56515    -5.02230     1.12821     0.39618     0.70598
  largest force 89.8 meV/Å
point 3
DAV:  13    -0.427595153839E+03   -0.42703E-07   -0.58106E-06  8055   0.262E-02
   1 F= -.42759515E+03 E0= -.42759515E+03  d E =-.765749E-21  mag=    48.0000
  in kB      -4.85403    -3.04657    -4.80140     1.72834     0.27469     0.44616
  largest force 84.4 meV/Å
point 4
DAV:  12    -0.427595117639E+03    0.32545E-06   -0.14052E-06  7650   0.163E-02
   1 F= -.42759512E+03 E0= -.42759512E+03  d E =-.669062E-16  mag=    48.0000
  in kB      -4.75400    -4.11958    -4.46676     2.29724     0.01998     0.29544
  largest force 48.0 meV/Å
point 5
DAV:  14    -0.427596002398E+03   -0.87244E-06   -0.74222E-06  8400   0.175E-02
   1 F= -.42759600E+03 E0= -.42759600E+03  d E =-.152214E-16  mag=    48.0000
  in kB      -4.85082    -3.49962    -4.60725     2.00804     0.13418     0.38309
  largest force 43.7 meV/Å
point 6
DAV:  14    -0.427595824423E+03   -0.21116E-05   -0.36164E-06  6585   0.158E-02
   1 F= -.42759582E+03 E0= -.42759582E+03  d E =-.345150E-16  mag=    48.0000
  in kB      -5.18298    -3.10164    -4.96220     1.71181     0.28481     0.48829
  largest force 67.5 meV/Å
point 7
DAV:  14    -0.427596437891E+03   -0.14351E-05   -0.12304E-06  6120   0.133E-02
   1 F= -.42759644E+03 E0= -.42759644E+03  d E =-.555199E-15  mag=    48.0000
  in kB      -4.94092    -3.44887    -4.70627     1.94728     0.18608     0.40087
  largest force 10.9 meV/Å
point 8
DAV:  15    -0.427596401221E+03   -0.58433E-06   -0.22056E-06  6315   0.116E-02
   1 F= -.42759640E+03 E0= -.42759640E+03  d E =-.161433E-14  mag=    48.0000
  in kB      -4.99258    -3.48126    -4.77814     1.90944     0.16314     0.43851
  largest force 18.3 meV/Å
point 9
DAV:  14    -0.427596479414E+03   -0.27847E-06   -0.17718E-06  5760   0.133E-02
   1 F= -.42759648E+03 E0= -.42759648E+03  d E =-.358197E-14  mag=    48.0000
  in kB      -4.97152    -3.43248    -4.70042     1.92719     0.17409     0.39442
  largest force 4.2 meV/Å
point 10
DAV:  14    -0.427596365881E+03   -0.14463E-05   -0.10552E-06  6120   0.140E-02
   1 F= -.42759637E+03 E0= -.42759637E+03  d E =-.784601E-14  mag=    48.0000
  in kB      -4.92418    -3.43417    -4.69290     1.94457     0.20588     0.41552
  largest force 17.4 meV/Å
point 11
DAV:  14    -0.427596481963E+03   -0.15625E-06   -0.29069E-06  6300   0.154E-02
   1 F= -.42759648E+03 E0= -.42759648E+03  d E =-.954387E-14  mag=    48.0000
  in kB      -4.98050    -3.48479    -4.75175     1.93474     0.16708     0.41510
  largest force 6.3 meV/Å
point 12
DAV:  14    -0.427596471621E+03   -0.34662E-06   -0.15440E-06  5715   0.108E-02
   1 F= -.42759647E+03 E0= -.42759647E+03  d E =-.146261E-13  mag=    48.0000
  in kB      -4.97770    -3.45998    -4.71817     1.94111     0.17649     0.39449
  largest force 4.8 meV/Å
point 13
DAV:  14    -0.427596473115E+03   -0.11105E-06   -0.79279E-07  5040   0.889E-03
   1 F= -.42759647E+03 E0= -.42759647E+03  d E =-.190690E-13  mag=    48.0000
  in kB      -4.96833    -3.44824    -4.69717     1.94171     0.17817     0.38864
  largest force 3.4 meV/Å
```

Strain at half size is ε₆ = 0.75% in Voigt's notation. Its points were:

```
point 1
DAV:  65    -0.427601025369E+03   -0.19226E-05   -0.68203E-06  7440   0.252E-02
   1 F= -.42760103E+03 E0= -.42760103E+03  d E =-.819570E-76  mag=    48.0000
  in kB      -5.48646    -5.03060    -5.58811    -1.78524     0.17033     0.02770
  largest force 30.0 meV/Å
point 2
DAV:  12    -0.427601948534E+03    0.18261E-05   -0.23923E-06  6848   0.181E-02
   1 F= -.42760195E+03 E0= -.42760195E+03  d E =-.975413E-67  mag=    48.0000
  in kB      -4.94582    -6.40672    -5.32007    -0.61013    -0.14164    -0.37787
  largest force 44.1 meV/Å
point 3
DAV:   9    -0.427602449592E+03   -0.21416E-05   -0.85402E-06  8544   0.276E-02
   1 F= -.42760245E+03 E0= -.42760245E+03  d E =-.971667E-60  mag=    48.0000
  in kB      -5.49179    -6.38611    -5.57822    -0.86625    -0.07308    -0.26691
  largest force 66.8 meV/Å
point 4
DAV:  13    -0.427602536294E+03    0.19507E-05   -0.16405E-06  6392   0.181E-02
   1 F= -.42760254E+03 E0= -.42760254E+03  d E =-.626849E-55  mag=    48.0000
  in kB      -5.48447    -5.73940    -5.64729    -1.15416     0.05325    -0.14471
  largest force 34.5 meV/Å
point 5
DAV:  14    -0.427602798995E+03   -0.12915E-05   -0.15584E-06  6128   0.152E-02
   1 F= -.42760280E+03 E0= -.42760280E+03  d E =-.674864E-49  mag=    48.0000
  in kB      -5.33735    -6.04906    -5.51207    -1.02607    -0.02354    -0.22901
  largest force 17.0 meV/Å
point 6
DAV:  14    -0.427602833425E+03    0.14367E-05   -0.32727E-06  5800   0.196E-02
   1 F= -.42760283E+03 E0= -.42760283E+03  d E =-.164043E-45  mag=    48.0000
  in kB      -5.36919    -6.18949    -5.53973    -0.95842    -0.05551    -0.24904
  largest force 8.3 meV/Å
point 7
DAV:  14    -0.427602854367E+03    0.25677E-07   -0.75921E-07  5160   0.153E-02
   1 F= -.42760285E+03 E0= -.42760285E+03  d E =-.314049E-43  mag=    48.0000
  in kB      -5.37751    -6.06061    -5.53174    -1.01026    -0.02853    -0.21915
  largest force 6.8 meV/Å
point 8
DAV:  67    -0.427602840430E+03   -0.15013E-05   -0.52590E-06  7288   0.347E-02
   1 F= -.42760284E+03 E0= -.42760284E+03  d E =-.602698E-64  mag=    48.0000
  in kB      -5.35545    -6.03546    -5.51709    -1.03065    -0.01414    -0.21513
  largest force 4.2 meV/Å
point 9
DAV:  14    -0.427602842297E+03   -0.10721E-06   -0.18804E-06  5520   0.169E-02
   1 F= -.42760284E+03 E0= -.42760284E+03  d E =-.420903E-55  mag=    48.0000
  in kB      -5.36756    -6.12423    -5.51340    -0.98735    -0.03205    -0.24560
  largest force 10.4 meV/Å
point 10
DAV:  14    -0.427602861791E+03   -0.25177E-06   -0.11129E-06  5216   0.140E-02
   1 F= -.42760286E+03 E0= -.42760286E+03  d E =-.300335E-52  mag=    48.0000
  in kB      -5.35400    -6.08891    -5.51665    -0.99969    -0.03082    -0.22624
  largest force 4.9 meV/Å
point 11
DAV:  14    -0.427602863322E+03   -0.93292E-07   -0.20617E-07  4856   0.698E-03
   1 F= -.42760286E+03 E0= -.42760286E+03  d E =-.398137E-51  mag=    48.0000
  in kB      -5.33287    -6.07585    -5.50798    -1.00075    -0.03168    -0.22203
  largest force 4.3 meV/Å
```

Strain at half size reversed is ε₆ = −0.75% in Voigt's notation. Its points were:

```
point 1
DAV:  66    -0.427590157202E+03    0.70339E-06   -0.13847E-06  5488   0.162E-02
   1 F= -.42759016E+03 E0= -.42759016E+03  d E =-.199493E-58  mag=    48.0001
  in kB      -4.72836    -5.93021    -3.66558     1.87027    -0.09045    -0.93779
  largest force 171.5 meV/Å
point 2
DAV:  38    -0.427590856590E+03    0.18521E-05   -0.14401E-05  7704   0.317E-02
   1 F= -.42759086E+03 E0= -.42759086E+03  d E =-.520354E-45  mag=    48.0000
  in kB      -5.55421    -4.18692    -5.12965     0.19821    -0.05649     0.54773
  largest force 196.3 meV/Å
point 3
DAV:  31    -0.427597076353E+03    0.77222E-06   -0.37307E-06  7584   0.210E-02
   1 F= -.42759708E+03 E0= -.42759708E+03  d E =-.738984E-48  mag=    48.0000
  in kB      -5.07929    -3.79387    -4.89464     0.62559    -0.01496     0.23212
  largest force 63.7 meV/Å
point 4
DAV:  71    -0.427561855004E+03   -0.89484E-06   -0.20399E-06  6632   0.135E-02
   1 F= -.42756186E+03 E0= -.42756186E+03  d E =-.176699E-60  mag=    48.0001
  in kB      -4.55335    -3.58370    -5.50997     0.94307    -0.20056     1.32600
  largest force 183.1 meV/Å
point 5
DAV:  48    -0.427577916152E+03   -0.24035E-06   -0.91345E-06  8024   0.249E-02
   1 F= -.42757792E+03 E0= -.42757792E+03  d E =-.575702E-38  mag=    48.0000
  in kB      -5.97263    -5.07667    -5.02006     1.03014     0.10547    -0.63733
  largest force 289.1 meV/Å
point 6
DAV:  56    -0.427577501015E+03   -0.13036E-06   -0.87223E-06 10515   0.148E-02
   1 F= -.42757750E+03 E0= -.42757750E+03  d E =-.419555E-24  mag=    48.0001
  in kB      -6.13558    -5.23734    -4.92113     1.10977     0.04681    -0.72208
  largest force 291.7 meV/Å
point 7
DAV:  56    -0.427570481957E+03   -0.17492E-05   -0.12387E-06  7125   0.107E-02
   1 F= -.42757048E+03 E0= -.42757048E+03  d E =-.383822E-21  mag=    48.0000
  in kB      -4.45733    -4.02810    -5.07108     0.78799     0.22320     0.73790
  largest force 366.3 meV/Å
point 8
DAV:  24    -0.427596528934E+03   -0.16573E-05   -0.38701E-06  8115   0.117E-02
   1 F= -.42759653E+03 E0= -.42759653E+03  d E =-.168918E-16  mag=    48.0000
  in kB      -5.48719    -4.52501    -5.18800     0.83445     0.21443    -0.02432
  largest force 84.6 meV/Å
point 9
DAV:  27    -0.427601767387E+03   -0.10662E-05   -0.36832E-06  8025   0.149E-02
   1 F= -.42760177E+03 E0= -.42760177E+03  d E =-.152475E-15  mag=    48.0000
  in kB      -5.00751    -4.42071    -4.89197     0.99035     0.08157     0.23499
  largest force 61.5 meV/Å
point 10
DAV:  27    -0.427602462161E+03    0.16364E-05   -0.11512E-05  8280   0.231E-02
   1 F= -.42760246E+03 E0= -.42760246E+03  d E =-.134489E-15  mag=    48.0000
  in kB      -5.09607    -4.36192    -5.03151     1.02154     0.06569     0.20504
  largest force 57.0 meV/Å
point 11
DAV:  14    -0.427602986133E+03   -0.15798E-05   -0.44789E-06  7170   0.149E-02
   1 F= -.42760299E+03 E0= -.42760299E+03  d E =-.212516E-14  mag=    48.0000
  in kB      -5.16139    -4.35785    -4.93012     0.91904     0.08351     0.17972
  largest force 29.8 meV/Å
point 12
DAV:  15    -0.427603058307E+03   -0.10914E-08   -0.27573E-06  7440   0.137E-02
   1 F= -.42760306E+03 E0= -.42760306E+03  d E =-.634495E-15  mag=    48.0000
  in kB      -5.10579    -4.41478    -4.98437     0.96517     0.08217     0.18350
  largest force 24.0 meV/Å
point 13
DAV:  15    -0.427603164226E+03   -0.10281E-05   -0.20604E-06  6105   0.114E-02
   1 F= -.42760316E+03 E0= -.42760316E+03  d E =-.150616E-14  mag=    48.0000
  in kB      -5.12245    -4.40041    -4.98532     0.96834     0.06841     0.19127
  largest force 8.6 meV/Å
point 14
DAV:  14    -0.427603155559E+03   -0.21635E-05   -0.12782E-06  5820   0.147E-02
   1 F= -.42760316E+03 E0= -.42760316E+03  d E =-.281511E-14  mag=    48.0000
  in kB      -5.10968    -4.35670    -4.97342     0.95122     0.07976     0.21595
  largest force 14.1 meV/Å
point 15
DAV:  14    -0.427603189242E+03   -0.19607E-05   -0.50682E-06  6480   0.159E-02
   1 F= -.42760319E+03 E0= -.42760319E+03  d E =-.307717E-14  mag=    48.0000
  in kB      -5.12835    -4.38732    -4.97421     0.95858     0.08203     0.18334
  largest force 4.9 meV/Å
point 16
DAV:  15    -0.427603155743E+03   -0.85932E-06   -0.27855E-06  6240   0.128E-02
   1 F= -.42760316E+03 E0= -.42760316E+03  d E =-.265073E-14  mag=    48.0000
  in kB      -5.08427    -4.39348    -4.96519     0.97815     0.07952     0.18320
  largest force 12.5 meV/Å
point 17
DAV:  14    -0.427603200648E+03   -0.20090E-05   -0.43889E-06  6480   0.165E-02
   1 F= -.42760320E+03 E0= -.42760320E+03  d E =-.495517E-14  mag=    48.0000
  in kB      -5.13997    -4.39304    -5.00093     0.96140     0.07485     0.19912
  largest force 7.7 meV/Å
point 18
DAV:  14    -0.427603193596E+03   -0.76050E-06   -0.11429E-06  5760   0.128E-02
   1 F= -.42760319E+03 E0= -.42760319E+03  d E =-.740482E-14  mag=    48.0000
  in kB      -5.10224    -4.37016    -4.97643     0.95286     0.08527     0.20852
  largest force 6.9 meV/Å
point 19
DAV:  14    -0.427603203334E+03   -0.14622E-06   -0.39310E-06  6240   0.128E-02
   1 F= -.42760320E+03 E0= -.42760320E+03  d E =-.633126E-14  mag=    48.0000
  in kB      -5.08594    -4.36808    -4.94857     0.96799     0.08038     0.17978
  largest force 6.7 meV/Å
point 20
DAV:  14    -0.427603190612E+03   -0.21328E-06   -0.32062E-06  6480   0.125E-02
   1 F= -.42760319E+03 E0= -.42760319E+03  d E =-.570608E-14  mag=    48.0000
  in kB      -5.09981    -4.37285    -4.96452     0.97391     0.08111     0.18708
  largest force 8.2 meV/Å
point 21
DAV:  14    -0.427603197769E+03   -0.42054E-06   -0.95002E-07  5760   0.112E-02
   1 F= -.42760320E+03 E0= -.42760320E+03  d E =-.887140E-14  mag=    48.0000
  in kB      -5.12691    -4.37754    -4.97747     0.96208     0.08710     0.18201
  largest force 7.1 meV/Å
point 22
DAV:  14    -0.427603197580E+03    0.10496E-06   -0.13583E-07  5040   0.511E-03
   1 F= -.42760320E+03 E0= -.42760320E+03  d E =-.100443E-13  mag=    48.0000
  in kB      -5.11779    -4.37257    -4.97773     0.96183     0.08861     0.18628
  largest force 5.1 meV/Å
```

With a finite basis, VASP's normal stresses carry an offset, which its energies don't, and which falls as one over the volume. It can be read from any strain that changes the volume, provided that both its cells settled and stayed in the same state. Between the two signs, Simpson's rule gives the work per volume as (σ₊ + 4σ₀ + σ₋)·ε/3, and the excess of that over the rise in energy per volume, divided by the change in relative volume, is the offset.

| strain | work (MPa) | rise in energy (MPa) | change in relative volume | offset (GPa) |
| --- | --- | --- | --- | --- |
| 3 | 10.42 | -0.07 | 0.020 | 0.524 |

That offset, 0.524 GPa, times the unstrained volume over the cell's own, is taken off every normal stress from here on. That leaves the unstrained cell with a stress of -0.002 0.000 0.002 -0.002 0.002 0.001 GPa.

In a strained cell the atoms did not settle, and a force of 26 meV/Å was left after 29 points.

### Ordering 2 of polymorph F3, which stands for 36% of the weight at 300 K

The calculations are in VASP, with the projector augmented-wave method, plane waves up to 600 eV and r²SCAN+rVV10 with a Hubbard U of 2.5 eV on Fe's d shell (fitted to HSE06's moment), 1.7 eV on Mn's d shell (fitted to HSE06's moment) and 1.5 eV on V's d shell (fitted to half of HSE06's gap). The cell has 22 atoms, and its k-mesh is 4×3×2, centred on Γ. There is no spin–orbit coupling. Every distorted cell keeps that mesh and the same Fourier grids, of which the finer is 128×144×288, so that the errors of the grids cancel between cells. VASP calculates one fixed geometry at a time, which is called a point, and a quasi-Newton optimiser outside it moves the atoms between points, with a first guess at the curvatures that it corrects as it goes. The U comes from a separate calculation on this compound, and is held fixed as the cell is strained. No error bar here covers its uncertainty. The spins are in the lowest collinear order that fits this cell. A larger cell may hold a lower one. The cell's moment is 4.00 μB, and the moments within the atoms' spheres are 1.75, 1.75 μB on V, 4.44, 4.44 μB on Mn and -4.10, -4.10 μB on Fe.

The U and these settings move the minimum a little, so the cell was relaxed again, from where an earlier relaxation had ended, and then the atoms alone. The points' volumes were 502.15, 512.24, 506.02, 506.12, 506.10, 506.01, 506.01, 506.01, 506.01, 506.01, 506.01, 506.01, 506.01 and 506.01 Å³. The second is a deliberate change, which tests the stress against the energy. A soft crystal's stress depends strongly on where its atoms sit, so the limit on forces is 3 meV/Å, or 6 after eight points. VASP's input for the last of these points was:

```
ENCUT = 600
PREC = Normal
LASPH = True
GGA_COMPAT = False
LMAXMIX = 6
LREAL = False
ISIF = 2
ALGO = Normal
EDIFF = 1.1e-06
NELM = 100
NELMIN = 14
NBANDS = 122
ISMEAR = 0
SIGMA = 0.03
NGXF = 128
NGYF = 144
NGZF = 288
NGX = 40
NGY = 48
NGZ = 90
AMIX = 0.2
AMIX_MAG = 0.6
BMIX_MAG = 0.3
AMIN = 0.03
ISPIN = 2
MAGMOM = 0.0 0.0 0.0 0.0 0.0 0.0 0.0 0.0 0.0 0.0 0.0 0.0 0.0 0.0 0.0 0.0 1.753 1.753 4.361 4.361 -3.987 -3.987
LDAU = True
LDAUTYPE = 2
LDAUL = -1 2 2 2
LDAUU = 0.0 1.5 1.7 2.5
LDAUJ = 0 0 0 0
METAGGA = R2SCAN
LUSE_VDW = True
IVDW_NL = 2
BPARAM = 11.95
CPARAM = 0.0093
```

At the first point the electrons settled in these cycles, whose columns are the step, the energy in eV, its change, the change of the band energy, the number of evaluations, and the residuals of the orbitals and of the density:

```
DAV:   1     0.481193756013E+04    0.48119E+04   -0.85241E+04  7944   0.224E+03
DAV:   2     0.973678003219E+03   -0.38383E+04   -0.36955E+04  9960   0.106E+03
DAV:   3    -0.157553651992E+02   -0.98943E+03   -0.92685E+03 13664   0.754E+02
DAV:   4    -0.229848767202E+03   -0.21409E+03   -0.20239E+03 13616   0.400E+02
DAV:   5    -0.277035186051E+03   -0.47186E+02   -0.46194E+02 13888   0.192E+02
DAV:   6    -0.289516286066E+03   -0.12481E+02   -0.12262E+02 13888   0.107E+02    0.362E+01
DAV:   7    -0.211762558732E+03    0.77754E+02   -0.12818E+02 13112   0.164E+02    0.196E+01
DAV:   8    -0.210220303078E+03    0.15423E+01   -0.56719E+01 13888   0.137E+02    0.135E+01
DAV:   9    -0.212347401403E+03   -0.21271E+01   -0.21970E+01 13888   0.399E+01    0.128E+01
DAV:  10    -0.213150806815E+03   -0.80341E+00   -0.67498E+00 13288   0.302E+01    0.107E+01
DAV:  11    -0.213524868400E+03   -0.37406E+00   -0.48451E+00 12768   0.211E+01    0.418E+00
DAV:  12    -0.213792850178E+03   -0.26798E+00   -0.14326E+00 13816   0.179E+01    0.310E+00
DAV:  13    -0.213846275840E+03   -0.53426E-01   -0.43942E-01 12840   0.971E+00    0.160E+00
DAV:  14    -0.213861533132E+03   -0.15257E-01   -0.16460E-01 13320   0.757E+00    0.843E-01
DAV:  15    -0.213864543209E+03   -0.30101E-02   -0.52280E-02 13832   0.175E+00    0.713E-01
DAV:  16    -0.213865773422E+03   -0.12302E-02   -0.21166E-02 13824   0.128E+00    0.309E-01
DAV:  17    -0.213867030134E+03   -0.12567E-02   -0.81063E-03 13688   0.859E-01    0.177E-01
DAV:  18    -0.213867263600E+03   -0.23347E-03   -0.31784E-03 13856   0.488E-01    0.805E-02
DAV:  19    -0.213867349029E+03   -0.85430E-04   -0.12516E-03 13632   0.259E-01    0.680E-02
DAV:  20    -0.213867445371E+03   -0.96342E-04   -0.55122E-04 13832   0.149E-01    0.481E-02
DAV:  21    -0.213867521963E+03   -0.76591E-04   -0.23892E-04 12736   0.105E-01    0.393E-02
DAV:  22    -0.213867595109E+03   -0.73146E-04   -0.16028E-04  9592   0.106E-01    0.345E-02
DAV:  23    -0.213867675661E+03   -0.80552E-04   -0.21342E-04 12080   0.120E-01    0.336E-02
DAV:  24    -0.213867737023E+03   -0.61362E-04   -0.14521E-04 11384   0.101E-01    0.311E-02
DAV:  25    -0.213867817976E+03   -0.80954E-04   -0.42835E-04 11936   0.187E-01    0.279E-02
DAV:  26    -0.213867885964E+03   -0.67987E-04   -0.34183E-04 11992   0.151E-01    0.241E-02
DAV:  27    -0.213867931578E+03   -0.45615E-04   -0.18499E-04 10992   0.117E-01    0.204E-02
DAV:  28    -0.213867962759E+03   -0.31181E-04   -0.21368E-04 11864   0.127E-01    0.172E-02
DAV:  29    -0.213867986227E+03   -0.23467E-04   -0.11575E-04 11032   0.864E-02    0.149E-02
DAV:  30    -0.213867998490E+03   -0.12263E-04   -0.31552E-05  9320   0.450E-02    0.129E-02
DAV:  31    -0.213868008385E+03   -0.98947E-05   -0.31531E-05  7920   0.597E-02    0.115E-02
DAV:  32    -0.213868021495E+03   -0.13110E-04   -0.76121E-05  9912   0.683E-02    0.119E-02
DAV:  33    -0.213868029007E+03   -0.75126E-05   -0.22615E-05  8696   0.328E-02    0.109E-02
DAV:  34    -0.213868034353E+03   -0.53461E-05   -0.87309E-06  6968   0.280E-02    0.105E-02
DAV:  35    -0.213868049450E+03   -0.15097E-04   -0.13748E-04  9864   0.906E-02    0.116E-02
DAV:  36    -0.213868057156E+03   -0.77055E-05   -0.25635E-05  9888   0.304E-02    0.963E-03
DAV:  37    -0.213868058990E+03   -0.18339E-05   -0.33334E-06  6344   0.251E-02    0.946E-03
DAV:  38    -0.213868060549E+03   -0.15598E-05   -0.12612E-05  7984   0.351E-02    0.129E-02
DAV:  39    -0.213868070978E+03   -0.10428E-04   -0.56330E-05 10368   0.604E-02    0.168E-02
DAV:  40    -0.213868076437E+03   -0.54592E-05   -0.26924E-05  8888   0.341E-02    0.181E-02
DAV:  41    -0.213868081863E+03   -0.54262E-05   -0.39934E-05  7400   0.530E-02    0.191E-02
DAV:  42    -0.213868088657E+03   -0.67937E-05   -0.55289E-05  9744   0.519E-02    0.190E-02
DAV:  43    -0.213868093380E+03   -0.47237E-05   -0.16577E-05  7944   0.291E-02    0.180E-02
DAV:  44    -0.213868094718E+03   -0.13380E-05   -0.32692E-06  6512   0.179E-02    0.173E-02
DAV:  45    -0.213868097500E+03   -0.27811E-05   -0.89342E-06  6152   0.282E-02    0.167E-02
DAV:  46    -0.213868101090E+03   -0.35908E-05   -0.19246E-05  7152   0.339E-02    0.159E-02
DAV:  47    -0.213868102384E+03   -0.12935E-05   -0.68134E-06  7872   0.211E-02    0.150E-02
DAV:  48    -0.213868102913E+03   -0.52918E-06   -0.88852E-07  4800   0.149E-02
```

For each point the next listing has VASP's last cycle, its energy in eV and its stress, and then the largest force. The stress is in kbar, in the order xx, yy, zz, xy, yz, zx, and is positive in compression. Below, stresses are multiplied by −0.1, to be in GPa and positive in tension, and are put in the order xx, yy, zz, yz, xz, xy.

```
point 1
DAV:  48    -0.213868102913E+03   -0.52918E-06   -0.88852E-07  4800   0.149E-02
   1 F= -.21386810E+03 E0= -.21386810E+03  d E =-.228483E-21  mag=     4.0000
  in kB       1.55436     0.28432     0.49094     0.10810     0.24912     0.15516
  largest force 134.7 meV/Å
point 2
DAV:  23    -0.213863217215E+03   -0.72716E-06   -0.79098E-07  4920   0.161E-02
   1 F= -.21386322E+03 E0= -.21386322E+03  d E =-.179445E-20  mag=     4.0000
  in kB      -1.33948    -2.65943    -2.31910     0.00758     0.15998     0.00583
  largest force 152.7 meV/Å
point 3
DAV:  43    -0.213879926887E+03    0.58060E-06   -0.42534E-06  4616   0.161E-02
   1 F= -.21387993E+03 E0= -.21387993E+03  d E =-.639043E-16  mag=     4.0000
  in kB      -5.55083    -5.69820    -4.99745    -0.43989     0.36459     0.17739
  largest force 100.4 meV/Å
point 4
DAV:  12    -0.213881990780E+03    0.15217E-06   -0.35270E-06  6744   0.251E-02
   1 F= -.21388199E+03 E0= -.21388199E+03  d E =-.159848E-13  mag=     4.0000
  in kB      -4.78219    -5.04272    -4.80158    -0.07892    -0.24838    -0.17219
  largest force 40.5 meV/Å
point 5
DAV:  12    -0.213882297194E+03    0.10669E-05   -0.19865E-06  6352   0.178E-02
   1 F= -.21388230E+03 E0= -.21388230E+03  d E =-.169582E-14  mag=     4.0000
  in kB      -4.91615    -4.70450    -4.87810     0.21177     0.09731     0.06188
  largest force 22.9 meV/Å
point 6
DAV:  11    -0.213882467372E+03    0.38697E-07   -0.11174E-06  5256   0.250E-02
   1 F= -.21388247E+03 E0= -.21388247E+03  d E =-.969263E-14  mag=     4.0000
  in kB      -4.87748    -4.88648    -4.89054     0.00072     0.04444     0.02760
  largest force 11.2 meV/Å
point 7
DAV:   5    -0.213882467078E+03    0.36169E-07   -0.49913E-07  4160   0.129E-02
   1 F= -.21388247E+03 E0= -.21388247E+03  d E =-.113352E-13  mag=     4.0000
  in kB      -4.83665    -4.86207    -4.86860    -0.01415     0.03724     0.02554
  largest force 13.4 meV/Å
point 8
DAV:   8    -0.213882488258E+03    0.37760E-06   -0.17248E-06  6000   0.225E-02
   1 F= -.21388249E+03 E0= -.21388249E+03  d E =-.119818E-13  mag=     4.0000
  in kB      -4.89965    -4.99993    -4.94185    -0.01219    -0.01995    -0.05443
  largest force 13.0 meV/Å
point 9
DAV:   7    -0.213882519346E+03   -0.68255E-06   -0.43145E-06  6824   0.286E-02
   1 F= -.21388252E+03 E0= -.21388252E+03  d E =-.221634E-13  mag=     4.0000
  in kB      -4.94649    -5.08805    -4.99578    -0.00834    -0.02917    -0.03962
  largest force 5.0 meV/Å
point 10
DAV:   8    -0.213882526186E+03    0.42034E-06   -0.11611E-06  5160   0.233E-02
   1 F= -.21388253E+03 E0= -.21388253E+03  d E =-.285386E-13  mag=     4.0000
  in kB      -4.98800    -5.13255    -5.01438    -0.00726    -0.00461    -0.01502
  largest force 7.6 meV/Å
point 11
DAV:  14    -0.213882536567E+03   -0.30158E-06   -0.13026E-06  5056   0.133E-02
   1 F= -.21388254E+03 E0= -.21388254E+03  d E =-.326879E-13  mag=     4.0000
  in kB      -4.98915    -5.09567    -5.03874    -0.00484     0.03228    -0.01057
  largest force 3.5 meV/Å
point 12
DAV:  14    -0.213882538005E+03   -0.20610E-06   -0.14943E-06  4832   0.125E-02
   1 F= -.21388254E+03 E0= -.21388254E+03  d E =-.454924E-13  mag=     4.0000
  in kB      -4.91069    -5.03424    -4.97644    -0.00598     0.00980    -0.01122
  largest force 6.3 meV/Å
point 13
DAV:  14    -0.213882545338E+03   -0.22818E-06   -0.15098E-06  5024   0.115E-02
   1 F= -.21388255E+03 E0= -.21388255E+03  d E =-.458442E-13  mag=     4.0000
  in kB      -4.94033    -5.06721    -4.99389    -0.00056    -0.00414    -0.00692
  largest force 2.4 meV/Å
point 14
DAV:  14    -0.213882546314E+03    0.48010E-07   -0.30793E-07  3784   0.886E-03
   1 F= -.21388255E+03 E0= -.21388255E+03  d E =-.519262E-13  mag=     4.0000
  in kB      -4.94973    -5.07324    -5.00736     0.00210    -0.00172    -0.00439
  largest force 1.8 meV/Å
```

The last point's cell, and its atoms' positions in Å and forces in eV/Å, follow. The atoms are in the order 16 Cl, 2 V, 2 Mn and 2 Fe.

```
  volume of cell :      506.01
      direct lattice vectors                 reciprocal lattice vectors
     6.188476849 -0.001442918  0.002371103     0.161591428  0.081588028  0.047619738
    -3.054253055  6.048068840  0.001913137     0.000030160  0.165350335  0.021906415
    -3.079921626 -1.790505034 13.519030967    -0.000028346 -0.000037709  0.073958347

 POSITION                                       TOTAL-FORCE (eV/Angst)
 -----------------------------------------------------------------------------------
      0.66194      0.05442      4.65686         0.000263      0.000268      0.000088
     -0.35010      2.11140      2.12366         0.000460     -0.000262     -0.000347
      0.40440      2.14472     11.39966        -0.000460      0.000262      0.000347
     -0.38103     -1.31794     10.55961         0.000118      0.000030      0.000242
      3.54060      0.60115      6.42766        -0.000313      0.000008      0.000032
     -2.40681      1.58893      9.65054        -0.000100      0.000305      0.000679
      2.46111      2.66719      3.87278         0.000100     -0.000305     -0.000679
      0.43533      5.57406      2.96370        -0.000118     -0.000030     -0.000242
      0.46122      1.05617      7.87880         0.000187     -0.000708      0.000628
     -0.40692      3.19995      5.64451        -0.000187      0.000708     -0.000628
     -2.47170      2.65440     13.00015         0.000163     -0.000221     -0.000038
      2.53668     -0.74886     12.18226         0.000284      0.000186     -0.000190
     -0.60763      4.20170      8.86645        -0.000263     -0.000268     -0.000088
     -3.48630      3.65497      7.09566         0.000313     -0.000008     -0.000032
      2.52600      1.60172      0.52316        -0.000163      0.000221      0.000038
     -2.48237      5.00498      1.34106        -0.000284     -0.000186      0.000190
     -1.48799      3.43542     10.88996        -0.000673     -0.000254     -0.001667
      1.54229      0.82071      2.63336         0.000673      0.000254      0.001667
      4.65777      0.29475      0.95491        -0.000096     -0.000794      0.000334
     -4.60347      3.96137     12.56840         0.000096      0.000794     -0.000334
      1.58074      1.90764      5.93423        -0.000373     -0.000626      0.000417
     -1.52644      2.34848      7.58908         0.000373      0.000626     -0.000417
 -----------------------------------------------------------------------------------
    total drift:                                0.000000      0.000000      0.000000
```

This is the unstrained structure of ordering 2 of polymorph F3. Reduced by its symmetry, with the conventional cell in Å and degrees and one atom of each site, it is:

```
P-1; a 6.188, b 6.776, c 13.981, α 90.8, β 102.7, γ 116.8
Mn 2i 0.822 0.070 0.070
V 2i 0.558 0.807 0.805
Fe 2i 0.694 0.445 0.439
Cl 2i 0.333 0.111 0.344
Cl 2i 0.217 0.396 0.157
Cl 2i 0.334 0.013 0.781
Cl 2i 0.927 0.240 0.475
Cl 2i 0.200 0.474 0.714
Cl 2i 0.536 0.347 0.583
Cl 2i 0.436 0.724 0.961
Cl 2i 0.929 0.143 0.901
Mn has 6 Cl at 2.45–2.60 Å; V has 6 Cl at 2.34–2.47 Å; Fe has 6 Cl at 2.37–2.43 Å.
```

Tensors and directions refer to the frame that has x along a and y in the plane of a and b. In it the conventional cell's vectors, in Å, are:

```
a = 6.1885 -0.0014 0.0024
b = -3.0543 6.0481 0.0019
c = -3.0799 -1.7905 13.5190
```

### The strained cells

Hooke's law in Voigt's notation is σ = C ε, where the indices 1 to 6 stand for xx, yy, zz, yz, xz and xy, and a shear is the engineering strain, twice the tensor's entry. The symmetry of this cell leaves 21 independent constants. Each strain gives six stresses, and 6 strains fix them all. Each is taken with both signs, and half the difference of the two stresses is used, which cancels the stress at rest and the term of second order. In each run the first point has the atoms carried along by the strain, and the later ones relax them at a fixed cell. The last geometry is calculated again, from its own orbitals, since the stress settles later than the energy. The forces' change between such repeats is their noise, and can take them a little over the limit.

Strain 1 is ε₁ = 1%.

```
point 1
DAV:  51    -0.213866601176E+03   -0.64692E-06   -0.47981E-06  6944   0.205E-02
   1 F= -.21386660E+03 E0= -.21386660E+03  d E =-.109727E-34  mag=     4.0000
  in kB     -15.15089    -9.03205    -8.90550     1.27578     0.27032    -0.14742
  largest force 123.8 meV/Å
point 2
DAV:  34    -0.213864735755E+03    0.10147E-05   -0.12762E-06  4952   0.197E-02
   1 F= -.21386474E+03 E0= -.21386474E+03  d E =-.288736E-24  mag=     4.0000
  in kB      -7.55810    -2.64532    -4.30124    -0.18262    -0.88646    -0.04684
  largest force 150.4 meV/Å
point 3
DAV:  23    -0.213872624465E+03   -0.15501E-06   -0.24219E-06  6056   0.266E-02
   1 F= -.21387262E+03 E0= -.21387262E+03  d E =-.189299E-20  mag=     4.0000
  in kB     -12.35388    -6.70924    -7.47247     0.50834    -0.14218     0.06596
  largest force 36.8 meV/Å
point 4
DAV:  12    -0.213873584270E+03    0.57472E-06   -0.15628E-06  5904   0.171E-02
   1 F= -.21387358E+03 E0= -.21387358E+03  d E =-.375475E-20  mag=     4.0000
  in kB     -10.39683    -5.65560    -6.48208     0.01707    -0.40728    -0.00102
  largest force 42.8 meV/Å
point 5
DAV:  16    -0.213873124539E+03    0.13404E-06   -0.36128E-06  4880   0.268E-02
   1 F= -.21387312E+03 E0= -.21387312E+03  d E =-.147304E-17  mag=     4.0000
  in kB      -9.66997    -5.45072    -6.33676     0.05992    -0.41199     0.19132
  largest force 53.9 meV/Å
point 6
DAV:  14    -0.213873932851E+03    0.26180E-06   -0.70824E-07  4576   0.189E-02
   1 F= -.21387393E+03 E0= -.21387393E+03  d E =-.519801E-17  mag=     4.0000
  in kB     -10.58388    -5.73031    -6.69478     0.12456    -0.29164     0.05272
  largest force 13.5 meV/Å
point 7
DAV:  14    -0.213873902593E+03   -0.20287E-06   -0.52728E-07  4480   0.164E-02
   1 F= -.21387390E+03 E0= -.21387390E+03  d E =-.308273E-16  mag=     4.0000
  in kB     -10.69031    -5.78805    -6.68775     0.18446    -0.39820     0.09698
  largest force 15.9 meV/Å
point 8
DAV:  14    -0.213873952070E+03   -0.37111E-07   -0.25955E-07  4088   0.921E-03
   1 F= -.21387395E+03 E0= -.21387395E+03  d E =-.185341E-15  mag=     4.0000
  in kB     -10.60382    -5.75441    -6.73106     0.15168    -0.34798     0.06580
  largest force 8.1 meV/Å
point 9
DAV:  14    -0.213873987655E+03   -0.28325E-06   -0.41197E-07  4348   0.836E-03
   1 F= -.21387399E+03 E0= -.21387399E+03  d E =-.630683E-15  mag=     4.0000
  in kB     -10.53555    -5.72987    -6.64301     0.11985    -0.32412     0.07436
  largest force 7.3 meV/Å
point 10
DAV:  14    -0.213873985623E+03   -0.16974E-06   -0.35051E-07  3800   0.108E-02
   1 F= -.21387399E+03 E0= -.21387399E+03  d E =-.192895E-14  mag=     4.0000
  in kB     -10.53374    -5.72563    -6.63196     0.16178    -0.33842     0.07161
  largest force 4.8 meV/Å
point 11
DAV:  14    -0.213873959414E+03   -0.55959E-07   -0.43709E-07  3872   0.115E-02
   1 F= -.21387396E+03 E0= -.21387396E+03  d E =-.482038E-14  mag=     4.0000
  in kB     -10.57971    -5.76987    -6.68560     0.18496    -0.35667     0.06399
  largest force 6.5 meV/Å
point 12
DAV:  14    -0.213873990222E+03   -0.10647E-06   -0.35300E-07  3832   0.116E-02
   1 F= -.21387399E+03 E0= -.21387399E+03  d E =-.689115E-14  mag=     4.0000
  in kB     -10.52754    -5.72056    -6.66507     0.13201    -0.30026     0.07146
  largest force 4.7 meV/Å
point 13
DAV:  14    -0.213873990465E+03   -0.83965E-08   -0.68164E-08  3756   0.509E-03
   1 F= -.21387399E+03 E0= -.21387399E+03  d E =-.112015E-13  mag=     4.0000
  in kB     -10.52338    -5.71601    -6.66135     0.13125    -0.29937     0.07183
  largest force 3.9 meV/Å
```

The last point's cell, positions and forces are:

```
  volume of cell :      511.07
      direct lattice vectors                 reciprocal lattice vectors
     6.250361600 -0.001442900  0.002371100     0.159991513  0.081588029  0.047619737
    -3.084795600  6.048068800  0.001913100     0.000029861  0.165350336  0.021906414
    -3.110720800 -1.790505000 13.519031000    -0.000028065 -0.000037709  0.073958347

 POSITION                                       TOTAL-FORCE (eV/Angst)
 -----------------------------------------------------------------------------------
      0.68637      0.05389      4.65628        -0.000753      0.001147     -0.000115
     -0.34299      2.10439      2.11934        -0.000599      0.001340      0.000088
      0.39783      2.15173     11.40398         0.000599     -0.001340     -0.000088
     -0.37513     -1.32648     10.56724         0.000137     -0.000725      0.000303
      3.56801      0.60626      6.42835         0.001702     -0.000133     -0.001533
     -2.41416      1.58512      9.65024         0.000617     -0.001478     -0.001883
      2.46901      2.67100      3.87308        -0.000617      0.001478      0.001883
      0.42997      5.58260      2.95608        -0.000137      0.000725     -0.000303
      0.45869      1.05974      7.87452         0.002660      0.000068     -0.001013
     -0.40384      3.19638      5.64879        -0.002660     -0.000068      0.001013
     -2.49713      2.65951     13.00128         0.000266     -0.000663     -0.000074
      2.56437     -0.75306     12.18531         0.000407     -0.000465     -0.000243
     -0.63153      4.20223      8.86703         0.000753     -0.001147      0.000115
     -3.51316      3.64986      7.09497        -0.001702      0.000133      0.001533
      2.55198      1.59661      0.52204        -0.000266      0.000663      0.000074
     -2.50953      5.00918      1.33800        -0.000407      0.000465      0.000243
     -1.50185      3.43441     10.89473         0.001805     -0.000237     -0.000359
      1.55669      0.82171      2.62858        -0.001805      0.000237      0.000359
      4.70501      0.29544      0.95565        -0.000251      0.000042      0.000257
     -4.65016      3.96068     12.56767         0.000251     -0.000042     -0.000257
      1.59663      1.91184      5.93934         0.002509      0.000254      0.002908
     -1.54179      2.34428      7.58398        -0.002509     -0.000254     -0.002908
 -----------------------------------------------------------------------------------
    total drift:                               -0.000000     -0.000000      0.000000
```

Strain 1 reversed is ε₁ = −1%.

```
point 1
DAV:  37    -0.213759673649E+03    0.13034E-05   -0.17326E-05  6640   0.758E-02
   1 F= -.21375967E+03 E0= -.21375967E+03  d E =-.133301E-54  mag=     4.0001
  in kB       7.40655    -3.02684     4.98659    -2.40105    -7.41694    -5.78206
  largest force 497.0 meV/Å
point 2
DAV:  35    -0.213772446018E+03   -0.39680E-06   -0.74592E-06  6216   0.312E-02
   1 F= -.21377245E+03 E0= -.21377245E+03  d E =-.122731E-27  mag=     4.0000
  in kB       0.07492     1.78745    -3.58171     2.75779     6.84788     0.17410
  largest force 520.8 meV/Å
point 3
DAV:  20    -0.213858521052E+03   -0.24931E-06   -0.19398E-06  5568   0.147E-02
   1 F= -.21385852E+03 E0= -.21385852E+03  d E =-.593148E-28  mag=     4.0000
  in kB       1.23797    -5.65804    -3.48238    -2.17858    -1.06287    -2.13337
  largest force 190.8 meV/Å
point 4
DAV:  33    -0.213863586937E+03   -0.70871E-07   -0.12935E-06  5304   0.147E-02
   1 F= -.21386359E+03 E0= -.21386359E+03  d E =-.166131E-27  mag=     4.0000
  in kB       0.47552    -5.47159    -2.96287    -0.86809    -1.13691    -2.81153
  largest force 85.2 meV/Å
point 5
DAV:  16    -0.213866250935E+03   -0.27660E-07   -0.26657E-06  6072   0.264E-02
   1 F= -.21386625E+03 E0= -.21386625E+03  d E =-.641951E-22  mag=     4.0000
  in kB       1.03011    -4.35112    -2.58520    -0.65965    -0.54363    -2.47735
  largest force 33.0 meV/Å
point 6
DAV:  37    -0.213866745102E+03    0.40527E-08   -0.84015E-07  4560   0.143E-02
   1 F= -.21386675E+03 E0= -.21386675E+03  d E =-.202013E-21  mag=     4.0000
  in kB       0.83882    -4.65161    -2.79678    -0.89962    -0.41164    -2.29608
  largest force 9.4 meV/Å
point 7
DAV:  19    -0.213866855287E+03   -0.95383E-06   -0.27440E-06  5104   0.170E-02
   1 F= -.21386686E+03 E0= -.21386686E+03  d E =-.116317E-20  mag=     4.0000
  in kB       0.92618    -4.61671    -2.54143    -0.82483    -0.51245    -2.38309
  largest force 9.9 meV/Å
point 8
DAV:  29    -0.213858773034E+03    0.37608E-05   -0.31524E-05  7120   0.852E-02
   1 F= -.21385877E+03 E0= -.21385877E+03  d E =-.512624E-63  mag=     3.9997
  in kB      -0.32661    -6.08138    -4.45385     0.12748     0.77389    -1.53079
  largest force 82.2 meV/Å
point 9
DAV:  30    -0.213866953831E+03   -0.63981E-06   -0.24379E-06  6472   0.148E-02
   1 F= -.21386695E+03 E0= -.21386695E+03  d E =-.537032E-19  mag=     4.0000
  in kB       0.74396    -4.72090    -2.77828    -0.85850    -0.41206    -2.28477
  largest force 7.4 meV/Å
point 10
DAV:  21    -0.213867056477E+03    0.32958E-06   -0.79705E-07  4976   0.154E-02
   1 F= -.21386706E+03 E0= -.21386706E+03  d E =-.234412E-52  mag=     4.0000
  in kB       0.86056    -4.59863    -2.57169    -0.80710    -0.48429    -2.31350
  largest force 7.5 meV/Å
point 11
DAV:  14    -0.213867076111E+03   -0.59004E-06   -0.16902E-06  4896   0.208E-02
   1 F= -.21386708E+03 E0= -.21386708E+03  d E =-.315542E-33  mag=     4.0000
  in kB       0.58388    -4.86987    -2.87621    -0.78388    -0.44193    -2.30274
  largest force 3.9 meV/Å
point 12
DAV:  18    -0.213867110915E+03   -0.78063E-06   -0.28731E-06  5600   0.165E-02
   1 F= -.21386711E+03 E0= -.21386711E+03  d E =-.609491E-22  mag=     4.0000
  in kB       0.76473    -4.67166    -2.71287    -0.79847    -0.39214    -2.25936
  largest force 4.2 meV/Å
point 13
DAV:  14    -0.213867120016E+03   -0.79580E-06   -0.98052E-06  4256   0.245E-02
   1 F= -.21386712E+03 E0= -.21386712E+03  d E =-.346921E-19  mag=     4.0000
  in kB       0.78121    -4.64901    -2.70233    -0.80239    -0.37534    -2.24671
  largest force 5.0 meV/Å
```

The last point's cell, positions and forces are:

```
  volume of cell :      500.95
      direct lattice vectors                 reciprocal lattice vectors
     6.126592000 -0.001442900  0.002371100     0.163223667  0.081588032  0.047619738
    -3.023710600  6.048068800  0.001913100     0.000030464  0.165350336  0.021906414
    -3.049122400 -1.790505000 13.519031000    -0.000028632 -0.000037709  0.073958347

 POSITION                                       TOTAL-FORCE (eV/Angst)
 -----------------------------------------------------------------------------------
      0.64081      0.04036      4.69763         0.000723      0.001151     -0.002519
     -0.38224      2.08858      2.14609        -0.000799      0.000274      0.002574
      0.43600      2.16755     11.37723         0.000799     -0.000274     -0.002574
     -0.35856     -1.26819     10.55703        -0.002834     -0.000791     -0.001919
      3.53026      0.61059      6.44768        -0.001189      0.001949     -0.000443
     -2.40066      1.62794      9.67983        -0.001092     -0.002141     -0.004388
      2.45441      2.62818      3.84349         0.001092      0.002141      0.004388
      0.41232      5.52431      2.96629         0.002834      0.000791      0.001919
      0.44477      1.05521      7.90883        -0.000462      0.001646     -0.000945
     -0.39101      3.20091      5.61448         0.000462     -0.001646      0.000945
     -2.46252      2.63448     13.01724         0.001281      0.000832     -0.000586
      2.49623     -0.76676     12.16901         0.000604     -0.000186      0.000597
     -0.58705      4.21576      8.82569        -0.000723     -0.001151      0.002519
     -3.47650      3.64553      7.07564         0.001189     -0.001949      0.000443
      2.51628      1.62164      0.50607        -0.001281     -0.000832      0.000586
     -2.44247      5.02288      1.35430        -0.000604      0.000186     -0.000597
     -1.50695      3.41908     10.88958         0.003738      0.003152      0.001258
      1.56071      0.83704      2.63373        -0.003738     -0.003152     -0.001258
      4.59226      0.28456      0.95309         0.000844     -0.000922      0.000664
     -4.53850      3.97157     12.57022        -0.000844      0.000922     -0.000664
      1.54626      1.83248      5.95242         0.002508      0.002022     -0.000026
     -1.49251      2.42364      7.57089        -0.002508     -0.002022      0.000026
 -----------------------------------------------------------------------------------
    total drift:                                0.000000     -0.000000      0.000000
```

Strain 2 is ε₂ = 1%.

```
point 1
DAV:  56    -0.213868919719E+03   -0.51089E-06   -0.11264E-06  5176   0.146E-02
   1 F= -.21386892E+03 E0= -.21386892E+03  d E =-.403900E-20  mag=     4.0000
  in kB      -8.99152   -13.24421    -9.10432     0.24710    -0.27844    -0.33916
  largest force 133.8 meV/Å
point 2
DAV:  34    -0.213854330300E+03   -0.84887E-06   -0.27387E-06  5520   0.179E-02
   1 F= -.21385433E+03 E0= -.21385433E+03  d E =-.170398E-14  mag=     4.0000
  in kB      -2.35545    -2.72688    -3.25138    -0.07516     0.00153    -0.17179
  largest force 214.7 meV/Å
point 3
DAV:  37    -0.213876743267E+03   -0.28261E-06   -0.79687E-07  4280   0.137E-02
   1 F= -.21387674E+03 E0= -.21387674E+03  d E =-.141706E-11  mag=     4.0000
  in kB      -4.94240    -6.45473    -5.55365     0.19632    -0.06628     0.29501
  largest force 78.2 meV/Å
point 4
DAV:  14    -0.213877635340E+03   -0.41149E-06   -0.39572E-06  6148   0.291E-02
   1 F= -.21387764E+03 E0= -.21387764E+03  d E =-.323588E-13  mag=     4.0000
  in kB      -5.33654    -6.59205    -5.81569    -0.00208     0.21121    -0.05875
  largest force 74.4 meV/Å
point 5
DAV:  14    -0.213878129405E+03    0.91005E-06   -0.65388E-07  4872   0.155E-02
   1 F= -.21387813E+03 E0= -.21387813E+03  d E =-.473146E-12  mag=     4.0000
  in kB      -5.73716    -7.76542    -6.30335     0.09594     0.01532     0.00989
  largest force 37.1 meV/Å
point 6
DAV:  15    -0.213878413587E+03   -0.74256E-06   -0.48650E-06  5088   0.226E-02
   1 F= -.21387841E+03 E0= -.21387841E+03  d E =-.799305E-12  mag=     4.0000
  in kB      -5.70706    -7.41829    -6.29360     0.07727     0.17613     0.08740
  largest force 19.4 meV/Å
point 7
DAV:  14    -0.213878414402E+03   -0.69191E-06   -0.82606E-07  4512   0.160E-02
   1 F= -.21387841E+03 E0= -.21387841E+03  d E =-.518805E-12  mag=     4.0000
  in kB      -5.49986    -7.08546    -5.88531     0.03199     0.04111     0.09227
  largest force 23.2 meV/Å
point 8
DAV:  14    -0.213878561032E+03   -0.10379E-06   -0.65390E-07  4240   0.151E-02
   1 F= -.21387856E+03 E0= -.21387856E+03  d E =-.627982E-12  mag=     4.0000
  in kB      -5.47479    -7.15125    -6.01619     0.06861     0.06734    -0.00417
  largest force 10.1 meV/Å
point 9
DAV:  14    -0.213878315152E+03   -0.42717E-07   -0.30051E-06  4768   0.228E-02
   1 F= -.21387832E+03 E0= -.21387832E+03  d E =-.426159E-12  mag=     4.0000
  in kB      -5.68744    -7.33823    -6.30625     0.12958     0.19050    -0.05240
  largest force 12.9 meV/Å
point 10
DAV:  14    -0.213878586817E+03   -0.28085E-07   -0.98580E-07  4496   0.185E-02
   1 F= -.21387859E+03 E0= -.21387859E+03  d E =-.557030E-12  mag=     4.0000
  in kB      -5.63818    -7.31861    -6.15739     0.07664     0.10711     0.02403
  largest force 7.0 meV/Å
point 11
DAV:  14    -0.213878537848E+03   -0.45053E-06   -0.27317E-06  4536   0.171E-02
   1 F= -.21387854E+03 E0= -.21387854E+03  d E =-.386762E-12  mag=     4.0000
  in kB      -5.71243    -7.41332    -6.17358     0.06932     0.11191     0.06878
  largest force 12.5 meV/Å
point 12
DAV:  14    -0.213878586875E+03   -0.21787E-06   -0.50032E-07  4264   0.123E-02
   1 F= -.21387859E+03 E0= -.21387859E+03  d E =-.538123E-12  mag=     4.0000
  in kB      -5.57052    -7.27223    -6.08152     0.05599     0.09373     0.02187
  largest force 8.1 meV/Å
point 13
DAV:  14    -0.213878586458E+03   -0.71974E-07   -0.42821E-07  4016   0.114E-02
   1 F= -.21387859E+03 E0= -.21387859E+03  d E =-.705746E-12  mag=     4.0000
  in kB      -5.54749    -7.24481    -6.06961     0.05138     0.08042    -0.00025
  largest force 5.0 meV/Å
point 14
DAV:  14    -0.213878593318E+03   -0.84314E-07   -0.65824E-07  3848   0.115E-02
   1 F= -.21387859E+03 E0= -.21387859E+03  d E =-.453482E-12  mag=     4.0000
  in kB      -5.63186    -7.31642    -6.12359     0.05741     0.10417     0.04120
  largest force 5.4 meV/Å
point 15
DAV:  14    -0.213878594020E+03    0.83382E-07   -0.33008E-07  3708   0.104E-02
   1 F= -.21387859E+03 E0= -.21387859E+03  d E =-.444249E-12  mag=     4.0000
  in kB      -5.41302    -7.10405    -5.89546     0.05405     0.10448     0.03990
  largest force 4.0 meV/Å
point 16
DAV:  14    -0.213878594327E+03   -0.40680E-07   -0.40390E-07  3760   0.101E-02
   1 F= -.21387859E+03 E0= -.21387859E+03  d E =-.424122E-12  mag=     4.0000
  in kB      -5.62444    -7.31533    -6.11153     0.05458     0.10279     0.03946
  largest force 2.9 meV/Å
point 17
DAV:  14    -0.213878596518E+03   -0.14033E-06   -0.10355E-07  3700   0.513E-03
   1 F= -.21387860E+03 E0= -.21387860E+03  d E =-.424461E-12  mag=     4.0000
  in kB      -5.49588    -7.19621    -5.96363     0.04535     0.10066     0.03496
  largest force 3.1 meV/Å
```

The last point's cell, positions and forces are:

```
  volume of cell :      511.07
      direct lattice vectors                 reciprocal lattice vectors
     6.188476800 -0.001457300  0.002371100     0.161591429  0.080780228  0.047619737
    -3.054253100  6.108549500  0.001913100     0.000030159  0.163713203  0.021906413
    -3.079921600 -1.808410000 13.519031000    -0.000028346 -0.000037335  0.073958347

 POSITION                                       TOTAL-FORCE (eV/Angst)
 -----------------------------------------------------------------------------------
      0.66162      0.06879      4.65876         0.002633      0.001617     -0.000245
     -0.34880      2.12136      2.11511         0.000901     -0.000902      0.000454
      0.40311      2.17733     11.40820        -0.000901      0.000902     -0.000454
     -0.37720     -1.33850     10.56223        -0.000301     -0.001301      0.000661
      3.53849      0.61977      6.43276        -0.000707      0.000919     -0.000183
     -2.40497      1.61799      9.65438        -0.000726      0.000126     -0.000064
      2.45927      2.68070      3.86894         0.000726     -0.000126      0.000064
      0.43150      5.63718      2.96108         0.000301      0.001301     -0.000661
      0.45945      1.07493      7.87768         0.001570      0.000065      0.000441
     -0.40515      3.22375      5.64563        -0.001570     -0.000065     -0.000441
     -2.47143      2.69219     13.00237         0.000267      0.000482     -0.000769
      2.53989     -0.76908     12.17793        -0.000515     -0.002105      0.000063
     -0.60732      4.22989      8.86456        -0.002633     -0.001617      0.000245
     -3.48419      3.67891      7.09055         0.000707     -0.000919      0.000183
      2.52574      1.60649      0.52095        -0.000267     -0.000482      0.000769
     -2.48559      5.06776      1.34539         0.000515      0.002105     -0.000063
     -1.48561      3.46974     10.89013         0.000145      0.000521      0.000383
      1.53991      0.82894      2.63318        -0.000145     -0.000521     -0.000383
      4.65713      0.29868      0.95273        -0.000726      0.001157      0.001373
     -4.60283      4.00001     12.57059         0.000726     -0.001157     -0.001373
      1.58114      1.92831      5.93297         0.001134     -0.001388      0.001377
     -1.52683      2.37038      7.59034        -0.001134      0.001388     -0.001377
 -----------------------------------------------------------------------------------
    total drift:                                0.000000     -0.000000      0.000000
```

Strain 2 reversed is ε₂ = −1%.

```
point 1
DAV:  55    -0.213774515791E+03   -0.87373E-07   -0.26815E-06  6624   0.146E-02
   1 F= -.21377452E+03 E0= -.21377452E+03  d E =-.552758E-24  mag=     4.0000
  in kB      -0.89601    -0.26382     3.37903    -1.04559    -6.75079    -5.75789
  largest force 517.3 meV/Å
point 2
DAV:  32    -0.213796481251E+03   -0.53551E-06   -0.24481E-06  5640   0.211E-02
   1 F= -.21379648E+03 E0= -.21379648E+03  d E =-.908818E-24  mag=     4.0000
  in kB      -4.42399     2.37685    -4.29379     1.80698     5.26765    -0.01440
  largest force 466.8 meV/Å
point 3
DAV:  16    -0.213866387115E+03   -0.52137E-06   -0.30052E-06  6176   0.198E-02
   1 F= -.21386639E+03 E0= -.21386639E+03  d E =-.389571E-19  mag=     4.0000
  in kB      -3.51208    -3.68061    -4.01419    -2.07556    -1.56653    -2.18884
  largest force 167.4 meV/Å
point 4
DAV:  54    -0.213871355321E+03    0.68676E-06   -0.14386E-06  4576   0.132E-02
   1 F= -.21387136E+03 E0= -.21387136E+03  d E =-.243369E-22  mag=     4.0000
  in kB      -4.55549    -2.89995    -3.29583    -0.74779    -0.98964    -2.43811
  largest force 71.4 meV/Å
point 5
DAV:  15    -0.213873230770E+03   -0.60684E-06   -0.94416E-06  7968   0.233E-02
   1 F= -.21387323E+03 E0= -.21387323E+03  d E =-.224286E-19  mag=     4.0000
  in kB      -4.24659    -2.51592    -3.11109    -0.57562    -0.84687    -2.39289
  largest force 22.2 meV/Å
point 6
DAV:  22    -0.213873318588E+03   -0.67335E-06   -0.22632E-06  6024   0.176E-02
   1 F= -.21387332E+03 E0= -.21387332E+03  d E =-.185722E-19  mag=     4.0000
  in kB      -4.38236    -2.82079    -3.32038    -0.77002    -0.83057    -2.26405
  largest force 8.4 meV/Å
point 7
DAV:  14    -0.213873349937E+03   -0.91005E-06   -0.73298E-06  7392   0.274E-02
   1 F= -.21387335E+03 E0= -.21387335E+03  d E =-.307178E-19  mag=     4.0000
  in kB      -4.36960    -2.82074    -3.29366    -0.75058    -0.88921    -2.30678
  largest force 5.8 meV/Å
point 8
DAV:  15    -0.213873362459E+03   -0.61711E-06   -0.31909E-06  6128   0.154E-02
   1 F= -.21387336E+03 E0= -.21387336E+03  d E =-.519937E-19  mag=     4.0000
  in kB      -4.27156    -2.66408    -3.15992    -0.70782    -0.89705    -2.33657
  largest force 3.9 meV/Å
point 9
DAV:  14    -0.213873368789E+03   -0.33744E-06   -0.41304E-07  3796   0.111E-02
   1 F= -.21387337E+03 E0= -.21387337E+03  d E =-.647844E-19  mag=     4.0000
  in kB      -4.30461    -2.69987    -3.19818    -0.70541    -0.87727    -2.31024
  largest force 3.2 meV/Å
point 10
DAV:  16    -0.213873374100E+03   -0.58847E-06   -0.36446E-06  4348   0.250E-02
   1 F= -.21387337E+03 E0= -.21387337E+03  d E =-.780235E-19  mag=     4.0000
  in kB      -4.30755    -2.69868    -3.19373    -0.71527    -0.85166    -2.29121
  largest force 3.3 meV/Å
```

The last point's cell, positions and forces are:

```
  volume of cell :      500.95
      direct lattice vectors                 reciprocal lattice vectors
     6.188476800 -0.001428500  0.002371100     0.161591430  0.082412153  0.047619738
    -3.054253100  5.987588100  0.001913100     0.000030160  0.167020542  0.021906414
    -3.079921600 -1.772599900 13.519031000    -0.000028346 -0.000038090  0.073958347

 POSITION                                       TOTAL-FORCE (eV/Angst)
 -----------------------------------------------------------------------------------
      0.66210      0.02653      4.69562        -0.000125     -0.000255      0.000136
     -0.37807      2.06900      2.15119        -0.000546      0.000229      0.001074
      0.43237      2.14456     11.37212         0.000546     -0.000229     -0.001074
     -0.35472     -1.25328     10.56232        -0.001339      0.000226     -0.001616
      3.56067      0.59750      6.44043        -0.000436     -0.000350     -0.000112
     -2.40809      1.59536      9.67499        -0.000976     -0.002387     -0.001993
      2.46239      2.61820      3.84833         0.000976      0.002387      0.001993
      0.40902      5.46684      2.96100         0.001339     -0.000226      0.001616
      0.44373      1.03950      7.90443         0.000066     -0.000498      0.000004
     -0.38943      3.17406      5.61888        -0.000066      0.000498     -0.000004
     -2.48999      2.60210     13.01356         0.000057      0.000432     -0.000286
      2.52058     -0.74961     12.17729         0.000251     -0.000288     -0.000105
     -0.60780      4.18703      8.82770         0.000125      0.000255     -0.000136
     -3.50636      3.61606      7.08288         0.000436      0.000350      0.000112
      2.54429      1.61146      0.50976        -0.000057     -0.000432      0.000286
     -2.46628      4.96317      1.34603        -0.000251      0.000288      0.000105
     -1.52235      3.38695     10.89253         0.001210      0.001641      0.002425
      1.57665      0.82661      2.63079        -0.001210     -0.001641     -0.002425
      4.63899      0.27902      0.95546         0.000725     -0.000823      0.001651
     -4.58469      3.93454     12.56786        -0.000725      0.000823     -0.001651
      1.56225      1.81655      5.95989         0.000676      0.000261     -0.001755
     -1.50794      2.39701      7.56342        -0.000676     -0.000261      0.001755
 -----------------------------------------------------------------------------------
    total drift:                               -0.000000      0.000000     -0.000000
```

Strain 3 is ε₃ = 1%.

```
point 1
DAV:  91    -0.213866567849E+03    0.27969E-07   -0.50606E-07  4056   0.861E-03
   1 F= -.21386657E+03 E0= -.21386657E+03  d E =-.102575-104  mag=     4.0000
  in kB      -8.70831    -8.60672   -15.24430    -0.53489     0.49217     0.93331
  largest force 119.4 meV/Å
point 2
DAV:  30    -0.213856647530E+03    0.10353E-05   -0.17417E-06  5888   0.217E-02
   1 F= -.21385665E+03 E0= -.21385665E+03  d E =-.757670E-13  mag=     4.0000
  in kB      -3.83419    -2.41178    -6.21023    -0.10104    -2.48311    -0.52260
  largest force 209.2 meV/Å
point 3
DAV:  41    -0.213873230834E+03   -0.80952E-06   -0.58495E-06  7680   0.215E-02
   1 F= -.21387323E+03 E0= -.21387323E+03  d E =-.248185E-25  mag=     4.0000
  in kB      -6.80184    -6.16092   -11.46115    -0.08395    -0.82493     0.23465
  largest force 36.0 meV/Å
point 4
DAV:  13    -0.213873373448E+03    0.10304E-05   -0.21729E-06  5376   0.238E-02
   1 F= -.21387337E+03 E0= -.21387337E+03  d E =-.276834E-11  mag=     4.0000
  in kB      -6.55517    -5.99462   -10.25384    -0.13923    -1.23933    -0.07110
  largest force 55.2 meV/Å
point 5
DAV:  14    -0.213873429747E+03   -0.37322E-06   -0.45075E-06  5192   0.319E-02
   1 F= -.21387343E+03 E0= -.21387343E+03  d E =-.314505E-11  mag=     4.0000
  in kB      -6.41732    -6.08603   -10.21788    -0.06933    -1.26111     0.17603
  largest force 34.0 meV/Å
point 6
DAV:  15    -0.213873805630E+03   -0.71370E-07   -0.13944E-06  5384   0.163E-02
   1 F= -.21387381E+03 E0= -.21387381E+03  d E =-.121139-104  mag=     4.0000
  in kB      -6.47785    -5.93908   -10.70281    -0.11379    -0.99035     0.08795
  largest force 32.9 meV/Å
point 7
DAV:  17    -0.213873914062E+03    0.63679E-07   -0.29116E-06  5704   0.223E-02
   1 F= -.21387391E+03 E0= -.21387391E+03  d E =-.866470E-11  mag=     4.0000
  in kB      -6.72572    -6.17613   -10.71461    -0.13002    -1.12785     0.06314
  largest force 17.4 meV/Å
point 8
DAV:  20    -0.213874015747E+03   -0.68041E-07   -0.24861E-06  4252   0.174E-02
   1 F= -.21387402E+03 E0= -.21387402E+03  d E =-.303124E-11  mag=     4.0000
  in kB      -6.61760    -6.10121   -10.53448    -0.13207    -1.18974     0.01241
  largest force 8.5 meV/Å
point 9
DAV:  16    -0.213874037088E+03   -0.33296E-06   -0.12959E-06  5088   0.140E-02
   1 F= -.21387404E+03 E0= -.21387404E+03  d E =-.426643E-11  mag=     4.0000
  in kB      -6.46490    -5.99241   -10.45670    -0.12453    -1.14403     0.07677
  largest force 9.9 meV/Å
point 10
DAV:  17    -0.213874056241E+03   -0.98573E-06   -0.14022E-06  4924   0.104E-02
   1 F= -.21387406E+03 E0= -.21387406E+03  d E =-.333180E-11  mag=     4.0000
  in kB      -6.52418    -6.00263   -10.50231    -0.12931    -1.11507     0.05591
  largest force 4.2 meV/Å
point 11
DAV:  16    -0.213874069811E+03    0.67186E-07   -0.78212E-07  3880   0.150E-02
   1 F= -.21387407E+03 E0= -.21387407E+03  d E =-.237516E-11  mag=     4.0000
  in kB      -6.51881    -6.03990   -10.44256    -0.16320    -1.14045     0.02749
  largest force 3.8 meV/Å
```

The last point's cell, positions and forces are:

```
  volume of cell :      511.07
      direct lattice vectors                 reciprocal lattice vectors
     6.188476800 -0.001442900  0.002394800     0.161591430  0.081588031  0.047148255
    -3.054253100  6.048068800  0.001932200     0.000030160  0.165350336  0.021689519
    -3.079921600 -1.790505000 13.654221300    -0.000028346 -0.000037708  0.073226086

 POSITION                                       TOTAL-FORCE (eV/Angst)
 -----------------------------------------------------------------------------------
      0.66590      0.05977      4.69108         0.000132      0.000560      0.000875
     -0.34905      2.10887      2.14069        -0.000611      0.000500      0.000374
      0.40335      2.14725     11.51786         0.000611     -0.000500     -0.000374
     -0.38341     -1.32070     10.68051        -0.000374     -0.000709     -0.000135
      3.53793      0.60415      6.49806         0.000597     -0.000476      0.000153
     -2.40141      1.59374      9.73923         0.000122     -0.000258     -0.001303
      2.45571      2.66238      3.91932        -0.000122      0.000258      0.001303
      0.43771      5.57682      2.97804         0.000374      0.000709      0.000135
      0.45937      1.05128      7.93732         0.000179      0.000353      0.000167
     -0.40507      3.20484      5.72123        -0.000179     -0.000353     -0.000167
     -2.47079      2.65765     13.11930         0.000287      0.001107     -0.000373
      2.53557     -0.75332     12.30918        -0.000291     -0.000114     -0.000271
     -0.61160      4.19635      8.96747        -0.000132     -0.000560     -0.000875
     -3.48363      3.65197      7.16049        -0.000597      0.000476     -0.000153
      2.52509      1.59847      0.53924        -0.000287     -0.001107      0.000373
     -2.48126      5.00944      1.34937         0.000291      0.000114      0.000271
     -1.48750      3.43521     10.99857        -0.000100      0.001637      0.003437
      1.54180      0.82091      2.65998         0.000100     -0.001637     -0.003437
      4.65800      0.29311      0.95894        -0.001326     -0.000349      0.000473
     -4.60370      3.96301     12.69961         0.001326      0.000349     -0.000473
      1.58085      1.90682      5.98808         0.000415     -0.000499      0.000336
     -1.52655      2.34931      7.67046        -0.000415      0.000499     -0.000336
 -----------------------------------------------------------------------------------
    total drift:                               -0.000000      0.000000     -0.000000
```

Strain 3 reversed is ε₃ = −1%.

```
point 1
DAV:  49    -0.213863703558E+03   -0.54886E-06   -0.13567E-05  6080   0.830E-02
   1 F= -.21386370E+03 E0= -.21386370E+03  d E =-.462791E-39  mag=     4.0000
  in kB      -1.02542    -1.86643     6.09241     0.44021    -0.89053    -1.38777
  largest force 145.1 meV/Å
point 2
DAV:  21    -0.213870120029E+03   -0.10426E-05   -0.75461E-06  6384   0.273E-02
   1 F= -.21387012E+03 E0= -.21387012E+03  d E =-.231616E-32  mag=     4.0000
  in kB      -3.37046    -3.43026    -0.06707     0.13418     2.20198     0.37950
  largest force 82.7 meV/Å
point 3
DAV:  12    -0.213871884752E+03   -0.10223E-05   -0.21255E-06  6064   0.243E-02
   1 F= -.21387188E+03 E0= -.21387188E+03  d E =-.402397E-29  mag=     4.0000
  in kB      -2.92774    -3.84786     0.98669    -0.06480     1.18964    -0.14519
  largest force 45.6 meV/Å
point 4
DAV:  31    -0.213872442264E+03   -0.50980E-06   -0.25537E-06  6144   0.175E-02
   1 F= -.21387244E+03 E0= -.21387244E+03  d E =-.328102E-23  mag=     4.0000
  in kB      -3.41599    -3.99812     1.11178     0.09850     1.06818    -0.23697
  largest force 25.3 meV/Å
point 5
DAV:  30    -0.213872519702E+03   -0.44217E-06   -0.23906E-06  4904   0.203E-02
   1 F= -.21387252E+03 E0= -.21387252E+03  d E =-.783337E-18  mag=     4.0000
  in kB      -3.32912    -3.79428     0.77472     0.29151     1.37346    -0.08431
  largest force 22.8 meV/Å
point 6
DAV:  16    -0.213872712631E+03    0.19424E-06   -0.36818E-06  5944   0.256E-02
   1 F= -.21387271E+03 E0= -.21387271E+03  d E =-.243563E-15  mag=     4.0000
  in kB      -3.22026    -3.88530     0.70251     0.15997     1.31468    -0.02226
  largest force 11.0 meV/Å
point 7
DAV:  14    -0.213872814144E+03   -0.65641E-06   -0.58688E-07  4296   0.168E-02
   1 F= -.21387281E+03 E0= -.21387281E+03  d E =-.402033E-15  mag=     4.0000
  in kB      -3.33660    -4.14239     0.76700     0.09443     1.18997    -0.13554
  largest force 5.2 meV/Å
point 8
DAV:  17    -0.213872882543E+03   -0.90835E-06   -0.25274E-06  4800   0.217E-02
   1 F= -.21387288E+03 E0= -.21387288E+03  d E =-.874878E-15  mag=     4.0000
  in kB      -3.04748    -3.76187     1.12188     0.19362     1.18616    -0.13944
  largest force 4.5 meV/Å
point 9
DAV:  18    -0.213872716415E+03    0.10191E-05   -0.21480E-06  5200   0.193E-02
   1 F= -.21387272E+03 E0= -.21387272E+03  d E =-.230539E-14  mag=     4.0000
  in kB      -3.28842    -3.89775     1.01018     0.25500     1.13775    -0.14339
  largest force 11.4 meV/Å
point 10
DAV:  15    -0.213872927728E+03   -0.77832E-06   -0.16054E-06  5208   0.185E-02
   1 F= -.21387293E+03 E0= -.21387293E+03  d E =-.196669E-14  mag=     4.0000
  in kB      -3.22806    -3.86490     0.88517     0.20656     1.22812    -0.07933
  largest force 5.0 meV/Å
point 11
DAV:  16    -0.213872869654E+03    0.10635E-05   -0.72146E-06  5584   0.342E-02
   1 F= -.21387287E+03 E0= -.21387287E+03  d E =-.294119E-14  mag=     4.0000
  in kB      -3.26963    -3.89898     0.85017     0.16099     1.20815    -0.06505
  largest force 9.8 meV/Å
point 12
DAV:  16    -0.213872934067E+03   -0.11488E-06   -0.25178E-06  4880   0.199E-02
   1 F= -.21387293E+03 E0= -.21387293E+03  d E =-.292771E-14  mag=     4.0000
  in kB      -3.30317    -3.94420     0.79615     0.19466     1.22799    -0.07267
  largest force 3.6 meV/Å
point 13
DAV:  15    -0.213872940326E+03   -0.53922E-06   -0.29272E-06  4856   0.142E-02
   1 F= -.21387294E+03 E0= -.21387294E+03  d E =-.373846E-14  mag=     4.0000
  in kB      -3.26991    -3.89238     0.80293     0.20970     1.23841    -0.06139
  largest force 4.0 meV/Å
```

The last point's cell, positions and forces are:

```
  volume of cell :      500.95
      direct lattice vectors                 reciprocal lattice vectors
     6.188476800 -0.001442900  0.002347400     0.161591429  0.081588030  0.048100745
    -3.054253100  6.048068800  0.001894000     0.000030160  0.165350335  0.022127691
    -3.079921600 -1.790505000 13.383840700    -0.000028346 -0.000037709  0.074705400

 POSITION                                       TOTAL-FORCE (eV/Angst)
 -----------------------------------------------------------------------------------
      0.65751      0.05162      4.62126         0.000589     -0.000983     -0.002488
     -0.34967      2.11674      2.10402         0.002357     -0.001241     -0.000808
      0.40398      2.13938     11.28406        -0.002357      0.001241      0.000808
     -0.37837     -1.31733     10.43940         0.000501      0.001531      0.000917
      3.54232      0.59839      6.35682        -0.000801      0.000953     -0.000255
     -2.41306      1.58150      9.56272        -0.000039     -0.000493     -0.002192
      2.46737      2.67462      3.82536         0.000039      0.000493      0.002192
      0.43268      5.57345      2.94869        -0.000501     -0.001531     -0.000917
      0.46308      1.05952      7.81899         0.000367      0.001167     -0.000556
     -0.40878      3.19660      5.56909        -0.000367     -0.001167      0.000556
     -2.47305      2.65075     12.88202         0.000144     -0.001209     -0.000599
      2.53837     -0.74581     12.05449         0.000844      0.001536     -0.000138
     -0.60320      4.20450      8.76682        -0.000589      0.000983      0.002488
     -3.48802      3.65773      7.03126         0.000801     -0.000953      0.000255
      2.52735      1.60537      0.50607        -0.000144      0.001209      0.000599
     -2.48407      5.00194      1.33359        -0.000844     -0.001536      0.000138
     -1.48869      3.43302     10.78163         0.003097      0.000859     -0.002407
      1.54300      0.82311      2.60646        -0.003097     -0.000859      0.002407
      4.65799      0.29812      0.95113         0.001065     -0.002537     -0.000057
     -4.60369      3.95800     12.43695        -0.001065      0.002537      0.000057
      1.58043      1.91073      5.87874         0.001942      0.000539      0.000905
     -1.52613      2.34539      7.50934        -0.001942     -0.000539     -0.000905
 -----------------------------------------------------------------------------------
    total drift:                               -0.000000     -0.000000      0.000000
```

Strain 4 is ε₄ = 1.5%.

```
point 1
DAV:  42    -0.213871076707E+03   -0.20202E-07   -0.59133E-06  6816   0.270E-02
   1 F= -.21387108E+03 E0= -.21387108E+03  d E =-.518301E-45  mag=     4.0000
  in kB      -4.51939    -5.57615    -4.34823    -0.74790    -4.88471    -0.89992
  largest force 84.8 meV/Å
point 2
DAV:  50    -0.213876132852E+03   -0.15247E-07   -0.13482E-06  4544   0.138E-02
   1 F= -.21387613E+03 E0= -.21387613E+03  d E =-.106148E-13  mag=     4.0000
  in kB      -5.51807    -3.83400    -7.57634     0.40042    -0.20621     0.34644
  largest force 64.0 meV/Å
point 3
DAV:  13    -0.213878097152E+03    0.64072E-07   -0.19382E-06  5944   0.255E-02
   1 F= -.21387810E+03 E0= -.21387810E+03  d E =-.435856E-12  mag=     4.0000
  in kB      -5.18803    -4.66049    -6.68743     0.07842    -1.52837    -0.00244
  largest force 61.6 meV/Å
point 4
DAV:  11    -0.213878350800E+03    0.28565E-06   -0.75249E-06  9136   0.351E-02
   1 F= -.21387835E+03 E0= -.21387835E+03  d E =-.140086E-11  mag=     4.0000
  in kB      -5.44749    -5.04614    -6.49028    -0.22802    -2.06220    -0.33785
  largest force 44.8 meV/Å
point 5
DAV:  14    -0.213878614130E+03   -0.74870E-06   -0.15818E-06  4696   0.215E-02
   1 F= -.21387861E+03 E0= -.21387861E+03  d E =-.264929E-11  mag=     4.0000
  in kB      -5.33056    -4.76069    -6.72829    -0.01490    -1.70800    -0.12845
  largest force 14.1 meV/Å
point 6
DAV:  15    -0.213878587681E+03   -0.72804E-06   -0.71029E-06  7296   0.231E-02
   1 F= -.21387859E+03 E0= -.21387859E+03  d E =-.552319E-12  mag=     4.0000
  in kB      -5.34892    -4.57382    -6.74983     0.11831    -1.47047    -0.02974
  largest force 17.6 meV/Å
point 7
DAV:  16    -0.213878641539E+03   -0.17192E-06   -0.10136E-06  4808   0.152E-02
   1 F= -.21387864E+03 E0= -.21387864E+03  d E =-.820424E-12  mag=     4.0000
  in kB      -5.44015    -4.81544    -6.83862     0.02642    -1.55455    -0.08772
  largest force 6.2 meV/Å
point 8
DAV:  14    -0.213878624482E+03   -0.60191E-06   -0.19824E-06  4632   0.137E-02
   1 F= -.21387862E+03 E0= -.21387862E+03  d E =-.214665E-11  mag=     4.0000
  in kB      -5.37512    -4.90513    -6.67597    -0.12041    -1.81323    -0.17237
  largest force 13.8 meV/Å
point 9
DAV:  14    -0.213878677000E+03   -0.37189E-06   -0.32073E-06  5472   0.143E-02
   1 F= -.21387868E+03 E0= -.21387868E+03  d E =-.833573E-12  mag=     4.0000
  in kB      -5.43499    -4.85364    -6.75769    -0.02815    -1.65537    -0.12600
  largest force 3.1 meV/Å
point 10
DAV:  14    -0.213878678710E+03    0.38137E-07   -0.32562E-07  3840   0.753E-03
   1 F= -.21387868E+03 E0= -.21387868E+03  d E =-.859971E-12  mag=     4.0000
  in kB      -5.42829    -4.86035    -6.72963    -0.04061    -1.65763    -0.13207
  largest force 2.3 meV/Å
```

The last point's cell, positions and forces are:

```
  volume of cell :      505.99
      direct lattice vectors                 reciprocal lattice vectors
     6.188476800 -0.001425100  0.002360300     0.161591429  0.081235453  0.047010472
    -3.054253100  6.048083100  0.047273600     0.000030159  0.165195331  0.020667450
    -3.079921600 -1.689112300 13.505602200    -0.000028346 -0.000592430  0.073962790

 POSITION                                       TOTAL-FORCE (eV/Angst)
 -----------------------------------------------------------------------------------
      0.66302      0.09095      4.67194        -0.000321      0.000719     -0.000065
     -0.35133      2.12173      2.12149         0.000535      0.000624     -0.000816
      0.40563      2.23582     11.43374        -0.000535     -0.000624      0.000816
     -0.38043     -1.23442     10.53910        -0.001112     -0.000985      0.000437
      3.54175      0.65233      6.45154         0.000347     -0.000159     -0.002076
     -2.40560      1.66710      9.67774         0.001150     -0.000028     -0.000714
      2.45990      2.69045      3.87750        -0.001150      0.000028      0.000714
      0.43473      5.59196      3.01613         0.001112      0.000985     -0.000437
      0.45974      1.11191      7.89683        -0.000669     -0.001088      0.000465
     -0.40544      3.24563      5.65840         0.000669      0.001088     -0.000465
     -2.47111      2.75426     13.03177        -0.000753     -0.001112     -0.000449
      2.53627     -0.65827     12.16086        -0.000674     -0.001311      0.000284
     -0.60872      4.26660      8.88329         0.000321     -0.000719      0.000065
     -3.48744      3.70522      7.10369        -0.000347      0.000159      0.002076
      2.52541      1.60329      0.52347         0.000753      0.001112      0.000449
     -2.48197      5.01582      1.39438         0.000674      0.001311     -0.000284
     -1.48724      3.51988     10.91433        -0.000176     -0.000699      0.002170
      1.54154      0.83767      2.64091         0.000176      0.000699     -0.002170
      4.65795      0.29860      0.95418         0.000715      0.001519     -0.001263
     -4.60365      4.05894     12.60105        -0.000715     -0.001519      0.001263
      1.58105      1.95095      5.94660        -0.001012     -0.000789     -0.000073
     -1.52674      2.40660      7.60864         0.001012      0.000789      0.000073
 -----------------------------------------------------------------------------------
    total drift:                               -0.000000     -0.000000      0.000000
```

Strain 4 reversed is ε₄ = −1.5%.

```
point 1
DAV: 110    -0.213853881499E+03    0.36505E-05   -0.23481E-06  3832   0.302E-02
   1 F= -.21385388E+03 E0= -.21385388E+03  d E =-.163921E-24  mag=     3.9993
  in kB      -6.29292    -8.47810    -3.97800    -0.78294     1.39221    -1.88421
  largest force 254.2 meV/Å
point 2
DAV:  56    -0.213865758903E+03   -0.99517E-06   -0.10512E-05  5112   0.289E-02
   1 F= -.21386576E+03 E0= -.21386576E+03  d E =-.743885E-18  mag=     4.0000
  in kB      -5.83595    -6.47705    -3.11710     0.43822     0.36424    -2.91212
  largest force 129.0 meV/Å
point 3
DAV:  16    -0.213874836380E+03   -0.37200E-06   -0.21214E-06  5640   0.216E-02
   1 F= -.21387484E+03 E0= -.21387484E+03  d E =-.230998E-18  mag=     4.0000
  in kB      -4.67492    -5.60346    -2.90438    -0.72125     0.77378    -1.96779
  largest force 38.3 meV/Å
point 4
DAV:  16    -0.213875596795E+03    0.95604E-06   -0.78459E-07  4556   0.173E-02
   1 F= -.21387560E+03 E0= -.21387560E+03  d E =-.210203E-19  mag=     4.0000
  in kB      -5.01848    -5.89093    -2.90234    -0.49822     1.19628    -2.02707
  largest force 22.9 meV/Å
point 5
DAV:  16    -0.213875741306E+03    0.67417E-06   -0.23957E-06  5224   0.132E-02
   1 F= -.21387574E+03 E0= -.21387574E+03  d E =-.734100E-19  mag=     4.0000
  in kB      -4.71452    -5.79830    -2.71143    -0.55043     0.90738    -2.10045
  largest force 17.6 meV/Å
point 6
DAV:  29    -0.213875804926E+03    0.30193E-06   -0.51199E-06  5704   0.208E-02
   1 F= -.21387580E+03 E0= -.21387580E+03  d E =-.606163E-19  mag=     4.0000
  in kB      -4.66432    -5.59519    -2.66707    -0.61789     0.85438    -2.14648
  largest force 7.5 meV/Å
point 7
DAV:  17    -0.213875875104E+03   -0.72171E-06   -0.27234E-06  4792   0.185E-02
   1 F= -.21387588E+03 E0= -.21387588E+03  d E =-.418463E-19  mag=     4.0000
  in kB      -4.92361    -5.80572    -2.92143    -0.59551     0.99819    -2.05657
  largest force 7.7 meV/Å
point 8
DAV:  43    -0.213815575561E+03   -0.16392E-06   -0.93051E-07  4072   0.157E-02
   1 F= -.21381558E+03 E0= -.21381558E+03  d E =-.153368E-20  mag=     4.0000
  in kB      -4.30728    -3.72390    -2.32597     0.57400     3.28958    -0.55808
  largest force 266.6 meV/Å
point 9
DAV:  53    -0.213874248759E+03    0.57801E-06   -0.22314E-06  5896   0.175E-02
   1 F= -.21387425E+03 E0= -.21387425E+03  d E =-.780723E-22  mag=     4.0000
  in kB      -4.62124    -5.72490    -2.47322    -0.28454    -0.03800    -2.86872
  largest force 48.0 meV/Å
point 10
DAV:  20    -0.213874498680E+03   -0.42596E-06   -0.98359E-07  4648   0.141E-02
   1 F= -.21387450E+03 E0= -.21387450E+03  d E =-.166867E-21  mag=     4.0000
  in kB      -4.64064    -5.64606    -2.66722    -0.23511     0.06545    -2.78594
  largest force 48.3 meV/Å
point 11
DAV:  54    -0.213874545963E+03   -0.61218E-06   -0.13191E-06  5184   0.121E-02
   1 F= -.21387455E+03 E0= -.21387455E+03  d E =-.115059E-21  mag=     4.0000
  in kB      -4.68946    -5.76391    -2.54763    -0.32603     0.11926    -2.77643
  largest force 47.1 meV/Å
point 12
DAV:  25    -0.213875926076E+03    0.82229E-06   -0.10148E-05  6312   0.285E-02
   1 F= -.21387593E+03 E0= -.21387593E+03  d E =-.113851E-21  mag=     4.0000
  in kB      -4.73203    -5.73332    -2.63919    -0.49799     0.64110    -2.37444
  largest force 15.8 meV/Å
point 13
DAV:  15    -0.213876013300E+03   -0.31705E-06   -0.65023E-06  7880   0.236E-02
   1 F= -.21387601E+03 E0= -.21387601E+03  d E =-.835921E-48  mag=     4.0000
  in kB      -4.45996    -5.27884    -2.69668    -0.64609     1.10230    -2.11360
  largest force 19.5 meV/Å
point 14
DAV:  14    -0.213876108660E+03   -0.46792E-06   -0.77045E-06  5000   0.223E-02
   1 F= -.21387611E+03 E0= -.21387611E+03  d E =-.107025E-34  mag=     4.0000
  in kB      -4.53918    -5.48173    -2.61215    -0.61673     0.89155    -2.18285
  largest force 9.2 meV/Å
point 15
DAV:  14    -0.213876108963E+03    0.39872E-08   -0.66065E-07  4256   0.119E-02
   1 F= -.21387611E+03 E0= -.21387611E+03  d E =-.263656E-26  mag=     4.0000
  in kB      -4.60849    -5.56947    -2.60572    -0.58013     0.81563    -2.22807
  largest force 8.1 meV/Å
point 16
DAV:  14    -0.213876120940E+03   -0.58549E-06   -0.22964E-06  4160   0.155E-02
   1 F= -.21387612E+03 E0= -.21387612E+03  d E =-.145342E-21  mag=     4.0000
  in kB      -4.61345    -5.54667    -2.68636    -0.59021     0.86354    -2.23248
  largest force 5.1 meV/Å
point 17
DAV:  15    -0.213876125136E+03    0.45875E-07   -0.95667E-07  4040   0.166E-02
   1 F= -.21387613E+03 E0= -.21387613E+03  d E =-.292987E-21  mag=     4.0000
  in kB      -4.52280    -5.42341    -2.62527    -0.60932     0.90761    -2.18830
  largest force 6.2 meV/Å
point 18
DAV:  14    -0.213876132137E+03   -0.44857E-06   -0.22682E-06  5104   0.129E-02
   1 F= -.21387613E+03 E0= -.21387613E+03  d E =-.199784E-21  mag=     4.0000
  in kB      -4.58381    -5.52510    -2.62110    -0.59979     0.84521    -2.19863
  largest force 6.4 meV/Å
point 19
DAV:  14    -0.213876138022E+03   -0.51230E-07   -0.14101E-06  4944   0.127E-02
   1 F= -.21387614E+03 E0= -.21387614E+03  d E =-.286720E-21  mag=     4.0000
  in kB      -4.58452    -5.52691    -2.64352    -0.58776     0.83849    -2.23605
  largest force 2.1 meV/Å
point 20
DAV:  14    -0.213876138806E+03   -0.44194E-07   -0.37492E-07  3832   0.979E-03
   1 F= -.21387614E+03 E0= -.21387614E+03  d E =-.326126E-21  mag=     4.0000
  in kB      -4.63775    -5.57935    -2.69255    -0.58630     0.83939    -2.23691
  largest force 2.2 meV/Å
```

The last point's cell, positions and forces are:

```
  volume of cell :      505.99
      direct lattice vectors                 reciprocal lattice vectors
     6.188476800 -0.001460700  0.002381900     0.161591430  0.081949788  0.048234361
    -3.054253100  6.048054500 -0.043447400     0.000030160  0.165523943  0.023147843
    -3.079921600 -1.891897700 13.532459800    -0.000028345  0.000517008  0.073962224

 POSITION                                       TOTAL-FORCE (eV/Angst)
 -----------------------------------------------------------------------------------
      0.66266     -0.00051      4.68503        -0.000820     -0.000035      0.000498
     -0.37428      2.06730      2.14566         0.000053      0.000275     -0.000509
      0.42859      2.08740     11.34574        -0.000053     -0.000275      0.000509
     -0.35239     -1.35447     10.58482         0.000953     -0.000214      0.000359
      3.55790      0.56419      6.42577        -0.000288      0.000153     -0.000286
     -2.40876      1.55098      9.65098         0.000789      0.000946      0.001787
      2.46306      2.60372      3.84041        -0.000789     -0.000946     -0.001787
      0.40669      5.50917      2.90658        -0.000953      0.000214     -0.000359
      0.44299      1.00396      7.88802        -0.000774      0.000460      0.000103
     -0.38869      3.15074      5.60338         0.000774     -0.000460     -0.000103
     -2.48936      2.54124     12.98376        -0.000375     -0.000541      0.000904
      2.52468     -0.85932     12.19418        -0.000072     -0.000034     -0.000473
     -0.60836      4.15520      8.80637         0.000820      0.000035     -0.000498
     -3.50360      3.59050      7.06562         0.000288     -0.000153      0.000286
      2.54366      1.61346      0.50764         0.000375      0.000541     -0.000904
     -2.47038      5.01401      1.29721         0.000072      0.000034      0.000473
     -1.52221      3.34073     10.86739        -0.000224     -0.001496     -0.001104
      1.57651      0.81397      2.62400         0.000224      0.001496      0.001104
      4.63801      0.28046      0.95492        -0.000045     -0.000358     -0.000378
     -4.58371      3.87423     12.53647         0.000045      0.000358      0.000378
      1.56182      1.78946      5.94785         0.000305      0.000189      0.000008
     -1.50751      2.36524      7.54354        -0.000305     -0.000189     -0.000008
 -----------------------------------------------------------------------------------
    total drift:                               -0.000000      0.000000      0.000000
```

Strain 5 is ε₅ = 1.5%.

```
point 1
DAV:   5    -0.213871180551E+03   -0.60070E-07   -0.71897E-07  4472   0.119E-02
   1 F= -.21387118E+03 E0= -.21387118E+03  d E =-.429361E-18  mag=     4.0000
  in kB      -5.12003    -5.67341    -3.63612     0.43394    -0.92951    -4.91897
  largest force 74.3 meV/Å
point 2
DAV:  63    -0.213871106057E+03   -0.31318E-06   -0.10376E-06  5850   0.916E-03
   1 F= -.21387111E+03 E0= -.21387111E+03  d E =-.100649E-12  mag=     4.0000
  in kB      -5.15996    -5.82413    -3.53586     0.34318    -0.98414    -4.98126
  largest force 76.7 meV/Å
point 3
DAV:  11    -0.213875215742E+03    0.22400E-06   -0.13488E-06  6255   0.152E-02
   1 F= -.21387522E+03 E0= -.21387522E+03  d E =-.613164E-84  mag=     4.0000
  in kB      -4.73533    -4.76067    -5.36176    -0.78513     0.28725    -1.90475
  largest force 68.6 meV/Å
point 4
DAV:  10    -0.213876078101E+03   -0.87143E-06   -0.59265E-06  8190   0.232E-02
   1 F= -.21387608E+03 E0= -.21387608E+03  d E =-.150254E-82  mag=     4.0000
  in kB      -4.88022    -5.00596    -5.07355    -0.62401     0.02174    -2.54381
  largest force 39.4 meV/Å
point 5
DAV:   8    -0.213876270336E+03    0.48283E-06   -0.33128E-06  8865   0.193E-02
   1 F= -.21387627E+03 E0= -.21387627E+03  d E =-.249489E-76  mag=     4.0000
  in kB      -4.88809    -5.32128    -4.75772    -0.47605    -0.34563    -2.86970
  largest force 12.6 meV/Å
point 6
DAV:  14    -0.213876391935E+03   -0.54943E-06   -0.48539E-06  7290   0.137E-02
   1 F= -.21387639E+03 E0= -.21387639E+03  d E =-.428539E-70  mag=     4.0000
  in kB      -4.84118    -5.03892    -4.95489    -0.52398    -0.06663    -2.64387
  largest force 7.7 meV/Å
point 7
DAV:  15    -0.213876412814E+03   -0.31370E-06   -0.27187E-07  5040   0.778E-03
   1 F= -.21387641E+03 E0= -.21387641E+03  d E =-.669482E-67  mag=     4.0000
  in kB      -4.84041    -5.07328    -4.92887    -0.51461    -0.11490    -2.67459
  largest force 4.1 meV/Å
point 8
DAV:  14    -0.213876407937E+03   -0.30260E-06   -0.21382E-06  7290   0.120E-02
   1 F= -.21387641E+03 E0= -.21387641E+03  d E =-.178667E-64  mag=     4.0000
  in kB      -4.81990    -5.08445    -4.88412    -0.51213    -0.13968    -2.71088
  largest force 3.7 meV/Å
point 9
DAV:  14    -0.213876419770E+03   -0.20022E-06   -0.16687E-06  6360   0.116E-02
   1 F= -.21387642E+03 E0= -.21387642E+03  d E =-.600301E-63  mag=     4.0000
  in kB      -4.81021    -5.04383    -4.90327    -0.51610    -0.11090    -2.68852
  largest force 1.6 meV/Å
point 10
DAV:  14    -0.213876421509E+03   -0.25312E-06   -0.15505E-06  6150   0.780E-03
   1 F= -.21387642E+03 E0= -.21387642E+03  d E =-.324302E-62  mag=     4.0000
  in kB      -4.84798    -5.07364    -4.95188    -0.50964    -0.10666    -2.68324
  largest force 1.5 meV/Å
```

The last point's cell, positions and forces are:

```
  volume of cell :      505.99
      direct lattice vectors                 reciprocal lattice vectors
     6.188494600 -0.001442900  0.048784700     0.161243351  0.081588032  0.046410413
    -3.054238800  6.048068800 -0.020993800    -0.000134146  0.165350336  0.021907420
    -2.978528900 -1.790505000 13.495931600    -0.000583066 -0.000037709  0.073962719

 POSITION                                       TOTAL-FORCE (eV/Angst)
 -----------------------------------------------------------------------------------
      0.68885      0.05367      4.67406        -0.000131     -0.000398     -0.000217
     -0.34275      2.10587      2.13574         0.000912     -0.000474     -0.000576
      0.49848      2.15026     11.38799        -0.000912      0.000474      0.000576
     -0.28070     -1.30361     10.56774         0.000135      0.000256      0.000444
      3.59251      0.60525      6.44838         0.000652      0.000342      0.000080
     -2.33830      1.59604      9.64318        -0.000367     -0.000823     -0.001247
      2.49403      2.66009      3.88054         0.000367      0.000823      0.001247
      0.43643      5.55973      2.95599        -0.000135     -0.000256     -0.000444
      0.50645      1.05041      7.87934         0.001119     -0.000313     -0.000052
     -0.35072      3.20571      5.64438        -0.001119      0.000313      0.000052
     -2.37558      2.65491     12.98350        -0.000258     -0.000304     -0.000309
      2.63913     -0.74875     12.19919         0.000306      0.000372     -0.000062
     -0.53313      4.20245      8.84966         0.000131      0.000398      0.000217
     -3.43679      3.65087      7.07534        -0.000652     -0.000342     -0.000080
      2.53131      1.60121      0.54022         0.000258      0.000304      0.000309
     -2.48341      5.00488      1.32453        -0.000306     -0.000372      0.000062
     -1.39411      3.43820     10.87799         0.001242      0.000418      0.000645
      1.54984      0.81792      2.64573        -0.001242     -0.000418     -0.000645
      4.66319      0.30144      0.98769         0.000495      0.000075      0.000043
     -4.50746      3.95469     12.53603        -0.000495     -0.000075     -0.000043
      1.63279      1.90474      5.94693         0.001021      0.000570      0.000073
     -1.47707      2.35138      7.57680        -0.001021     -0.000570     -0.000073
 -----------------------------------------------------------------------------------
    total drift:                                0.000000     -0.000000      0.000000
```

Strain 5 reversed is ε₅ = −1.5%.

```
point 1
DAV:  64    -0.213870709894E+03   -0.10016E-05   -0.31174E-06  6688   0.183E-02
   1 F= -.21387071E+03 E0= -.21387071E+03  d E =-.104244E-28  mag=     4.0000
  in kB      -4.23000    -4.72730    -5.44905    -0.81008     0.43395     4.44284
  largest force 89.1 meV/Å
point 2
DAV:  16    -0.213874351103E+03   -0.81439E-06   -0.41227E-06  5760   0.216E-02
   1 F= -.21387435E+03 E0= -.21387435E+03  d E =-.114233E-26  mag=     4.0000
  in kB      -5.37565    -5.39753    -5.08422     0.88302     0.24592     1.93575
  largest force 95.7 meV/Å
point 3
DAV:  14    -0.213875537490E+03   -0.50732E-06   -0.86049E-06  6800   0.300E-02
   1 F= -.21387554E+03 E0= -.21387554E+03  d E =-.963392E-22  mag=     4.0000
  in kB      -4.92941    -5.32049    -4.67641     0.57599    -0.15684     2.31500
  largest force 41.8 meV/Å
point 4
DAV:  12    -0.213875664781E+03    0.68082E-06   -0.12112E-06  5488   0.170E-02
   1 F= -.21387566E+03 E0= -.21387566E+03  d E =-.416447E-20  mag=     4.0000
  in kB      -5.00930    -5.08948    -5.06996     0.21095     0.24440     2.73978
  largest force 29.5 meV/Å
point 5
DAV:  14    -0.213875885490E+03    0.31645E-06   -0.53559E-07  4264   0.151E-02
   1 F= -.21387589E+03 E0= -.21387589E+03  d E =-.212433E-18  mag=     4.0000
  in kB      -4.96601    -5.14093    -5.10299     0.41957     0.21591     2.58665
  largest force 18.5 meV/Å
point 6
DAV:  15    -0.213875820659E+03   -0.50178E-06   -0.40009E-06  6320   0.185E-02
   1 F= -.21387582E+03 E0= -.21387582E+03  d E =-.266720E-18  mag=     4.0000
  in kB      -5.00754    -5.25441    -4.79417     0.60142     0.02189     2.31255
  largest force 9.1 meV/Å
point 7
DAV:  14    -0.213875909279E+03   -0.38783E-06   -0.34835E-06  4232   0.152E-02
   1 F= -.21387591E+03 E0= -.21387591E+03  d E =-.471930E-18  mag=     4.0000
  in kB      -5.02093    -5.20273    -4.99126     0.46947     0.13239     2.45499
  largest force 3.4 meV/Å
point 8
DAV:  14    -0.213875852966E+03    0.97734E-07   -0.75642E-07  4448   0.170E-02
   1 F= -.21387585E+03 E0= -.21387585E+03  d E =-.413245E-18  mag=     4.0000
  in kB      -4.91329    -5.05650    -5.08717     0.29680     0.23366     2.66844
  largest force 11.2 meV/Å
point 9
DAV:  14    -0.213875927497E+03   -0.21391E-07   -0.13947E-06  4384   0.132E-02
   1 F= -.21387593E+03 E0= -.21387593E+03  d E =-.363473E-18  mag=     4.0000
  in kB      -4.96763    -5.15587    -4.99327     0.38971     0.15724     2.55374
  largest force 5.0 meV/Å
point 10
DAV:  14    -0.213875902787E+03   -0.40433E-06   -0.28207E-06  4752   0.171E-02
   1 F= -.21387590E+03 E0= -.21387590E+03  d E =-.466651E-18  mag=     4.0000
  in kB      -5.02771    -5.24083    -4.92418     0.51014     0.07592     2.41150
  largest force 5.5 meV/Å
point 11
DAV:  14    -0.213875907943E+03   -0.66720E-06   -0.57856E-06  4368   0.243E-02
   1 F= -.21387591E+03 E0= -.21387591E+03  d E =-.470898E-18  mag=     4.0000
  in kB      -4.96338    -5.15377    -4.87925     0.52692     0.09179     2.42486
  largest force 7.2 meV/Å
```

The last point's cell, positions and forces are:

```
  volume of cell :      505.99
      direct lattice vectors                 reciprocal lattice vectors
     6.188459000 -0.001442900 -0.044042500     0.161957688  0.081588030  0.048834420
    -3.054267400  6.048068800  0.024820000     0.000194469  0.165350336  0.021907873
    -3.181314300 -1.790505000 13.542130400     0.000526372 -0.000037709  0.073962294

 POSITION                                       TOTAL-FORCE (eV/Angst)
 -----------------------------------------------------------------------------------
      0.63722      0.05448      4.64258        -0.002218     -0.001164     -0.000592
     -0.36060      2.11693      2.11787         0.001282     -0.001636     -0.002106
      0.31348      2.13919     11.40504        -0.001282      0.001636      0.002106
     -0.48364     -1.33400     10.54744         0.002695      0.001164      0.001296
      3.48987      0.59671      6.41114        -0.001079      0.003454     -0.003545
     -2.47610      1.58479      9.65914         0.000980      0.000846      0.006271
      2.42898      2.67133      3.86377        -0.000980     -0.000846     -0.006271
      0.43651      5.59012      2.97547        -0.002695     -0.001164     -0.001296
      0.41580      1.06341      7.88018        -0.006970     -0.000170      0.001810
     -0.46293      3.19271      5.64273         0.006970      0.000170     -0.001810
     -2.56744      2.65398     13.01928        -0.001046     -0.000737      0.001217
      2.43118     -0.75228     12.16532         0.000996      0.001281     -0.000363
     -0.68435      4.20164      8.88033         0.002218      0.001164      0.000592
     -3.53699      3.65941      7.11177         0.001079     -0.003454      0.003545
      2.52032      1.60214      0.50363         0.001046      0.000737     -0.001217
     -2.47831      5.00840      1.35759        -0.000996     -0.001281      0.000363
     -1.58534      3.43115     10.90301        -0.000817     -0.001251     -0.002522
      1.53822      0.82498      2.61990         0.000817      0.001251      0.002522
      4.65150      0.29020      0.92546         0.001843     -0.000350     -0.000276
     -4.69862      3.96592     12.59745        -0.001843      0.000350      0.000276
      1.52839      1.90470      5.92337        -0.000761     -0.002904     -0.002773
     -1.57552      2.35142      7.59954         0.000761      0.002904      0.002773
 -----------------------------------------------------------------------------------
    total drift:                                0.000000      0.000000     -0.000000
```

Strain 6 is ε₆ = 1.5%.

```
point 1
DAV:  66    -0.213869754984E+03   -0.70941E-09   -0.13505E-06  5752   0.173E-02
   1 F= -.21386975E+03 E0= -.21386975E+03  d E =-.491365E-32  mag=     4.0000
  in kB      -2.75068    -4.85171    -6.11963    -5.46982    -0.85360     0.39725
  largest force 121.4 meV/Å
point 2
DAV:  12    -0.213877813385E+03   -0.32815E-06   -0.49724E-06  6552   0.276E-02
   1 F= -.21387781E+03 E0= -.21387781E+03  d E =-.410880E-21  mag=     4.0000
  in kB      -4.87533    -4.48104    -4.94099     0.48868     0.15075    -0.66786
  largest force 48.0 meV/Å
point 3
DAV:  12    -0.213879464131E+03    0.26837E-06   -0.14079E-06  5572   0.190E-02
   1 F= -.21387946E+03 E0= -.21387946E+03  d E =-.205307E-17  mag=     4.0000
  in kB      -4.94976    -4.91552    -5.19392    -0.84870     0.00247    -0.54104
  largest force 47.8 meV/Å
point 4
DAV:   9    -0.213879480301E+03   -0.78631E-06   -0.92615E-06  8096   0.293E-02
   1 F= -.21387948E+03 E0= -.21387948E+03  d E =-.685202E-15  mag=     4.0000
  in kB      -4.20237    -4.89027    -5.11344    -1.61567    -0.36315    -0.42718
  largest force 37.4 meV/Å
point 5
DAV:  14    -0.213879837162E+03   -0.38206E-06   -0.63460E-07  4480   0.181E-02
   1 F= -.21387984E+03 E0= -.21387984E+03  d E =-.351113E-14  mag=     4.0000
  in kB      -4.61786    -4.88693    -5.29034    -1.12246    -0.13539    -0.46540
  largest force 10.6 meV/Å
point 6
DAV:  14    -0.213879806312E+03   -0.66364E-07   -0.48207E-07  4264   0.124E-02
   1 F= -.21387981E+03 E0= -.21387981E+03  d E =-.253095E-13  mag=     4.0000
  in kB      -4.70723    -4.85940    -5.26306    -1.01177    -0.06946    -0.48730
  largest force 7.6 meV/Å
point 7
DAV:  14    -0.213879835706E+03   -0.57360E-07   -0.49231E-07  3872   0.115E-02
   1 F= -.21387984E+03 E0= -.21387984E+03  d E =-.680808E-13  mag=     4.0000
  in kB      -4.71929    -4.93734    -5.27055    -1.08738    -0.13713    -0.49791
  largest force 6.1 meV/Å
point 8
DAV:  14    -0.213879833878E+03   -0.11569E-06   -0.40576E-07  3976   0.117E-02
   1 F= -.21387983E+03 E0= -.21387983E+03  d E =-.109537E-12  mag=     4.0000
  in kB      -4.63863    -4.91623    -5.26597    -1.13785    -0.16152    -0.47424
  largest force 8.7 meV/Å
point 9
DAV:  14    -0.213879837592E+03   -0.48295E-06   -0.44551E-07  4008   0.117E-02
   1 F= -.21387984E+03 E0= -.21387984E+03  d E =-.168049E-12  mag=     4.0000
  in kB      -4.70204    -4.92222    -5.32572    -1.08209    -0.10232    -0.47085
  largest force 4.5 meV/Å
point 10
DAV:  14    -0.213879837845E+03   -0.12988E-07   -0.35045E-07  3916   0.798E-03
   1 F= -.21387984E+03 E0= -.21387984E+03  d E =-.228746E-12  mag=     4.0000
  in kB      -4.67016    -4.89086    -5.29293    -1.08397    -0.10346    -0.47234
  largest force 3.6 meV/Å
```

The last point's cell, positions and forces are:

```
  volume of cell :      505.99
      direct lattice vectors                 reciprocal lattice vectors
     6.188466000  0.044970700  0.002371100     0.160988574  0.080380616  0.047619738
    -3.008892600  6.025161900  0.001913100    -0.001210037  0.165359411  0.021906414
    -3.093350400 -1.813604400 13.519031000    -0.000028065 -0.000037498  0.073958347

 POSITION                                       TOTAL-FORCE (eV/Angst)
 -----------------------------------------------------------------------------------
      0.67579      0.06157      4.66018         0.000797     -0.000538     -0.002011
     -0.35444      2.10773      2.12426         0.001146      0.000748      0.000732
      0.44066      2.14880     11.39906        -0.001146     -0.000748     -0.000732
     -0.40236     -1.31156     10.56447        -0.001423      0.000458      0.000342
      3.56460      0.62682      6.42858        -0.001297     -0.000489      0.000765
     -2.38014      1.57763      9.65266        -0.000939      0.000551     -0.000394
      2.46636      2.67889      3.87066         0.000939     -0.000551      0.000394
      0.48859      5.56809      2.95885         0.001423     -0.000458     -0.000342
      0.48398      1.05674      7.87750        -0.000709      0.001450     -0.000100
     -0.39775      3.19979      5.64581         0.000709     -0.001450      0.000100
     -2.43392      2.63759     12.99859        -0.000533      0.000255     -0.000070
      2.51654     -0.72837     12.18091         0.000167      0.000608      0.001162
     -0.58957      4.19496      8.86314        -0.000797      0.000538      0.002011
     -3.47837      3.62970      7.09474         0.001297      0.000489     -0.000765
      2.52014      1.61894      0.52473         0.000533     -0.000255      0.000070
     -2.43032      4.98490      1.34240        -0.000167     -0.000608     -0.001162
     -1.45798      3.42734     10.88867        -0.000036      0.001204     -0.000280
      1.54420      0.82919      2.63464         0.000036     -0.001204      0.000280
      4.65993      0.33076      0.95433         0.000854      0.001892      0.000723
     -4.57371      3.92576     12.56899        -0.000854     -0.001892     -0.000723
      1.59721      1.91976      5.93473         0.002833      0.001120     -0.001868
     -1.51099      2.33677      7.58858        -0.002833     -0.001120      0.001868
 -----------------------------------------------------------------------------------
    total drift:                                0.000000      0.000000     -0.000000
```

Strain 6 reversed is ε₆ = −1.5%.

```
point 1
DAV:  78    -0.213868479395E+03    0.84170E-06   -0.42165E-06  6656   0.168E-02
   1 F= -.21386848E+03 E0= -.21386848E+03  d E =-.119907E-14  mag=     4.0000
  in kB      -6.80297    -4.55934    -4.27044     5.72611     1.10035    -0.06673
  largest force 124.7 meV/Å
point 2
DAV:  12    -0.213876989049E+03    0.13992E-06   -0.69812E-06  7632   0.226E-02
   1 F= -.21387699E+03 E0= -.21387699E+03  d E =-.275590E-16  mag=     4.0000
  in kB      -4.43042    -4.94355    -4.67410    -0.80075    -0.59901     0.76881
  largest force 49.0 meV/Å
point 3
DAV:  12    -0.213879185629E+03   -0.88329E-06   -0.22783E-06  5992   0.212E-02
   1 F= -.21387919E+03 E0= -.21387919E+03  d E =-.144437E-14  mag=     4.0000
  in kB      -5.04432    -5.02815    -4.99959     0.87244     0.07857     0.75425
  largest force 42.9 meV/Å
point 4
DAV:  13    -0.213878995949E+03   -0.88996E-07   -0.25918E-06  5480   0.191E-02
   1 F= -.21387900E+03 E0= -.21387900E+03  d E =-.147777E-14  mag=     4.0000
  in kB      -5.40805    -4.85203    -4.87154     1.64277     0.37755     0.43970
  largest force 51.2 meV/Å
point 5
DAV:  15    -0.213879639003E+03    0.16640E-06   -0.49814E-06  5920   0.227E-02
   1 F= -.21387964E+03 E0= -.21387964E+03  d E =-.256482E-13  mag=     4.0000
  in kB      -5.14307    -5.00532    -4.81569     1.02758     0.05360     0.62877
  largest force 15.8 meV/Å
point 6
DAV:  18    -0.213879707579E+03   -0.33346E-06   -0.11368E-06  4792   0.186E-02
   1 F= -.21387971E+03 E0= -.21387971E+03  d E =-.414819E-13  mag=     4.0000
  in kB      -5.14994    -5.01750    -4.86519     1.01426     0.04510     0.59428
  largest force 10.5 meV/Å
point 7
DAV:  17    -0.213879796103E+03   -0.18370E-06   -0.17149E-06  4344   0.216E-02
   1 F= -.21387980E+03 E0= -.21387980E+03  d E =-.686927E-13  mag=     4.0000
  in kB      -5.08707    -4.97478    -4.75104     1.00275     0.06666     0.57456
  largest force 2.8 meV/Å
point 8
DAV:  14    -0.213879815122E+03    0.37527E-06   -0.31838E-06  4648   0.245E-02
   1 F= -.21387982E+03 E0= -.21387982E+03  d E =-.802200E-13  mag=     4.0000
  in kB      -5.14590    -4.96160    -4.78507     1.07772     0.08496     0.59062
  largest force 3.2 meV/Å
point 9
DAV:  25    -0.213879837327E+03   -0.37896E-06   -0.13927E-06  4540   0.143E-02
   1 F= -.21387984E+03 E0= -.21387984E+03  d E =-.705048E-13  mag=     4.0000
  in kB      -5.11980    -5.00048    -4.71915     1.04056     0.05393     0.54331
  largest force 4.1 meV/Å
point 10
DAV:  14    -0.213879841522E+03    0.20159E-06   -0.11288E-06  3760   0.150E-02
   1 F= -.21387984E+03 E0= -.21387984E+03  d E =-.687347E-13  mag=     4.0000
  in kB      -5.13259    -5.02438    -4.71440     1.02877     0.04789     0.53825
  largest force 3.7 meV/Å
```

The last point's cell, positions and forces are:

```
  volume of cell :      505.99
      direct lattice vectors                 reciprocal lattice vectors
     6.188487600 -0.047856500  0.002371100     0.162212465  0.082804624  0.047619738
    -3.099613600  6.070975700  0.001913100     0.001270359  0.165359864  0.021906414
    -3.066492800 -1.767405600 13.519031000    -0.000028630 -0.000037923  0.073958347

 POSITION                                       TOTAL-FORCE (eV/Angst)
 -----------------------------------------------------------------------------------
      0.64646      0.04931      4.65329        -0.000803     -0.001010      0.003305
     -0.34427      2.11476      2.11931        -0.002062      0.001078      0.002035
      0.36665      2.14096     11.40401         0.002062     -0.001078     -0.002035
     -0.35785     -1.32326     10.55643        -0.000884     -0.000389     -0.001523
      3.51578      0.57507      6.42521         0.000102      0.000736      0.000236
     -2.43391      1.59952      9.64709         0.000197      0.001042      0.002078
      2.45629      2.65619      3.87623        -0.000197     -0.001042     -0.002078
      0.38023      5.57897      2.96689         0.000884      0.000389      0.001523
      0.43913      1.05456      7.87955        -0.000089      0.000068     -0.000202
     -0.41675      3.20115      5.64376         0.000089     -0.000068      0.000202
     -2.50980      2.67139     12.99986        -0.001034     -0.000236      0.000917
      2.55854     -0.76843     12.18270        -0.001021     -0.001491     -0.001280
     -0.62408      4.20640      8.87002         0.000803      0.001010     -0.003305
     -3.49340      3.68064      7.09811        -0.000102     -0.000736     -0.000236
      2.53218      1.58433      0.52345         0.001034      0.000236     -0.000917
     -2.53616      5.02414      1.34061         0.001021      0.001491      0.001280
     -1.51642      3.44366     10.88971        -0.003131      0.000355      0.001717
      1.53880      0.81206      2.63361         0.003131     -0.000355     -0.001717
      4.65550      0.25710      0.95412        -0.000213      0.001026      0.001666
     -4.63312      3.99862     12.56920         0.000213     -0.001026     -0.001666
      1.56436      1.89879      5.93408        -0.000005     -0.003518      0.001106
     -1.54198      2.35692      7.58924         0.000005      0.003518     -0.001106
 -----------------------------------------------------------------------------------
    total drift:                                0.000000      0.000000     -0.000000
```

### From the stresses to their changes

With a finite basis, VASP's normal stresses carry an offset, which its energies don't, and which falls as one over the volume. It can be read from any strain that changes the volume, provided that both its cells settled and stayed in the same state. Between the two signs, Simpson's rule gives the work per volume as (σ₊ + 4σ₀ + σ₋)·ε/3, and the excess of that over the rise in energy per volume, divided by the change in relative volume, is the offset.

| strain | work (MPa) | rise in energy (MPa) | change in relative volume | offset (GPa) |
| --- | --- | --- | --- | --- |
| 1 | 9.85 | -2.18 | 0.020 | 0.601 |
| 2 | 10.06 | -1.65 | 0.020 | 0.586 |
| 3 | 9.89 | -0.36 | 0.020 | 0.512 |

Their median, 0.586 GPa, times the unstrained volume over the cell's own, is taken off every normal stress from here on. The values span 0.089 GPa. That leaves the unstrained cell with a stress of -0.091 -0.078 -0.085 0.000 0.000 0.000 GPa.

Strain 1. Less the offset, the relaxed stress is 0.472 -0.008 0.086 0.030 -0.007 -0.013 GPa, and the opposite strain's -0.670 -0.127 -0.321 0.038 0.225 0.080. Half their difference is 0.571 0.059 0.204 -0.004 -0.116 -0.047 GPa. From the first points, with the atoms clamped, it is 1.134 0.306 0.700 -0.384 -0.282 -0.184 GPa. The atoms relaxed away from where the strain put them. Taking half the difference between the two signs, the root mean square and the largest shift of each element are, in mÅ: Cl 23.8 and 31.3; V 19.2 and 19.2; Mn 11.3 and 11.3; Fe 41.3 and 41.3.

Strain 2. Less the offset, the relaxed stress is -0.030 0.140 0.016 -0.010 -0.003 -0.005 GPa, and the opposite strain's -0.161 -0.322 -0.272 0.085 0.229 0.072. Half their difference is 0.065 0.231 0.144 -0.048 -0.116 -0.038 GPa. From the first points, with the atoms clamped, it is 0.411 0.655 0.630 -0.324 -0.271 -0.065 GPa. The atoms relaxed away from where the strain put them. Taking half the difference between the two signs, the root mean square and the largest shift of each element are, in mÅ: Cl 20.8 and 31.5; V 19.7 and 19.7; Mn 11.5 and 11.5; Fe 40.3 and 40.3.

Strain 3. Less the offset, the relaxed stress is 0.072 0.024 0.464 0.114 -0.003 0.016 GPa, and the opposite strain's -0.265 -0.202 -0.672 -0.124 0.006 -0.021. Half their difference is 0.168 0.113 0.568 0.119 -0.004 0.019 GPa. From the first points, with the atoms clamped, it is 0.390 0.343 1.073 -0.069 -0.116 0.049 GPa. The atoms relaxed away from where the strain put them. Taking half the difference between the two signs, the root mean square and the largest shift of each element are, in mÅ: Cl 12.3 and 20.1; V 1.3 and 1.3; Mn 6.2 and 6.2; Fe 5.1 and 5.1.

Strain 4. Less the offset, the relaxed stress is -0.043 -0.100 0.087 0.166 0.013 0.004 GPa, and the opposite strain's -0.122 -0.028 -0.317 -0.084 0.224 0.059. Half their difference is 0.040 -0.036 0.202 0.125 -0.105 -0.027 GPa. From the first points, with the atoms clamped, it is -0.089 -0.145 0.019 0.314 -0.049 -0.002 GPa. The atoms relaxed away from where the strain put them. Taking half the difference between the two signs, the root mean square and the largest shift of each element are, in mÅ: Cl 18.8 and 32.2; V 19.3 and 19.3; Mn 10.5 and 10.5; Fe 40.4 and 40.4.

Strain 5. Less the offset, the relaxed stress is -0.101 -0.078 -0.091 0.011 0.268 0.051 GPa, and the opposite strain's -0.090 -0.070 -0.098 -0.009 -0.242 -0.053. Half their difference is -0.006 -0.004 0.004 0.010 0.255 0.052 GPa. From the first points, with the atoms clamped, it is 0.045 0.047 -0.091 0.068 0.468 -0.062 GPa. The atoms relaxed away from where the strain put them. Taking half the difference between the two signs, the root mean square and the largest shift of each element are, in mÅ: Cl 15.7 and 29.9; V 14.4 and 14.4; Mn 6.9 and 6.9; Fe 7.7 and 7.7.

Strain 6. Less the offset, the relaxed stress is -0.119 -0.097 -0.057 0.010 0.047 0.108 GPa, and the opposite strain's -0.073 -0.083 -0.114 -0.005 -0.054 -0.103. Half their difference is -0.023 -0.007 0.029 0.008 0.051 0.106 GPa. From the first points, with the atoms clamped, it is -0.203 0.015 0.092 0.098 -0.023 0.560 GPa. The atoms relaxed away from where the strain put them. Taking half the difference between the two signs, the root mean square and the largest shift of each element are, in mÅ: Cl 17.2 and 21.1; V 4.6 and 4.6; Mn 1.9 and 1.9; Fe 2.5 and 2.5.

### Checks

The energies give a second estimate of each strain's stiffness, ε·Cε/|ε|², which owes nothing to the stresses. It can be much noisier, since the number of plane waves changes in steps with the cell, and so is only a check against gross errors. The sag is the work done on a cell, by the trapezoid rule, less its rise in energy, as a mean over the two signs. It is near zero if the response is linear, and large if the atoms or electrons fell into another state.

| strain | stiffness from the stresses (GPa) | from the energies (GPa) | mean sag (meV/atom) | largest shift of an atom (mÅ) | largest stress that the fit misses (GPa) |
| --- | --- | --- | --- | --- | --- |
| 1 | 57.1 | 75.9 | -0.135 | 79.6 | 0.078 |
| 2 | 23.1 | 41.5 | -0.133 | 78.7 | 0.079 |
| 3 | 56.8 | 57.3 | -0.003 | 20.9 | 0.018 |
| 4 | 8.3 | 14.5 | -0.099 | 81.0 | 0.058 |
| 5 | 17.0 | 18.0 | -0.015 | 32.1 | 0.058 |
| 6 | 7.0 | 7.6 | -0.009 | 22.1 | 0.017 |

To test the k-mesh, strain 1's relaxed cells were calculated again on a 5×5×2 mesh, without relaxing further. Less the offset, the stress came out, in GPa, as:

```
strain 1          0.4718 -0.0082 0.0893 0.0296 -0.0082 -0.0155
strain 1 reversed -0.6767 -0.1312 -0.3235 0.0232 0.2149 0.0836
```

Divided by the strain's smallest component, 1%, the change in half their difference moves a constant by at most 0.70 GPa.

To test the strain's size, strain 6 was repeated at half of it.

For ε₆ = 0.75%, the points were:

```
point 1
DAV:  35    -0.213879557527E+03    0.56559E-06   -0.78636E-07  5488   0.164E-02
   1 F= -.21387956E+03 E0= -.21387956E+03  d E =-.400980E-29  mag=     4.0000
  in kB      -3.89450    -4.83287    -5.78007    -2.57499    -0.33720     0.27647
  largest force 59.1 meV/Å
point 2
DAV:  12    -0.213881330813E+03   -0.11391E-07   -0.25012E-06  6528   0.191E-02
   1 F= -.21388133E+03 E0= -.21388133E+03  d E =-.275519E-17  mag=     4.0000
  in kB      -4.73738    -4.72970    -4.85601     0.28209    -0.01836    -0.34748
  largest force 31.5 meV/Å
point 3
DAV:  11    -0.213881815146E+03    0.39847E-06   -0.78680E-06  9152   0.351E-02
   1 F= -.21388182E+03 E0= -.21388182E+03  d E =-.220728E-14  mag=     4.0000
  in kB      -5.03764    -4.97104    -5.17449    -0.22428     0.08310    -0.27365
  largest force 43.0 meV/Å
point 4
DAV:   9    -0.213881931675E+03   -0.88268E-06   -0.31869E-06  6528   0.214E-02
   1 F= -.21388193E+03 E0= -.21388193E+03  d E =-.164414E-12  mag=     4.0000
  in kB      -4.54032    -4.92706    -5.18837    -0.79887    -0.16336    -0.15100
  largest force 19.6 meV/Å
point 5
DAV:  21    -0.213882043050E+03   -0.59663E-06   -0.34038E-06  5304   0.212E-02
   1 F= -.21388204E+03 E0= -.21388204E+03  d E =-.229786E-12  mag=     4.0000
  in kB      -4.81668    -5.01896    -5.20952    -0.46812    -0.07087    -0.23343
  largest force 6.0 meV/Å
point 6
DAV:  14    -0.213882054651E+03   -0.46659E-06   -0.69054E-07  3808   0.145E-02
   1 F= -.21388205E+03 E0= -.21388205E+03  d E =-.354035E-12  mag=     4.0000
  in kB      -4.80647    -4.96461    -5.18866    -0.46899    -0.03131    -0.23073
  largest force 8.1 meV/Å
point 7
DAV:  14    -0.213882063333E+03   -0.78712E-06   -0.36419E-06  4272   0.171E-02
   1 F= -.21388206E+03 E0= -.21388206E+03  d E =-.370795E-12  mag=     4.0000
  in kB      -4.79298    -4.97892    -5.16362    -0.53455    -0.06589    -0.24187
  largest force 4.2 meV/Å
point 8
DAV:  14    -0.213882058170E+03   -0.90688E-07   -0.54391E-07  3808   0.105E-02
   1 F= -.21388206E+03 E0= -.21388206E+03  d E =-.334372E-12  mag=     4.0000
  in kB      -4.79011    -5.00398    -5.16153    -0.53839    -0.08287    -0.23612
  largest force 7.1 meV/Å
point 9
DAV:  14    -0.213882066363E+03   -0.59939E-06   -0.44564E-06  4256   0.183E-02
   1 F= -.21388207E+03 E0= -.21388207E+03  d E =-.342824E-12  mag=     4.0000
  in kB      -4.80712    -5.00177    -5.18529    -0.50370    -0.05798    -0.23086
  largest force 2.5 meV/Å
point 10
DAV:  14    -0.213882067932E+03   -0.17786E-06   -0.96486E-07  4476   0.112E-02
   1 F= -.21388207E+03 E0= -.21388207E+03  d E =-.343027E-12  mag=     4.0000
  in kB      -4.77870    -4.98301    -5.14244    -0.51125    -0.06161    -0.23536
  largest force 2.3 meV/Å
```

For ε₆ = −0.75%, the points were:

```
point 1
DAV:  49    -0.213879282106E+03   -0.74166E-06   -0.68565E-06  6904   0.260E-02
   1 F= -.21387928E+03 E0= -.21387928E+03  d E =-.966217E-23  mag=     4.0000
  in kB      -5.88272    -5.14728    -4.27652     2.61748     0.34010    -0.24838
  largest force 57.5 meV/Å
point 2
DAV:  12    -0.213881196148E+03   -0.18466E-06   -0.36935E-06  6376   0.223E-02
   1 F= -.21388120E+03 E0= -.21388120E+03  d E =-.729916E-18  mag=     4.0000
  in kB      -4.94525    -5.13445    -5.09489    -0.32643    -0.02323     0.36431
  largest force 24.6 meV/Å
point 3
DAV:  12    -0.213881613631E+03   -0.86172E-06   -0.97520E-07  5160   0.162E-02
   1 F= -.21388161E+03 E0= -.21388161E+03  d E =-.115801E-15  mag=     4.0000
  in kB      -4.97620    -5.18263    -4.89118     0.28379    -0.04932     0.28901
  largest force 30.5 meV/Å
point 4
DAV:   9    -0.213881649058E+03    0.36434E-07   -0.31965E-06  6704   0.243E-02
   1 F= -.21388165E+03 E0= -.21388165E+03  d E =-.110383E-14  mag=     4.0000
  in kB      -5.29745    -5.15132    -4.87708     0.80536     0.16586     0.12883
  largest force 20.8 meV/Å
point 5
DAV:  14    -0.213881767514E+03   -0.38094E-06   -0.21892E-06  4792   0.134E-02
   1 F= -.21388177E+03 E0= -.21388177E+03  d E =-.649879E-14  mag=     4.0000
  in kB      -5.12678    -5.13409    -4.88420     0.47274     0.05309     0.23057
  largest force 4.9 meV/Å
point 6
DAV:  14    -0.213881779657E+03    0.39908E-06   -0.40954E-07  3808   0.122E-02
   1 F= -.21388178E+03 E0= -.21388178E+03  d E =-.754657E-14  mag=     4.0000
  in kB      -5.02787    -5.08387    -4.83068     0.44837     0.02215     0.24079
  largest force 4.2 meV/Å
point 7
DAV:  14    -0.213881784628E+03   -0.82042E-06   -0.52259E-06  6760   0.150E-02
   1 F= -.21388178E+03 E0= -.21388178E+03  d E =-.815633E-14  mag=     4.0000
  in kB      -5.03385    -5.08376    -4.83967     0.48973     0.04849     0.23804
  largest force 3.8 meV/Å
point 8
DAV:  14    -0.213881786964E+03   -0.39226E-06   -0.24620E-06  5240   0.124E-02
   1 F= -.21388179E+03 E0= -.21388179E+03  d E =-.105931E-13  mag=     4.0000
  in kB      -5.10985    -5.11303    -4.89368     0.52657     0.06654     0.23424
  largest force 2.6 meV/Å
point 9
DAV:  14    -0.213881787949E+03   -0.62325E-06   -0.10365E-06  3816   0.116E-02
   1 F= -.21388179E+03 E0= -.21388179E+03  d E =-.110404E-13  mag=     4.0000
  in kB      -5.08431    -5.07774    -4.87950     0.53317     0.07075     0.24030
  largest force 2.2 meV/Å
```

Less the offset, the relaxed stress is -0.108 -0.088 -0.072 0.006 0.024 0.051 GPa, and the opposite strain's -0.077 -0.078 -0.098 -0.007 -0.024 -0.053. Half their difference is -0.015 -0.005 0.013 0.007 0.024 0.052 GPa. Doubled, that is -0.031 -0.009 0.026 0.013 0.048 0.104 GPa, against the whole strain's -0.023 -0.007 0.029 0.008 0.051 0.106. The difference has a part of 0.0043 GPa that is common to the three normal stresses, and at most 0.0057 GPa besides. The first is read as noise in the pressure, which any strain would have, and over a normal strain of 1% it is 0.43 GPa in a constant. The second holds noise as well as any curvature, and over the whole strain's smallest component, 1.5%, it is 0.38 GPa.

### The tensor

A least-squares fit of a tensor with the crystal's symmetry to all these stresses has 15 to spare. It leaves at most 7.87 GPa unexplained in a constant, and a standard deviation of 3.76 GPa. With the atoms relaxed it is, in GPa:

```
    57.1      6.2     18.6      1.7     -3.8     -2.5
     6.2     23.1     12.9     -3.1     -3.8     -1.5
    18.6     12.9     56.8     13.0      0.0      1.9
     1.7     -3.1     13.0      8.3     -3.2     -0.7
    -3.8     -3.8      0.0     -3.2     17.0      3.4
    -2.5     -1.5      1.9     -0.7      3.4      7.0
```

With the atoms clamped it is:

```
   113.4     35.8     54.5    -15.9     -6.6    -15.0
    35.8     65.5     48.6    -16.7     -6.2     -1.3
    54.5     48.6    107.3     -1.3     -7.8      5.8
   -15.9    -16.7     -1.3     20.9      0.6      3.2
    -6.6     -6.2     -7.8      0.6     31.2     -2.8
   -15.0     -1.3      5.8      3.2     -2.8     37.3
```

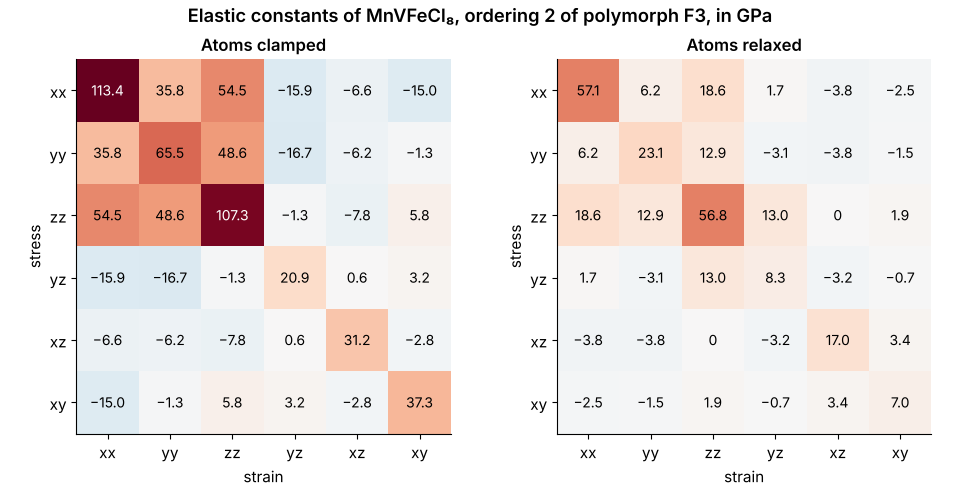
The elastic constants of ordering 2 of polymorph F3 in GPa, with the atoms carried along by the strain (left) and after they relax (right). The atoms' own relaxation lowers the six diagonal constants by 45 to 81%.

The error bar of a constant is taken as the root of the summed squares of the fit's scatter, the change with the mesh and the change with the size of the strain, which is √(3.76² + 0.70² + 0.38²) = 3.84 GPa. A constant with an index of 1, 2 or 3 also has the noise in the pressure, which makes √(3.84² + 0.43²) = 3.87 GPa. It covers those alone, as far as the runs here test them. It leaves out the cutoff, the Fourier grids, the limit on forces, the stress left in the unstrained cell, the functional's error and the effect of temperature.

A crystal is mechanically stable if every strain costs energy, which needs all six eigenvalues to be positive in Kelvin's form, where each shear's row and column is multiplied by √2. They are 2.5, 11.8, 24.7, 36.3, 44.0 and 82.6 GPa. Its mechanical stability is undecided. The tensor's least eigenvalue is 2.5 GPa, for a strain in the proportions ε₁ = 0.08, ε₂ = 0.43, ε₃ = −0.37, ε₄ = 1, ε₅ = 0.28, ε₆ = 0.22, and 229 of 1,000 tensors drawn at random, with the error bars as standard deviations, are stable, where 84% would count as stable. No moduli are given. This tests uniform strains only. The atoms relax within each strained cell's own size and symmetry, so an unstable vibration need not show.

The constants are rough, since the different strains disagree by up to 7.9 GPa.

For 3 of the 6 strains the energies don't confirm the stiffness from the stresses, and differ from it by up to 19 GPa.

In 3 strained cells the first point's energy is up to 4.5 meV per atom from the work done, so the electrons hadn't settled there, or began in another state. The constants with the atoms clamped come from first points, so they, and any comparison with them, are unreliable.

### How far to trust it

These are the constants of a perfect crystal at 0 K without vibrations. Warming usually softens a crystal, and pores soften a polycrystal much more. No error bar here covers the functional's own error.

## Compression and biaxial strain of MnVFeCl8, polymorph F3

The elastic constants hold for small strains. These calculations go further, to see how the crystal stiffens under pressure, which of its bonds give way, and what it would cost to hold it to a substrate. They also follow its gap.

### Ordering 1 of polymorph F3, which stands for 64% of the weight at 300 K

The settings and the unstrained structure are those of the elastic constants: VASP with plane waves up to 600 eV and r²SCAN+rVV10 with a Hubbard U of 2.5 eV on Fe's d shell (fitted to HSE06's moment), 1.7 eV on Mn's d shell (fitted to HSE06's moment) and 1.5 eV on V's d shell (fitted to half of HSE06's gap), in a cell of 44 atoms with a 3×2×2 k-mesh. There is no spin–orbit coupling. The spins are parallel, since no other order had been established for this structure in a cell of this size. Normal stresses first have the finite basis's offset taken off, which the strained cells put at 0.524 GPa, with tension positive, times the unstrained volume over the cell's own. The unstrained cell keeps a stress of -0.002 0.000 0.002 -0.002 0.002 0.001 GPa, with tension positive and in the order xx, yy, zz, yz, xz, xy. All pressures, stresses and energies here are counted from the unstrained cell's. A gap is the least over the k-mesh and the two k-points at which an earlier k-mesh had its band edges, so an edge that moved elsewhere, or to another k-point that was equivalent before the strain, would be missed. That earlier run had no U, so the true gap may be smaller even at rest. The k-points are in the calculated cell's reciprocal vectors. A relaxation starts from a guess in the open learned potential PET-OMat, as far as that stays near the start, and DFT takes it to forces under 10 meV/Å, or 20 after eight points. One that doesn't get there may end by repeating its best geometry. For each point the listings have VASP's last cycle, its energy in eV and its stress, and then the largest force. The stress is in kbar, in the order xx, yy, zz, xy, yz, zx, and is positive in compression, so a tenth of the mean of the first three is a pressure in GPa. The unstrained cell's last point was:

```
DAV:  14    -0.427604930492E+03    0.10550E-08   -0.11510E-07  4995   0.394E-03
   1 F= -.42760493E+03 E0= -.42760493E+03  d E =-.550560E-14  mag=    48.0000
  in kB      -5.21777    -5.24117    -5.25699    -0.00753     0.02164    -0.01840
```

The last point's cell, and its atoms' positions in Å and forces in eV/Å, follow. The atoms are in the order 32 Cl, 4 V, 4 Mn and 4 Fe.

(This output is printed above, under “Elastic constants of MnVFeCl8, polymorph F3”.)

The levels, in eV, are:

```
on the mesh  k = 0.3333 0.5000 0.5000  spin 1  highest filled 1.9162  lowest empty 3.4051
on the mesh  k = 0.0000 0.0000 0.0000  spin 2  highest filled 0.9590  lowest empty 3.2211
at an edge   k = 0.2500 0.5000 0.0000  spin 1  highest filled 1.9168  lowest empty 3.4014
at an edge   k = 0.0000 0.0000 0.0000  spin 1  highest filled 1.8818  lowest empty 3.3727
at an edge   k = 0.2500 0.5000 0.0000  spin 2  highest filled 0.8563  lowest empty 3.2356
at an edge   k = 0.0000 0.0000 0.0000  spin 2  highest filled 0.9590  lowest empty 3.2211
```

The gap is 3.2211 − 1.9168 = 1.3043 eV.

### Under pressure

At each pressure the cell and the atoms relax to the least enthalpy, E + PV. The cell keeps its atoms and whatever symmetry it has, so a transition that needs a larger or less symmetric one would not show. Space groups are those found within 0.01 Å.

At a target of 0.75 GPa the points were:

```
point 1
DAV:  57    -0.424843200748E+03   -0.67567E-06   -0.58372E-06  7696   0.273E-02
   1 F= -.42484320E+03 E0= -.42484320E+03  d E =-.257458E-22  mag=    48.0000
  in kB      48.44104    45.20427    51.14356     0.15977    -1.25693     0.74184
  largest force 2374.9 meV/Å
point 2
DAV:  48    -0.427340714457E+03   -0.19490E-05   -0.89031E-07  5704   0.110E-02
   1 F= -.42734071E+03 E0= -.42734071E+03  d E =-.108347E-56  mag=    48.0000
  in kB       4.10548     6.39790    10.01894     0.65046    -1.25242     1.25746
  largest force 544.9 meV/Å
point 3
DAV:  79    -0.427329199122E+03    0.19986E-05   -0.34037E-06  7125   0.143E-02
   1 F= -.42732920E+03 E0= -.42732920E+03  d E =-.827175E-16  mag=    48.0001
  in kB       4.59747     6.37702    10.37475     0.90993    -1.25571     0.26577
  largest force 520.5 meV/Å
point 4
DAV:  58    -0.427489707851E+03    0.15385E-05   -0.24271E-06  6915   0.145E-02
   1 F= -.42748971E+03 E0= -.42748971E+03  d E =-.174228E-13  mag=    48.0000
  in kB       4.00860     4.07194     2.14364     0.08251     0.01997    -0.78381
  largest force 444.4 meV/Å
point 5
DAV:  39    -0.427478834672E+03    0.11672E-05   -0.21359E-06  7425   0.133E-02
   1 F= -.42747883E+03 E0= -.42747883E+03  d E =-.403492E-27  mag=    48.0000
  in kB       2.20428     1.39868     2.91156    -0.84304     0.31512     0.74482
  largest force 704.4 meV/Å
point 6
DAV:  28    -0.427517749564E+03   -0.11494E-05   -0.89501E-06  8115   0.166E-02
   1 F= -.42751775E+03 E0= -.42751775E+03  d E =-.307096E-22  mag=    48.0000
  in kB       3.04243     2.92147     2.01749    -0.08685    -0.03813    -0.34621
  largest force 129.7 meV/Å
point 7
DAV:  20    -0.427519176347E+03   -0.17201E-05   -0.14358E-05  9990   0.170E-02
   1 F= -.42751918E+03 E0= -.42751918E+03  d E =-.376883E-20  mag=    48.0000
  in kB       1.77433     1.64326     2.36677     0.06409    -0.17417    -0.14768
  largest force 105.1 meV/Å
point 8
DAV:  11    -0.427521336152E+03   -0.11362E-05   -0.21521E-05 13800   0.320E-02
   1 F= -.42752134E+03 E0= -.42752134E+03  d E =-.934720E-19  mag=    48.0000
  in kB       2.31287     2.46097     2.24995    -0.08335     0.16617     0.22935
  largest force 40.0 meV/Å
point 9
DAV:  24    -0.427526220819E+03   -0.11032E-05   -0.52071E-06  8910   0.129E-02
   1 F= -.42752622E+03 E0= -.42752622E+03  d E =-.608437E-18  mag=    48.0000
  in kB       2.30790     2.02906     1.93458    -0.03526     0.06833     0.14020
  largest force 30.9 meV/Å
point 10
DAV:  53    -0.427525947118E+03    0.16771E-05   -0.14428E-05  8955   0.274E-02
   1 F= -.42752595E+03 E0= -.42752595E+03  d E =-.104862E-18  mag=    48.0000
  in kB       2.11228     1.88618     1.86894    -0.03008     0.01661     0.34726
  largest force 71.2 meV/Å
point 11
DAV:  45    -0.427066608782E+03    0.88241E-06   -0.10972E-06  6990   0.946E-03
   1 F= -.42706661E+03 E0= -.42706661E+03  d E =-.436590E-22  mag=    48.0000
  in kB      -3.88759     2.32858     8.34120     1.63644    -3.39560    -7.96085
  largest force 1320.6 meV/Å
point 12
DAV:  30    -0.427525927070E+03   -0.93276E-06   -0.39448E-06  7305   0.161E-02
   1 F= -.42752593E+03 E0= -.42752593E+03  d E =-.199653E-12  mag=    48.0000
  in kB       1.80394     1.86126     1.93327    -0.07642     0.01510     0.69787
  largest force 144.2 meV/Å
point 13
DAV:  15    -0.427479257763E+03   -0.14726E-05   -0.46610E-06  8775   0.207E-02
   1 F= -.42747926E+03 E0= -.42747926E+03  d E =-.213851E-17  mag=    48.0000
  in kB      -0.65875     2.18001     2.45853     0.16116    -0.12401    -1.43927
  largest force 373.8 meV/Å
point 14
DAV:  12    -0.427526768997E+03    0.12892E-05   -0.62634E-06  9240   0.287E-02
   1 F= -.42752677E+03 E0= -.42752677E+03  d E =-.845914E-14  mag=    48.0000
  in kB       1.73060     2.19988     2.34483    -0.04418    -0.03225     0.17874
  largest force 64.3 meV/Å
point 15
DAV:  10    -0.427531058258E+03    0.81892E-06   -0.15000E-05 10380   0.307E-02
   1 F= -.42753106E+03 E0= -.42753106E+03  d E =-.698216E-14  mag=    48.0000
  in kB       1.35763     1.78781     1.95666     0.02805    -0.08032    -0.10104
  largest force 57.3 meV/Å
point 16
DAV:   9    -0.427533050838E+03   -0.67436E-06   -0.76422E-06  9645   0.290E-02
   1 F= -.42753305E+03 E0= -.42753305E+03  d E =-.623916E-14  mag=    48.0000
  in kB       1.41667     1.69972     1.87067     0.01726    -0.00243    -0.12881
  largest force 36.0 meV/Å
point 17
DAV:  34    -0.427527749912E+03   -0.15898E-05   -0.12744E-05 10200   0.211E-02
   1 F= -.42752775E+03 E0= -.42752775E+03  d E =-.623025E-15  mag=    48.0000
  in kB       2.26186     2.28177     2.20102     0.01075     0.06846     0.05887
  largest force 21.8 meV/Å
point 18
DAV:   9    -0.427529414861E+03    0.20545E-06   -0.12706E-05  8865   0.314E-02
   1 F= -.42752941E+03 E0= -.42752941E+03  d E =-.341577E-15  mag=    48.0000
  in kB       2.17748     2.18192     2.13517    -0.01479     0.03389    -0.01773
  largest force 11.7 meV/Å
```

The last point's cell, positions and forces are:

```
  volume of cell :      980.49
      direct lattice vectors                 reciprocal lattice vectors
     6.699966749  0.042672706  0.022141138     0.149046324  0.014362220  0.035305740
    -1.044969435 10.915201321 -0.028824375    -0.000626759  0.091590040  0.013136990
    -2.985559321 -1.941508416 13.393601649    -0.000247739  0.000173369  0.074632424

 POSITION                                       TOTAL-FORCE (eV/Angst)
 -----------------------------------------------------------------------------------
      2.37092      8.47091      8.75112        -0.000431      0.000337      0.004116
      2.01579     -0.62404     11.30045         0.000372     -0.001806     -0.000504
      0.64029      9.62366      2.09734        -0.000027     -0.001220     -0.001416
      3.98260      8.78728      2.94222         0.003969      0.003314      0.004172
      0.55989      6.12779      7.03020         0.002808      0.000656      0.002241
      3.46717      0.98309      3.84503        -0.000882     -0.000545     -0.003471
     -0.79510      8.04224      9.54205         0.001053     -0.000358      0.001177
     -1.28345      0.23122     10.43321        -0.002154     -0.000374      0.000627
      1.56350      9.04479      5.54103        -0.000930     -0.003042      0.003928
      1.11434     -0.06805      7.81271        -0.001391     -0.002321      0.002621
      2.57411      1.50740      0.51581         0.001310      0.000567     -0.001869
      2.13950      6.45963      1.32132         0.003365      0.003425     -0.003697
      0.31936      0.52588      4.63996         0.001423      0.000680     -0.001787
      2.14695      2.90224      6.38012        -0.003151     -0.000596     -0.001623
      0.07701      7.50287     12.88003        -0.002206     -0.000346     -0.003832
      0.50504      2.55046     12.04976        -0.003781     -0.001588      0.000005
     -0.46995      2.99797      8.74442         0.002100      0.000882      0.003397
     -1.86962      4.80742     11.27287         0.000555      0.000856      0.002008
      4.51268      4.19452      2.10544         0.000580     -0.004680      0.005431
      1.15548      3.30548      2.96892         0.000900      0.001911     -0.001832
      4.39978      0.66915      7.02844         0.002750      0.003601      0.002247
     -0.40763      6.39881      3.83381        -0.003289      0.000722     -0.003778
      3.08055      2.59068      9.56128        -0.000797     -0.000250      0.001350
      1.53099      5.70577     10.44407        -0.002254      0.003762      0.001610
     -1.25184      3.59169      5.56650         0.001355      0.000948     -0.000294
      3.95067      5.43867      7.82030         0.000751      0.001455      0.001380
      5.39802      6.97629      0.51707        -0.003033      0.000989     -0.003799
      6.03752      1.03041      1.34944        -0.001249     -0.000448      0.001355
      3.13892      6.02378      4.61771        -0.001151     -0.001755      0.005323
     -1.74560      8.32176      6.34868         0.000855      0.001637      0.002050
     -2.75794      2.01496     12.87132         0.000253      0.000472     -0.000409
     -3.36202      7.98008     12.02717        -0.002325      0.003111     -0.002923
      1.42483      0.99507      2.60803        -0.000413     -0.000739      0.006853
      2.36340      0.51616      5.90710        -0.006191     -0.000245     -0.001396
      4.23791      6.46886      2.60240         0.003539      0.000687     -0.001804
      4.19033      3.05798      7.47512         0.003506     -0.008881      0.005950
      0.27179      5.03062     12.43456        -0.001035      0.003217     -0.001530
      2.35396      3.98864      0.94409        -0.001780     -0.002015     -0.003600
     -2.53410     -0.45561     12.42173         0.003267     -0.003541     -0.005418
      5.20240      9.46345      0.93605         0.001164     -0.002542      0.010108
      1.22457      8.00848     10.75581         0.003955     -0.003772      0.002000
      0.34712      8.46703      7.46079         0.000674      0.005843     -0.010148
     -1.59588      2.53260     10.76019         0.001697      0.000260     -0.008187
     -1.51437      5.98775      5.88306        -0.003735      0.001731     -0.006633
 -----------------------------------------------------------------------------------
    total drift:                                0.005096     -0.000842     -0.031206
```

The levels, in eV, are:

```
on the mesh  k = 0.0000 0.5000 0.0000  spin 1  highest filled 2.2829  lowest empty 3.6972
on the mesh  k = 0.0000 0.0000 0.0000  spin 2  highest filled 1.3494  lowest empty 3.5407
at an edge   k = 0.2500 0.5000 0.0000  spin 1  highest filled 2.2849  lowest empty 3.7357
at an edge   k = 0.0000 0.0000 0.0000  spin 1  highest filled 2.2402  lowest empty 3.6984
at an edge   k = 0.2500 0.5000 0.0000  spin 2  highest filled 1.2116  lowest empty 3.5589
at an edge   k = 0.0000 0.0000 0.0000  spin 2  highest filled 1.3494  lowest empty 3.5406
```

The gap is 3.5406 − 2.2849 = 1.2557 eV.

At a target of 4.00 GPa the points were:

```
point 1
DAV:  76    -0.422831133124E+03    0.98231E-06   -0.48765E-07  5775   0.932E-03
   1 F= -.42283113E+03 E0= -.42283113E+03  d E =-.105029E-82  mag=    47.9999
  in kB      90.40415    84.00058    92.21013     1.50567    -0.46474     0.13378
  largest force 2381.2 meV/Å
point 2
DAV:  37    -0.425883850868E+03   -0.10175E-05   -0.12483E-05 10200   0.177E-02
   1 F= -.42588385E+03 E0= -.42588385E+03  d E =-.385328E-30  mag=    48.0000
  in kB      37.67459    39.17886    43.39296     0.80940    -0.79284     0.74339
  largest force 498.2 meV/Å
point 3
DAV:  30    -0.426409106146E+03   -0.21701E-05   -0.27677E-06  8415   0.109E-02
   1 F= -.42640911E+03 E0= -.42640911E+03  d E =-.182288E-16  mag=    48.0000
  in kB      31.43307    30.13188    31.69156     0.65788     0.26127     0.75045
  largest force 442.2 meV/Å
point 4
DAV:  15    -0.426399231795E+03   -0.13807E-05   -0.37636E-06  8130   0.169E-02
   1 F= -.42639923E+03 E0= -.42639923E+03  d E =-.508154E-18  mag=    48.0000
  in kB      32.96139    32.35460    33.26410    -0.32154    -0.18870     0.00106
  largest force 266.3 meV/Å
point 5
DAV:  31    -0.426309619015E+03   -0.19546E-06   -0.97507E-07  6495   0.874E-03
   1 F= -.42630962E+03 E0= -.42630962E+03  d E =-.390090E-14  mag=    48.0000
  in kB      34.71942    34.84742    34.42633     0.00938     0.15510     0.07365
  largest force 114.1 meV/Å
point 6
DAV:  22    -0.426335527899E+03    0.19709E-05   -0.18768E-05 10200   0.228E-02
   1 F= -.42633553E+03 E0= -.42633553E+03  d E =-.149414E-13  mag=    48.0000
  in kB      34.05471    33.80806    33.89438     0.04923    -0.01049     0.00592
  largest force 37.2 meV/Å
point 7
DAV:  13    -0.426344121240E+03   -0.16776E-05   -0.21795E-05 12585   0.202E-02
   1 F= -.42634412E+03 E0= -.42634412E+03  d E =-.134909E-13  mag=    48.0000
  in kB      33.84964    33.75645    33.82066    -0.00857     0.01057     0.04427
  largest force 12.0 meV/Å
point 8
DAV:  11    -0.426340887704E+03   -0.35897E-06   -0.16236E-05 11760   0.203E-02
   1 F= -.42634089E+03 E0= -.42634089E+03  d E =-.324390E-13  mag=    48.0000
  in kB      33.98132    33.90921    33.87938    -0.00821     0.02031     0.02739
  largest force 5.9 meV/Å
```

The last point's cell, positions and forces are:

```
  volume of cell :      895.32
      direct lattice vectors                 reciprocal lattice vectors
     6.435017458  0.076376990  0.044888463     0.154984241  0.014125969  0.035528144
    -0.946417927 10.583800595 -0.079558705    -0.001217813  0.094479049  0.013825897
    -2.830441698 -1.957234057 13.125416474    -0.000537422  0.000524367  0.076150358

 POSITION                                       TOTAL-FORCE (eV/Angst)
 -----------------------------------------------------------------------------------
      2.41409      8.21427      8.53376         0.001124     -0.000529      0.001267
      1.91694     -0.60041     11.07026        -0.000709     -0.001053      0.000477
      0.72760      9.28053      2.03322         0.001295     -0.000196      0.000619
      3.87182      8.59484      2.92268         0.000900      0.000000      0.000843
      0.64486      5.87013      6.88276         0.000597     -0.001075     -0.000627
      3.43740      0.98792      3.78451         0.000893      0.000587     -0.000381
     -0.77357      7.72168      9.31193        -0.000783     -0.001093     -0.000051
     -1.19571      0.10794     10.16197        -0.000735      0.000570      0.000545
      1.58035      8.75202      5.34606         0.001229     -0.001967     -0.000301
      1.10299     -0.04323      7.73680        -0.000881     -0.001686      0.001613
      2.53888      1.44167      0.49665        -0.000596     -0.001131      0.000576
      2.05530      6.32037      1.27922         0.000252      0.000653      0.000828
      0.26091      0.47218      4.56177        -0.000263     -0.000191     -0.001419
      2.04251      2.86026      6.21266         0.000270      0.003181      0.001263
      0.10616      7.23967     12.60078        -0.004158     -0.001040      0.000137
      0.57302      2.36974     11.79017        -0.000160     -0.000643      0.002385
     -0.34886      2.87400      8.54398         0.001155      0.001660      0.000283
     -1.78055      4.65579     10.99732         0.000789      0.000924      0.000449
      4.41513      4.03566      2.08928         0.000593     -0.000020      0.000639
      1.13226      3.25452      2.95125         0.000391      0.000391     -0.000028
      4.32679      0.62799      6.95090         0.000721      0.001090      0.001986
     -0.25575      6.24142      3.69980         0.002529      0.000256      0.000408
      2.89677      2.44683      9.40739         0.000457      0.000147     -0.001370
      1.53959      5.43994     10.13616         0.000210     -0.000682      0.000613
     -1.14520      3.43391      5.34589        -0.000094      0.000239      0.001083
      3.83672      5.25739      7.71622        -0.000695      0.003032     -0.001372
      5.27985      6.77227      0.46634         0.000255     -0.000365      0.000369
      5.76017      1.06449      1.35694        -0.001892     -0.000607     -0.000845
      3.00261      5.82843      4.52828        -0.001063      0.000343     -0.001623
     -1.66068      8.07054      6.15684        -0.000126      0.001059     -0.000851
     -2.65076      1.90363     12.63009        -0.001903     -0.000177     -0.000838
     -3.09998      7.62206     11.72575        -0.000849     -0.000952      0.002866
      1.39659      0.96704      2.57596         0.000367     -0.001079      0.002625
      2.29251      0.52249      5.79264        -0.000160     -0.000292     -0.001862
      4.12941      6.30599      2.53994        -0.003739     -0.000249     -0.002716
      4.07492      2.95925      7.37027         0.000550     -0.003974     -0.004309
      0.34590      4.80971     12.14550         0.000274      0.001413     -0.000324
      2.29294      3.88047      0.92233         0.001960      0.001566     -0.000134
     -2.39001     -0.52427     12.16931        -0.000074      0.004409      0.000987
      5.04612      9.20905      0.90002         0.005250      0.000304      0.002723
      1.24262      7.72030     10.49503        -0.002217     -0.000759     -0.003224
      0.39018      8.19627      7.27741        -0.001422      0.000813     -0.003618
     -1.53043      2.38536     10.52651        -0.002620     -0.001807      0.004053
     -1.38157      5.73653      5.69439         0.003078     -0.001072     -0.003746
 -----------------------------------------------------------------------------------
    total drift:                                0.006876     -0.004251      0.002283
```

The levels, in eV, are:

```
on the mesh  k = 0.3333 0.5000 0.5000  spin 1  highest filled 3.3623  lowest empty 4.6844
on the mesh  k = 0.0000 0.0000 0.0000  spin 2  highest filled 2.4593  lowest empty 4.4491
at an edge   k = 0.2500 0.5000 0.0000  spin 1  highest filled 3.3471  lowest empty 4.6860
at an edge   k = 0.0000 0.0000 0.0000  spin 1  highest filled 3.3203  lowest empty 4.6722
at an edge   k = 0.2500 0.5000 0.0000  spin 2  highest filled 2.2229  lowest empty 4.4854
at an edge   k = 0.0000 0.0000 0.0000  spin 2  highest filled 2.4593  lowest empty 4.4492
```

The gap is 4.4491 − 3.3623 = 1.0868 eV.

Together, the points are:

| pressure (GPa) | volume (Å³/atom) | energy (meV/atom) | a, b, c (Å) | space group | gap (eV) | cell's moment (μB) | largest atom's moment (μB) | Fe–Cl (Å) | Mn–Cl (Å) | V–Cl (Å) |
| --- | --- | --- | --- | --- | --- | --- | --- | --- | --- | --- |
| 0.000 | 23.056 | 0.00 | 6.8137, 11.0835, 13.9765 | P1 | 1.304 | 48.00 | 4.45 | 2.3963 | 2.5309 | 2.3964 |
| 0.759 | 22.284 | 1.72 | 6.7001, 10.9651, 13.8590 | P1 | 1.256 | 48.00 | 4.44 | 2.3903 | 2.5210 | 2.3903 |
| 3.986 | 20.348 | 28.73 | 6.4356, 10.6263, 13.5690 | P1 | 1.087 | 48.00 | 4.41 | 2.3695 | 2.4859 | 2.3693 |

By 3.99 GPa the crystal's lengths have changed by -4.08% on average, and its mean bond lengths by -1.12% for Fe–Cl, -1.78% for Mn–Cl and -1.13% for V–Cl. The columns of bonds follow the same pairs of atoms at every pressure, those that at rest are within 1.2 times an atom's nearest distance and under 1 Å longer than the sum of the covalent radii, or else under 1.1 times that sum, counting only a cation's distances to anions. No kind of bond shortens nearly as much as the cell, so the volume is lost largely by bending or from the spaces between the polyhedra.

The Birch–Murnaghan equation of third order is P = (3K/2)(x⁷ − x⁵)[1 + (3/4)(K′ − 4)(x² − 1)], with x = (V₀/V)^(1/3). With V₀ held at 23.056 Å³/atom, a fit to 3 points gives K = 19.4 GPa and K′ = 8.35. It returns the pressures 0.000 0.759 3.986 GPa, and misses none by more than 0.000.

The parabola through the three points nearest to zero pressure gives the gap a slope of -66.3 meV/GPa. Against the logarithm of the volume the slope, which is the gap's deformation potential, is +1.31 eV.

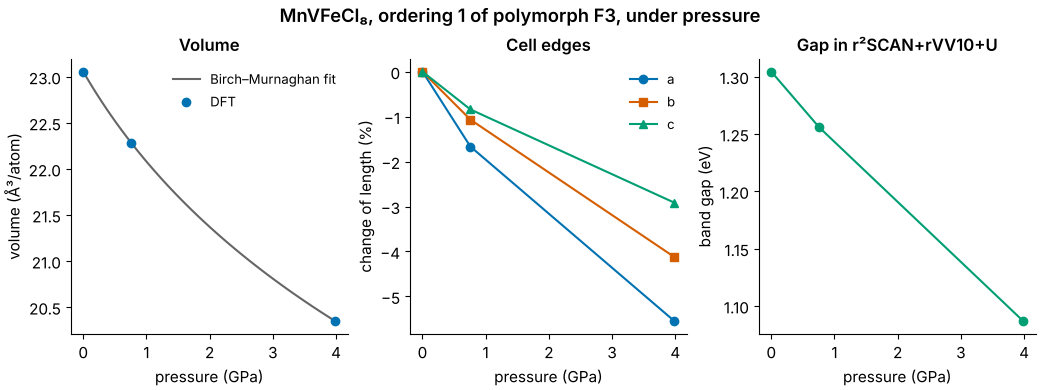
The volume of ordering 1 of polymorph F3 against pressure (left), and the change in its cell's edges (middle) and its gap in DFT (right). That is the conventional P1 cell of these runs, whose a, b and c at rest are 6.81, 11.08 and 13.98 Å. At 3.99 GPa the volume is 11.7% smaller than at rest.

### As a strained film

The (0 0 1) planes are the lattice's most widely spaced, with the normal (0.00, 0.00, 1.00), and are the one orientation tried for a film. That plane is stretched equally in all directions, as a substrate would hold it, with a positive misfit for a stretch, while the atoms, the thickness and the tilt of the cell's third axis relax. The cell is bulk crystal, with no surface or interface.

At a misfit of +2.0% the points were:

```
point 1
DAV:  53    -0.426663896842E+03   -0.58396E-06   -0.86395E-06  7688   0.226E-02
   1 F= -.42666390E+03 E0= -.42666390E+03  d E =-.113364E-74  mag=    48.0000
  in kB       1.65236    -6.63832     6.94393    -0.93374    -0.36812    -0.00042
  largest force 2037.4 meV/Å
point 2
DAV:  66    -0.427450919990E+03   -0.21626E-05   -0.43680E-07  5000   0.492E-03
   1 F= -.42745092E+03 E0= -.42745092E+03  d E =-.956159E-46  mag=    48.0000
  in kB     -11.01178   -15.14270    -5.07860    -2.53160    -0.22089     0.24914
  largest force 535.8 meV/Å
point 3
DAV: 101    -0.427446246643E+03   -0.38005E-05   -0.52449E-06  5400   0.150E-02
   1 F= -.42744625E+03 E0= -.42744625E+03  d E =-.987284E-19  mag=    48.0002
  in kB     -10.53390   -15.28024    -4.80985    -2.61110    -0.56980     0.36235
  largest force 484.7 meV/Å
point 4
DAV:  39    -0.427452827252E+03    0.17104E-05   -0.13721E-05  9960   0.278E-02
   1 F= -.42745283E+03 E0= -.42745283E+03  d E =-.944028E-22  mag=    48.0000
  in kB     -10.97508   -15.25079    -5.86495    -1.95739     0.23271    -1.08005
  largest force 482.5 meV/Å
point 5
DAV:  19    -0.427495989127E+03   -0.18946E-05   -0.44489E-06  8865   0.150E-02
   1 F= -.42749599E+03 E0= -.42749599E+03  d E =-.158726E-21  mag=    48.0000
  in kB      -9.95905   -14.51179    -4.80210    -2.54228     0.05301     0.18516
  largest force 117.0 meV/Å
point 6
DAV:  34    -0.427475892906E+03   -0.15725E-05   -0.19391E-05  8670   0.207E-02
   1 F= -.42747589E+03 E0= -.42747589E+03  d E =-.301907E-14  mag=    48.0000
  in kB     -11.35654   -16.53394    -6.19605    -2.44839     0.03550    -0.04216
  largest force 318.3 meV/Å
point 7
DAV:  91    -0.427493463163E+03    0.12008E-05   -0.14433E-05 11325   0.193E-02
   1 F= -.42749346E+03 E0= -.42749346E+03  d E =-.356719E-15  mag=    48.0000
  in kB     -10.09316   -14.33306    -4.40552    -2.47032    -0.08731    -0.01205
  largest force 118.7 meV/Å
point 8
DAV:  36    -0.427486786306E+03    0.37902E-06   -0.20506E-06  6045   0.121E-02
   1 F= -.42748679E+03 E0= -.42748679E+03  d E =-.173501E-13  mag=    48.0000
  in kB      -9.48447   -14.67229    -4.36301    -2.23554     0.06453    -0.42102
  largest force 270.4 meV/Å
point 9
DAV:  15    -0.427505608652E+03   -0.91007E-06   -0.24023E-06  8520   0.188E-02
   1 F= -.42750561E+03 E0= -.42750561E+03  d E =-.156577E-11  mag=    48.0000
  in kB      -9.78429   -14.88442    -5.19019    -2.43183     0.19053     0.03205
  largest force 77.8 meV/Å
point 10
DAV:  15    -0.427505460525E+03    0.88320E-06   -0.22218E-06  7920   0.172E-02
   1 F= -.42750546E+03 E0= -.42750546E+03  d E =-.855010E-28  mag=    48.0000
  in kB      -9.97954   -14.84658    -5.06835    -2.54641     0.14522    -0.05877
  largest force 138.1 meV/Å
point 11
DAV:  15    -0.427507110217E+03    0.41175E-06   -0.32410E-06  7815   0.183E-02
   1 F= -.42750711E+03 E0= -.42750711E+03  d E =-.153148E-11  mag=    48.0000
  in kB     -10.03803   -14.60604    -5.01026    -2.38367    -0.05026    -0.14586
  largest force 80.5 meV/Å
point 12
DAV:  18    -0.427506574639E+03   -0.10519E-05   -0.13341E-05 11070   0.227E-02
   1 F= -.42750657E+03 E0= -.42750657E+03  d E =-.473864E-25  mag=    48.0000
  in kB     -10.16163   -14.85662    -5.14868    -2.44047    -0.02913     0.06296
  largest force 68.6 meV/Å
point 13
DAV:  11    -0.427508050619E+03    0.59787E-07   -0.12001E-05 11190   0.285E-02
   1 F= -.42750805E+03 E0= -.42750805E+03  d E =-.727162E-27  mag=    48.0000
  in kB      -9.91959   -14.67143    -4.99475    -2.45218    -0.00454     0.01041
  largest force 23.1 meV/Å
point 14
DAV:  11    -0.427508076156E+03   -0.17221E-05   -0.47394E-06  9210   0.191E-02
   1 F= -.42750808E+03 E0= -.42750808E+03  d E =-.188891E-25  mag=    48.0000
  in kB      -9.99671   -14.63453    -5.08392    -2.45715     0.01375    -0.03118
  largest force 30.3 meV/Å
point 15
DAV:   8    -0.427508304375E+03   -0.11582E-05   -0.12091E-05 11190   0.308E-02
   1 F= -.42750830E+03 E0= -.42750830E+03  d E =-.723507E-26  mag=    48.0000
  in kB      -9.98470   -14.69582    -5.09107    -2.45886     0.01217    -0.00456
  largest force 11.3 meV/Å
```

The last point's cell, positions and forces are:

```
  volume of cell :     1043.08
      direct lattice vectors                 reciprocal lattice vectors
     6.949943059  0.010368001  0.030377982     0.143709792  0.014667467  0.035323563
    -1.138601263 11.247604171 -0.038096605    -0.000190568  0.088933396  0.013245608
    -3.074130817 -1.992550170 13.334112313    -0.000327946  0.000220674  0.074952988

 POSITION                                       TOTAL-FORCE (eV/Angst)
 -----------------------------------------------------------------------------------
      2.36293      8.67703      8.68590         0.000457     -0.000136      0.001537
      2.15330     -0.70935     11.27814         0.000257     -0.000791     -0.000883
      0.57478      9.96599      2.04358         0.000370      0.001224     -0.000034
      4.12674      8.97520      2.92305        -0.000919      0.000125     -0.001891
      0.50533      6.35288      6.97007         0.000921     -0.000825     -0.000593
      3.52878      0.96876      3.80951         0.000526     -0.000336      0.001629
     -0.78519      8.30653      9.51867         0.000483     -0.000696     -0.000043
     -1.34552      0.29223     10.40570        -0.000681      0.001313      0.000278
      1.55119      9.34956      5.51141        -0.000534      0.001407     -0.000085
      1.19639     -0.12679      7.78041        -0.000887     -0.000475     -0.000313
      2.60552      1.56765      0.49318         0.000296     -0.000737      0.001401
      2.24356      6.60825      1.32160        -0.001673     -0.000067     -0.000228
      0.40203      0.56020      4.63361         0.000213      0.001311     -0.000420
      2.26261      2.91794      6.38514        -0.000446     -0.000698      0.001565
      0.10686      7.69475     12.83820         0.000731      0.000367     -0.000687
      0.47111      2.65841     11.98748        -0.001236     -0.000205     -0.001125
     -0.55860      3.05784      8.68418        -0.001824     -0.001159      0.002066
     -1.90378      4.90358     11.24855         0.000195     -0.000777     -0.001052
      4.60780      4.35057      2.07839         0.000698      0.001156     -0.002395
      1.21296      3.34314      2.94190        -0.000295      0.000597      0.000193
      4.53030      0.71162      6.97572        -0.000538     -0.001752     -0.000308
     -0.51986      6.56455      3.78960         0.001706     -0.000408      0.000850
      3.26269      2.66722      9.54939         0.001280      0.000493      0.001621
      1.54729      5.91856     10.40884         0.000270      0.001648     -0.001082
     -1.34554      3.74359      5.53375        -0.000146     -0.002012     -0.000334
      4.10742      5.52511      7.78841        -0.000120     -0.000500      0.001125
      5.50954      7.18641      0.49267         0.000198     -0.000116      0.000218
      6.30309      0.99007      1.35700        -0.000812     -0.000200     -0.000201
      3.28856      6.21745      4.62031        -0.001093      0.000551     -0.001812
     -1.79841      8.52301      6.34260        -0.000264      0.000503      0.000144
     -2.80500      2.05886     12.83621         0.001101     -0.000169     -0.001324
     -3.56928      8.27327     11.95134        -0.000293     -0.000673     -0.000655
      1.46560      1.01136      2.58075        -0.001725     -0.000294      0.000566
      2.46761      0.51283      5.90142         0.000736      0.001120      0.001006
      4.36285      6.63818      2.57670        -0.001306     -0.002838     -0.002660
      4.33515      3.12191      7.43172         0.001249      0.001740      0.001026
      0.26324      5.18287     12.36748        -0.000703     -0.000651     -0.000574
      2.42834      4.09359      0.94662        -0.002718      0.000484     -0.001513
     -2.62820     -0.45222     12.36278        -0.000561     -0.002474      0.001458
      5.35420      9.71654      0.93701         0.000354     -0.001659     -0.002055
      1.24857      8.23865     10.72433         0.000965     -0.000642     -0.001846
      0.32234      8.71313      7.40898        -0.002494      0.008767      0.006685
     -1.65050      2.61154     10.73018        -0.000401     -0.002038     -0.000035
     -1.59783      6.16726      5.86554         0.008663      0.000524      0.000777
 -----------------------------------------------------------------------------------
    total drift:                               -0.007260     -0.006692      0.004800
```

The levels, in eV, are:

```
on the mesh  k = 0.3333 0.5000 0.5000  spin 1  highest filled 1.6317  lowest empty 3.1479
on the mesh  k = 0.0000 0.0000 0.0000  spin 2  highest filled 0.6647  lowest empty 2.9694
at an edge   k = 0.2500 0.5000 0.0000  spin 1  highest filled 1.6360  lowest empty 3.1447
at an edge   k = 0.0000 0.0000 0.0000  spin 1  highest filled 1.5946  lowest empty 3.1197
at an edge   k = 0.2500 0.5000 0.0000  spin 2  highest filled 0.5900  lowest empty 2.9830
at an edge   k = 0.0000 0.0000 0.0000  spin 2  highest filled 0.6646  lowest empty 2.9696
```

The gap is 2.9694 − 1.6360 = 1.3334 eV.

The stress that the unstrained cell keeps does work on any strain, which would favour one sign. So the strain energy is the energy less V₀ σ₀:ε, where ε is the whole strain of the relaxed cell. Together, the points are:

| misfit (%) | energy (meV/atom) | strain energy (meV/atom) | mean tension in the plane (GPa) | strain along the normal (%) | space group | gap (eV) | cell's moment (μB) | largest atom's moment (μB) |
| --- | --- | --- | --- | --- | --- | --- | --- | --- |
| 0.0 | 0.00 | 0.00 | 0.000 | 0.00 | P1 | 1.304 | 48.00 | 4.45 |
| 2.0 | 2.20 | 2.20 | 0.725 | -1.17 | P1 | 1.333 | 48.00 | 4.46 |

A strain can split a band edge or change which band it is, so the gap's slope is given for each side that is shown, from the unstrained point and the nearest other. For each 1% by which the misfit rises it is +15 meV when stretched.

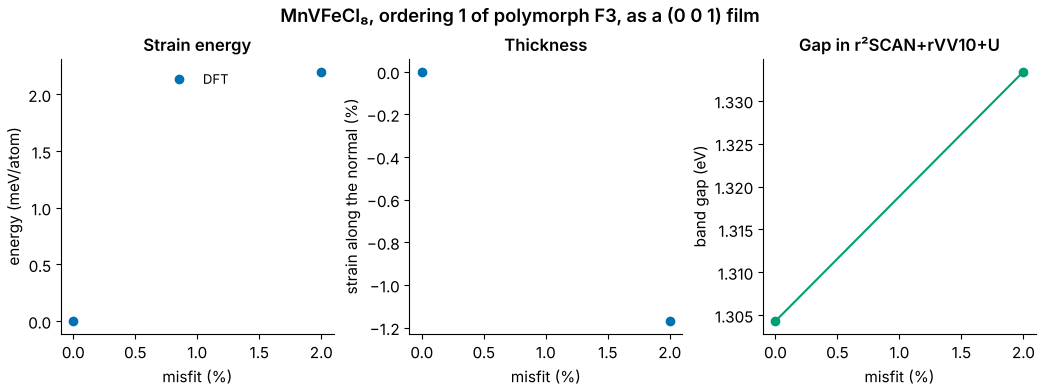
The strain energy of ordering 1 of polymorph F3 when its (0 0 1) plane is stretched equally in all directions (left), and its strain along the normal (middle) and its gap in DFT (right).

No elastic tensor was obtained for this structure, so its mechanical stability is untested.

The relaxation at a misfit of -2% did not finish, and is left out.

### Runs that are left out

The relaxation at 2 GPa did not finish, and is left out. Its last point was:

```
DAV:  54    -0.427201491017E+03    0.11215E-05   -0.55571E-06  9420   0.130E-02
   1 F= -.42720149E+03 E0= -.42720149E+03  d E =-.459635E-14  mag=    48.0000
  in kB      14.94614    13.43149    14.51233    -0.03137    -0.22360    -0.11826
```

The last point's cell, positions and forces are:

```
  volume of cell :      941.43
      direct lattice vectors                 reciprocal lattice vectors
     6.565565868  0.069407605  0.031150758     0.151993584  0.014005483  0.035441338
    -0.979476022 10.786433721 -0.061937435    -0.001044074  0.092691920  0.013528056
    -2.914351468 -1.970587214 13.277200607    -0.000361475  0.000399543  0.075297037

 POSITION                                       TOTAL-FORCE (eV/Angst)
 -----------------------------------------------------------------------------------
      2.39402      8.37092      8.64475         0.011258      0.006343      0.007479
      1.96388     -0.62049     11.19855         0.007142     -0.007451      0.002384
      0.69432      9.49162      2.06784        -0.004225     -0.010735     -0.002697
      3.92777      8.71729      2.92547         0.001789     -0.005323      0.002799
      0.59256      6.01919      6.94393         0.013324     -0.005859      0.004343
      3.42629      0.98806      3.81730         0.036478     -0.008191      0.001629
     -0.77646      7.90243      9.42893        -0.007911      0.007699      0.017399
     -1.23273      0.16799     10.30500        -0.000800      0.006200      0.001420
      1.57788      8.90596      5.45145         0.005888      0.051830     -0.054631
      1.07471     -0.07240      7.77381        -0.015081      0.009110      0.040129
      2.56559      1.48770      0.50223        -0.005942     -0.000543     -0.003246
      2.13474      6.41936      1.30136         0.001232      0.001307     -0.001825
      0.27593      0.50613      4.61052        -0.015722     -0.012887     -0.020668
      2.10765      2.88817      6.30526        -0.079260     -0.033025     -0.025110
      0.09706      7.38472     12.74162        -0.002375      0.001418     -0.008950
      0.55764      2.45999     11.93860        -0.001857      0.003021     -0.001242
     -0.39452      2.95691      8.66225        -0.022493     -0.018062     -0.019549
     -1.80938      4.72816     11.15763         0.003091     -0.001299      0.002885
      4.45984      4.12515      2.11281        -0.001500      0.007531      0.002273
      1.12853      3.29282      2.95219         0.007085      0.010766     -0.002826
      4.32701      0.63127      6.98093         0.082572      0.029809      0.053231
     -0.34095      6.32634      3.76179        -0.007639      0.001457     -0.011785
      3.00840      2.52078      9.47000         0.001146      0.016584      0.043694
      1.55454      5.59528     10.28756        -0.005018      0.002675      0.007309
     -1.19879      3.50743      5.48525         0.008233      0.060501      0.011313
      3.89996      5.39658      7.79158        -0.014853     -0.063253     -0.001577
      5.36866      6.91677      0.47229        -0.003410     -0.005392     -0.002383
      5.90150      1.05826      1.35060         0.000315     -0.001768     -0.009425
      3.07797      5.93926      4.58961        -0.019066     -0.000453      0.009525
     -1.70006      8.22812      6.25364        -0.049603      0.016322     -0.039376
     -2.69353      1.95213     12.75880         0.006622      0.003119     -0.012036
     -3.21887      7.82190     11.88834        -0.006053     -0.005911     -0.015928
      1.41292      0.99572      2.58932        -0.016801     -0.014383      0.021389
      2.30100      0.49376      5.86744        -0.005109      0.086550     -0.082916
      4.21893      6.42555      2.56224         0.015903     -0.006245      0.000018
      4.12990      3.02144      7.41169         0.058147     -0.035772      0.025894
      0.34190      4.93139     12.28897        -0.001137     -0.000776     -0.004065
      2.33745      3.94804      0.93108        -0.002121     -0.002527      0.010414
     -2.45481     -0.50240     12.30355        -0.006440      0.006061      0.002617
      5.13826      9.37336      0.90516         0.004589      0.007890      0.013783
      1.23988      7.88886     10.62770         0.005808      0.005859      0.010816
      0.37216      8.34872      7.36292         0.030776     -0.043361      0.065332
     -1.53505      2.46016     10.65376        -0.018858     -0.003687     -0.022041
     -1.49386      5.89548      5.82388         0.011874     -0.055150     -0.015803
 -----------------------------------------------------------------------------------
    total drift:                               -0.000498      0.006939     -0.004934
```

### Ordering 2 of polymorph F3, which stands for 36% of the weight at 300 K

The settings and the unstrained structure are those of the elastic constants: VASP with plane waves up to 600 eV and r²SCAN+rVV10 with a Hubbard U of 2.5 eV on Fe's d shell (fitted to HSE06's moment), 1.7 eV on Mn's d shell (fitted to HSE06's moment) and 1.5 eV on V's d shell (fitted to half of HSE06's gap), in a cell of 22 atoms with a 4×3×2 k-mesh. There is no spin–orbit coupling. The spins are in the lowest collinear order that fits this cell. A larger cell may hold a lower one. Normal stresses first have the finite basis's offset taken off, which the strained cells put at 0.586 GPa, with tension positive, times the unstrained volume over the cell's own. The unstrained cell keeps a stress of -0.091 -0.078 -0.085 0.000 0.000 0.000 GPa, with tension positive and in the order xx, yy, zz, yz, xz, xy. All pressures, stresses and energies here are counted from the unstrained cell's. A gap is the least over the k-mesh and the two k-points at which an earlier k-mesh had its band edges, so an edge that moved elsewhere, or to another k-point that was equivalent before the strain, would be missed. That earlier run had no U, so the true gap may be smaller even at rest. The k-points are in the calculated cell's reciprocal vectors. A relaxation starts from a guess in the open learned potential PET-OMat, as far as that stays near the start, and DFT takes it to forces under 10 meV/Å, or 20 after eight points. One that doesn't get there may end by repeating its best geometry. For each point the listings have VASP's last cycle, its energy in eV and its stress, and then the largest force. The stress is in kbar, in the order xx, yy, zz, xy, yz, zx, and is positive in compression, so a tenth of the mean of the first three is a pressure in GPa. The unstrained cell's last point was:

```
DAV:  14    -0.213882546314E+03    0.48010E-07   -0.30793E-07  3784   0.886E-03
   1 F= -.21388255E+03 E0= -.21388255E+03  d E =-.519262E-13  mag=     4.0000
  in kB      -4.94973    -5.07324    -5.00736     0.00210    -0.00172    -0.00439
```

The last point's cell, and its atoms' positions in Å and forces in eV/Å, follow. The atoms are in the order 16 Cl, 2 V, 2 Mn and 2 Fe.

(This output is printed above, under “Elastic constants of MnVFeCl8, polymorph F3”.)

The levels, in eV, are:

```
on the mesh  k = -0.2500 0.3333 0.0000  spin 1  highest filled 1.9451  lowest empty 3.3141
on the mesh  k = 0.5000 0.0000 0.5000  spin 1  highest filled 1.7804  lowest empty 3.2753
at an edge   k = 0.2000 0.5000 0.5000  spin 1  highest filled 1.9193  lowest empty 3.3047
at an edge   k = 0.5000 -0.5000 -0.5000  spin 1  highest filled 1.9101  lowest empty 3.2852
at an edge   k = 0.2000 0.5000 0.5000  spin 2  highest filled 0.9100  lowest empty 4.6472
at an edge   k = 0.5000 -0.5000 -0.5000  spin 2  highest filled 0.9042  lowest empty 4.6164
```

The gap is 3.2753 − 1.9451 = 1.3302 eV.

### Under pressure

At each pressure the cell and the atoms relax to the least enthalpy, E + PV. The cell keeps its atoms and whatever symmetry it has, so a transition that needs a larger or less symmetric one would not show. Space groups are those found within 0.01 Å.

At a target of -0.75 GPa the points were:

```
point 1
DAV:  63    -0.213800306128E+03    0.65611E-06   -0.40835E-06  6456   0.196E-02
   1 F= -.21380031E+03 E0= -.21380031E+03  d E =-.379609E-12  mag=     4.0000
  in kB     -13.24209   -15.44223   -15.73958    -0.05401    -0.23918    -0.12866
  largest force 170.5 meV/Å
point 2
DAV:  15    -0.213788100495E+03   -0.57667E-06   -0.84191E-06  7832   0.320E-02
   1 F= -.21378810E+03 E0= -.21378810E+03  d E =-.443977E-17  mag=     4.0000
  in kB     -15.14087   -13.95512   -14.72823     0.05013     0.65700     0.72126
  largest force 270.1 meV/Å
point 3
DAV:  23    -0.213809615365E+03    0.83423E-06   -0.80632E-07  4960   0.113E-02
   1 F= -.21380962E+03 E0= -.21380962E+03  d E =-.284458E-15  mag=     4.0000
  in kB     -14.00616   -13.24871   -13.13131    -0.12576    -0.08692    -0.20015
  largest force 125.1 meV/Å
point 4
DAV:  15    -0.213812992240E+03   -0.45711E-07   -0.42874E-06  6088   0.244E-02
   1 F= -.21381299E+03 E0= -.21381299E+03  d E =-.551155E-12  mag=     4.0000
  in kB     -12.14600   -11.73464   -11.54066    -0.09858    -0.33476     0.07113
  largest force 106.1 meV/Å
point 5
DAV:  12    -0.213816077085E+03   -0.12207E-06   -0.16628E-06  5888   0.247E-02
   1 F= -.21381608E+03 E0= -.21381608E+03  d E =-.380736E-12  mag=     4.0000
  in kB     -12.19417   -12.21031   -12.47689     0.17162     0.23250     0.16180
  largest force 21.6 meV/Å
point 6
DAV:  11    -0.213815115735E+03   -0.88706E-06   -0.23093E-06  6240   0.244E-02
   1 F= -.21381512E+03 E0= -.21381512E+03  d E =-.393443E-12  mag=     4.0000
  in kB     -12.18362   -12.45791   -12.10726    -0.09039    -0.15853    -0.13562
  largest force 27.2 meV/Å
point 7
DAV:  12    -0.213814635361E+03   -0.73780E-06   -0.69597E-07  4784   0.151E-02
   1 F= -.21381464E+03 E0= -.21381464E+03  d E =-.110239E-11  mag=     4.0000
  in kB     -12.10314   -12.23133   -12.14147    -0.02839    -0.03093    -0.04886
  largest force 7.7 meV/Å
```

The last point's cell, positions and forces are:

```
  volume of cell :      533.04
      direct lattice vectors                 reciprocal lattice vectors
     6.243107118  0.006146654  0.004763131     0.160062536  0.078952321  0.047689575
    -3.074029458  6.257069188 -0.041375590    -0.000174826  0.159884255  0.022821838
    -3.103879558 -1.951597931 13.648643768    -0.000056389  0.000457133  0.073319894

 POSITION                                       TOTAL-FORCE (eV/Angst)
 -----------------------------------------------------------------------------------
      0.69252      0.07064      4.68356        -0.001136     -0.000644     -0.001254
     -0.33946      2.11991      2.11893        -0.001230      0.002251      0.000168
      0.40466      2.19170     11.49310         0.001230     -0.002251     -0.000168
     -0.36833     -1.47649     10.69780        -0.000111     -0.000066      0.000864
      3.56512      0.63263      6.48917        -0.001076     -0.001097     -0.001199
     -2.39769      1.62713      9.71340        -0.000019     -0.002713      0.002003
      2.46288      2.68449      3.89864         0.000019      0.002713     -0.002003
      0.43352      5.78811      2.91423         0.000111      0.000066     -0.000864
      0.45864      1.07574      7.91014        -0.001866      0.000062      0.000094
     -0.39344      3.23588      5.70189         0.001866     -0.000062     -0.000094
     -2.48210      2.70333     13.08200         0.000039     -0.000745     -0.000314
      2.56929     -0.91044     12.30424         0.000034      0.000430      0.000845
     -0.62732      4.24098      8.92847         0.001136      0.000644      0.001254
     -3.49992      3.67899      7.12286         0.001076      0.001097      0.001199
      2.54730      1.60829      0.53003        -0.000039      0.000745      0.000314
     -2.50410      5.22206      1.30779        -0.000034     -0.000430     -0.000845
     -1.48711      3.47963     10.96586         0.002938      0.003434      0.002427
      1.55231      0.83199      2.64617        -0.002938     -0.003434     -0.002427
      4.69910      0.30929      0.95634        -0.000690     -0.000260      0.001111
     -4.63390      4.00233     12.65569         0.000690      0.000260     -0.001111
      1.60114      1.93344      5.97510         0.004367      0.006258     -0.001200
     -1.53594      2.37817      7.63694        -0.004367     -0.006258      0.001200
 -----------------------------------------------------------------------------------
    total drift:                                0.000000      0.000000     -0.000000
```

The levels, in eV, are:

```
on the mesh  k = -0.2500 0.3333 0.0000  spin 1  highest filled 1.4369  lowest empty 2.8277
on the mesh  k = 0.5000 0.0000 0.5000  spin 1  highest filled 1.2847  lowest empty 2.7940
at an edge   k = 0.2000 0.5000 0.5000  spin 1  highest filled 1.4101  lowest empty 2.8221
at an edge   k = 0.5000 -0.5000 -0.5000  spin 1  highest filled 1.4347  lowest empty 2.7948
at an edge   k = 0.2000 0.5000 0.5000  spin 2  highest filled 0.4141  lowest empty 4.1698
at an edge   k = 0.5000 -0.5000 -0.5000  spin 2  highest filled 0.3949  lowest empty 4.1365
```

The gap is 2.7940 − 1.4369 = 1.3571 eV.

At a target of 0.75 GPa the points were:

```
point 1
DAV:  69    -0.212759027403E+03    0.21364E-06   -0.68229E-06  7144   0.224E-02
   1 F= -.21275903E+03 E0= -.21275903E+03  d E =-.374469E-15  mag=     4.0000
  in kB      46.76450    44.47696    47.45952    -0.73608     0.26014    -0.41459
  largest force 1939.4 meV/Å
point 2
DAV:  30    -0.213745541338E+03   -0.30045E-06   -0.74526E-06  7568   0.266E-02
   1 F= -.21374554E+03 E0= -.21374554E+03  d E =-.192706E-11  mag=     4.0000
  in kB       1.83440     1.45934     7.00190     0.61447     2.01075    -0.26415
  largest force 772.6 meV/Å
point 3
DAV:  31    -0.213836808978E+03    0.24726E-06   -0.67415E-06  6112   0.211E-02
   1 F= -.21383681E+03 E0= -.21383681E+03  d E =-.204995E-15  mag=     4.0000
  in kB       2.19132     0.02782     0.17306     0.20109     0.11487     0.12552
  largest force 238.7 meV/Å
point 4
DAV:  20    -0.213842659773E+03   -0.35762E-06   -0.10194E-06  5048   0.119E-02
   1 F= -.21384266E+03 E0= -.21384266E+03  d E =-.148912E-13  mag=     4.0000
  in kB       2.27849     2.32930     1.89774    -0.07862     0.06126     0.13931
  largest force 32.3 meV/Å
point 5
DAV:  15    -0.213842681646E+03   -0.42503E-06   -0.30673E-06  6536   0.220E-02
   1 F= -.21384268E+03 E0= -.21384268E+03  d E =-.286571E-14  mag=     4.0000
  in kB       2.34092     2.18052     2.55314     0.00912    -0.00564    -0.05100
  largest force 13.4 meV/Å
point 6
DAV:  13    -0.213843373602E+03   -0.43083E-06   -0.79782E-07  4320   0.156E-02
   1 F= -.21384337E+03 E0= -.21384337E+03  d E =-.427577E-14  mag=     4.0000
  in kB       2.31258     2.21670     2.27017     0.05607     0.04167     0.01343
  largest force 7.2 meV/Å
```

The last point's cell, positions and forces are:

```
  volume of cell :      489.28
      direct lattice vectors                 reciprocal lattice vectors
     6.141625302 -0.008679332 -0.002519344     0.162960660  0.083282880  0.047819291
    -3.038629919  5.933746499  0.020862712     0.000247086  0.168578250  0.021579411
    -3.064869489 -1.714802908 13.431125008     0.000030184 -0.000246233  0.074429377

 POSITION                                       TOTAL-FORCE (eV/Angst)
 -----------------------------------------------------------------------------------
      0.63576      0.03756      4.63671         0.000700     -0.002240     -0.000848
     -0.36149      2.10205      2.13165         0.001147      0.001315     -0.001901
      0.39962      2.10821     11.31782        -0.001147     -0.001315      0.001901
     -0.39807     -1.24391     10.46056         0.002138      0.001107      0.000545
      3.51805      0.57589      6.37986         0.000533     -0.002395      0.000045
     -2.41906      1.56319      9.59945         0.001410      0.000316     -0.001518
      2.45719      2.64707      3.85002        -0.001410     -0.000316      0.001518
      0.43619      5.45418      2.98891        -0.002138     -0.001107     -0.000545
      0.45739      1.04173      7.85481        -0.001385     -0.000889      0.000581
     -0.41926      3.16854      5.59465         0.001385      0.000889     -0.000581
     -2.47040      2.61446     12.93500        -0.000519     -0.000348     -0.000602
      2.49964     -0.67695     12.09796         0.000139      0.002072      0.003043
     -0.59764      4.17271      8.81276        -0.000700      0.002240      0.000848
     -3.47992      3.63437      7.06961        -0.000533      0.002395     -0.000045
      2.50853      1.59581      0.51446         0.000519      0.000348      0.000602
     -2.46152      4.88721      1.35150        -0.000139     -0.002072     -0.003043
     -1.49917      3.39805     10.82809        -0.000211     -0.002379     -0.001170
      1.53729      0.81221      2.62138         0.000211      0.002379      0.001170
      4.62165      0.28042      0.95411         0.000496      0.003340     -0.000387
     -4.58353      3.92985     12.49536        -0.000496     -0.003340      0.000387
      1.55905      1.87333      5.90231         0.000059      0.006705     -0.002719
     -1.52092      2.33693      7.54716        -0.000059     -0.006705      0.002719
 -----------------------------------------------------------------------------------
    total drift:                                0.000000     -0.000000      0.000000
```

The levels, in eV, are:

```
on the mesh  k = 0.0000 0.3333 0.0000  spin 1  highest filled 2.2763  lowest empty 3.6019
at an edge   k = 0.2000 0.5000 0.5000  spin 1  highest filled 2.2454  lowest empty 3.6377
at an edge   k = 0.5000 -0.5000 -0.5000  spin 1  highest filled 2.1743  lowest empty 3.6260
at an edge   k = 0.2000 0.5000 0.5000  spin 2  highest filled 1.2550  lowest empty 4.9770
at an edge   k = 0.5000 -0.5000 -0.5000  spin 2  highest filled 1.2588  lowest empty 4.9594
```

The gap is 3.6019 − 2.2763 = 1.3256 eV.

At a target of 1.50 GPa the points were:

```
point 1
DAV:  48    -0.212596908248E+03   -0.29722E-06   -0.67416E-06  6616   0.266E-02
   1 F= -.21259691E+03 E0= -.21259691E+03  d E =-.118267E-83  mag=     4.0000
  in kB      55.05110    53.34954    56.28285    -0.69820     0.24690    -0.44444
  largest force 1941.6 meV/Å
point 2
DAV:  31    -0.213646000436E+03    0.53158E-07   -0.11365E-06  5452   0.166E-02
   1 F= -.21364600E+03 E0= -.21364600E+03  d E =-.158032E-21  mag=     4.0000
  in kB       7.91437     8.77221    13.47968     0.70886     1.82009    -0.30925
  largest force 766.0 meV/Å
point 3
DAV:  31    -0.213753978144E+03   -0.67957E-06   -0.45656E-06  6624   0.205E-02
   1 F= -.21375398E+03 E0= -.21375398E+03  d E =-.189019E-17  mag=     4.0000
  in kB       9.31461     7.28556     6.48993     0.18620    -0.33596     0.12137
  largest force 271.2 meV/Å
point 4
DAV:  12    -0.213755953898E+03   -0.93269E-06   -0.62634E-06  6648   0.290E-02
   1 F= -.21375595E+03 E0= -.21375595E+03  d E =-.191287E-16  mag=     4.0000
  in kB       9.42185     9.36299     9.32230    -0.14220     0.01293     0.06166
  largest force 27.3 meV/Å
point 5
DAV:  15    -0.213753867943E+03   -0.16527E-06   -0.83959E-07  4456   0.150E-02
   1 F= -.21375387E+03 E0= -.21375387E+03  d E =-.659965E-16  mag=     4.0000
  in kB       9.67624     9.53784     9.67923     0.03264     0.00637     0.01155
  largest force 10.4 meV/Å
point 6
DAV:   8    -0.213754485168E+03    0.54553E-06   -0.47321E-06  7096   0.287E-02
   1 F= -.21375449E+03 E0= -.21375449E+03  d E =-.131187E-15  mag=     4.0000
  in kB       9.59468     9.48562     9.49671     0.02324     0.00969     0.00364
  largest force 6.4 meV/Å
```

The last point's cell, positions and forces are:

```
  volume of cell :      476.54
      direct lattice vectors                 reciprocal lattice vectors
     6.100517450 -0.011957844 -0.004297049     0.164119818  0.084432675  0.047982575
    -3.021745710  5.854693706  0.033364278     0.000349964  0.170861985  0.021367627
    -3.047143157 -1.663161863 13.349049974     0.000051955 -0.000399869  0.074873738

 POSITION                                       TOTAL-FORCE (eV/Angst)
 -----------------------------------------------------------------------------------
      0.61494      0.02718      4.61708        -0.000378     -0.001694     -0.000305
     -0.36764      2.09898      2.13182         0.000118     -0.000498     -0.001748
      0.39927      2.08060     11.24629        -0.000118      0.000498      0.001748
     -0.40609     -1.19183     10.37797         0.000092      0.000257      0.000600
      3.50131      0.55932      6.33525         0.000190     -0.000674      0.000455
     -2.42382      1.54505      9.54950         0.000118      0.000429     -0.000430
      2.45545      2.63452      3.82862        -0.000118     -0.000429      0.000430
      0.43772      5.37140      3.00015        -0.000092     -0.000257     -0.000600
      0.45760      1.03218      7.82872        -0.000171     -0.000496     -0.000410
     -0.42597      3.14739      5.54940         0.000171      0.000496      0.000410
     -2.46061      2.58645     12.87120         0.000391     -0.000110      0.000023
      2.47662     -0.62643     12.01984         0.000512      0.001136      0.000854
     -0.58331      4.15239      8.76104         0.000378      0.001694      0.000305
     -3.46968      3.62025      7.04287        -0.000190      0.000674     -0.000455
      2.49224      1.59312      0.50692        -0.000391      0.000110     -0.000023
     -2.44499      4.80601      1.35827        -0.000512     -0.001136     -0.000854
     -1.49898      3.37197     10.76732         0.000809     -0.000008     -0.000673
      1.53061      0.80760      2.61079        -0.000809      0.000008      0.000673
      4.58987      0.27756      0.95086        -0.000056      0.001638      0.002590
     -4.55824      3.90201     12.42726         0.000056     -0.001638     -0.002590
      1.54441      1.85293      5.87137        -0.000310      0.005628     -0.002966
     -1.51278      2.32664      7.50674         0.000310     -0.005628      0.002966
 -----------------------------------------------------------------------------------
    total drift:                                0.000000      0.000000     -0.000000
```

The levels, in eV, are:

```
on the mesh  k = 0.0000 0.3333 0.0000  spin 1  highest filled 2.5749  lowest empty 3.8670
on the mesh  k = 0.0000 0.0000 0.0000  spin 1  highest filled 2.5525  lowest empty 3.8669
at an edge   k = 0.2000 0.5000 0.5000  spin 1  highest filled 2.5233  lowest empty 3.9066
at an edge   k = 0.5000 -0.5000 -0.5000  spin 1  highest filled 2.4275  lowest empty 3.8947
at an edge   k = 0.2000 0.5000 0.5000  spin 2  highest filled 1.5367  lowest empty 5.2443
at an edge   k = 0.5000 -0.5000 -0.5000  spin 2  highest filled 1.5476  lowest empty 5.2301
```

The gap is 3.8669 − 2.5749 = 1.2920 eV.

At a target of 3.00 GPa the points were:

```
point 1
DAV:  71    -0.212166621576E+03   -0.87780E-06   -0.39593E-06  6688   0.178E-02
   1 F= -.21216662E+03 E0= -.21216662E+03  d E =-.134962E-75  mag=     4.0000
  in kB      72.35903    71.75980    74.59109     0.11602     0.90129    -0.18774
  largest force 1950.2 meV/Å
point 2
DAV:  18    -0.213347877360E+03    0.33776E-06   -0.63378E-06  7672   0.281E-02
   1 F= -.21334788E+03 E0= -.21334788E+03  d E =-.232128E-32  mag=     4.0000
  in kB      27.42005    30.27967    33.76059     0.57508     1.44563    -0.25979
  largest force 779.0 meV/Å
point 3
DAV:  19    -0.213494270712E+03   -0.10625E-05   -0.54819E-06  6068   0.252E-02
   1 F= -.21349427E+03 E0= -.21349427E+03  d E =-.974087E-27  mag=     4.0000
  in kB      24.91119    21.96506    20.64416    -0.26771    -0.92686     0.01780
  largest force 383.4 meV/Å
point 4
DAV:  13    -0.213487135433E+03    0.43648E-06   -0.48557E-06  6224   0.259E-02
   1 F= -.21348714E+03 E0= -.21348714E+03  d E =-.235255E-24  mag=     4.0000
  in kB      24.00430    23.81886    24.20086    -0.16782     0.18743     0.09482
  largest force 28.9 meV/Å
point 5
DAV:  11    -0.213484366812E+03   -0.72700E-06   -0.12414E-06  5168   0.245E-02
   1 F= -.21348437E+03 E0= -.21348437E+03  d E =-.319914E-22  mag=     4.0000
  in kB      24.54526    24.39888    24.41261     0.00869    -0.04055    -0.00346
  largest force 13.5 meV/Å
point 6
DAV:   8    -0.213485304517E+03   -0.20824E-06   -0.86808E-06  8936   0.342E-02
   1 F= -.21348530E+03 E0= -.21348530E+03  d E =-.644120E-21  mag=     4.0000
  in kB      24.30383    24.15814    24.20276     0.01334    -0.03481    -0.01910
  largest force 7.0 meV/Å
```

The last point's cell, positions and forces are:

```
  volume of cell :      457.11
      direct lattice vectors                 reciprocal lattice vectors
     6.027560769 -0.015693410 -0.006313827     0.166179288  0.086061430  0.048332354
    -2.989594407  5.745714475  0.048089254     0.000475497  0.174112987  0.021169679
    -3.013894213 -1.597583159 13.207241930     0.000077712 -0.000592825  0.075662060

 POSITION                                       TOTAL-FORCE (eV/Angst)
 -----------------------------------------------------------------------------------
      0.57931      0.01345      4.57785        -0.000391     -0.002823      0.000994
     -0.37513      2.09576      2.12544        -0.000071     -0.000985     -0.000738
      0.39920      2.03668     11.12358         0.000071      0.000985      0.000738
     -0.41923     -1.12746     10.23890        -0.000655      0.002456     -0.000436
      3.47103      0.53402      6.25587         0.000507     -0.001117      0.001076
     -2.42856      1.51397      9.45862        -0.000615      0.001542      0.000895
      2.45264      2.61847      3.79040         0.000615     -0.001542     -0.000895
      0.44331      5.25989      3.01012         0.000655     -0.002456      0.000436
      0.46164      1.01788      7.77735         0.000329     -0.000717      0.000824
     -0.43757      3.11455      5.47166        -0.000329      0.000717     -0.000824
     -2.43920      2.54272     12.75432         0.000049      0.000050      0.000866
      2.43751     -0.56094     11.88634         0.001971      0.002484     -0.001333
     -0.55523      4.11898      8.67117         0.000391      0.002823     -0.000994
     -3.44696      3.59842      6.99315        -0.000507      0.001117     -0.001076
      2.46327      1.58972      0.49470        -0.000049     -0.000050     -0.000866
     -2.41344      4.69338      1.36268        -0.001971     -0.002484      0.001333
     -1.49251      3.33057     10.65726        -0.000360      0.002495     -0.002209
      1.51659      0.80187      2.59176         0.000360     -0.002495      0.002209
      4.53520      0.27161      0.94424        -0.000547     -0.004662      0.005246
     -4.51113      3.86083     12.30477         0.000547      0.004662     -0.005246
      1.52165      1.82619      5.81219         0.000053      0.002326     -0.000690
     -1.49758      2.30625      7.43683        -0.000053     -0.002326      0.000690
 -----------------------------------------------------------------------------------
    total drift:                               -0.000000     -0.000000      0.000000
```

The levels, in eV, are:

```
on the mesh  k = 0.0000 0.3333 0.0000  spin 1  highest filled 3.0652  lowest empty 4.3064
on the mesh  k = 0.5000 0.0000 0.5000  spin 1  highest filled 2.9284  lowest empty 4.2996
at an edge   k = 0.2000 0.5000 0.5000  spin 1  highest filled 2.9954  lowest empty 4.3452
at an edge   k = 0.5000 -0.5000 -0.5000  spin 1  highest filled 2.8791  lowest empty 4.3322
at an edge   k = 0.2000 0.5000 0.5000  spin 2  highest filled 2.0040  lowest empty 5.6792
at an edge   k = 0.5000 -0.5000 -0.5000  spin 2  highest filled 2.0249  lowest empty 5.6626
```

The gap is 4.2996 − 3.0652 = 1.2344 eV.

At a target of 5.00 GPa the points were:

```
point 1
DAV:  49    -0.211483456442E+03   -0.10020E-05   -0.90466E-07  4616   0.122E-02
   1 F= -.21148346E+03 E0= -.21148346E+03  d E =-.745850E-16  mag=     4.0000
  in kB      95.22561    94.68006    98.78851     0.74237     0.68923    -0.91966
  largest force 1945.9 meV/Å
point 2
DAV:  16    -0.212883510645E+03   -0.13322E-06   -0.92919E-06  6760   0.527E-02
   1 F= -.21288351E+03 E0= -.21288351E+03  d E =-.224233E-20  mag=     4.0000
  in kB      39.19494    41.14182    45.22921     1.59275     1.37228    -0.67868
  largest force 658.9 meV/Å
point 3
DAV:  22    -0.213049230185E+03   -0.49564E-06   -0.15917E-06  5552   0.153E-02
   1 F= -.21304923E+03 E0= -.21304923E+03  d E =-.130637E-12  mag=     4.0000
  in kB      44.47057    41.35879    38.37277    -0.79668    -1.19268     0.40425
  largest force 336.5 meV/Å
point 4
DAV:  13    -0.213023479270E+03    0.58892E-06   -0.96055E-06  7304   0.273E-02
   1 F= -.21302348E+03 E0= -.21302348E+03  d E =-.812566E-12  mag=     4.0000
  in kB      43.24536    43.32503    43.66672    -0.08152     0.08227     0.04917
  largest force 23.9 meV/Å
point 5
DAV:  12    -0.213006509479E+03   -0.31409E-06   -0.10033E-06  4952   0.212E-02
   1 F= -.21300651E+03 E0= -.21300651E+03  d E =-.142038E-11  mag=     4.0000
  in kB      44.21903    44.03770    44.10206    -0.05405    -0.01358     0.00896
  largest force 15.2 meV/Å
point 6
DAV:  12    -0.213010164120E+03   -0.33153E-06   -0.60956E-07  4600   0.131E-02
   1 F= -.21301016E+03 E0= -.21301016E+03  d E =-.235009E-11  mag=     4.0000
  in kB      44.15412    44.00929    43.99721    -0.00872    -0.01198     0.00650
  largest force 6.1 meV/Å
```

The last point's cell, positions and forces are:

```
  volume of cell :      437.90
      direct lattice vectors                 reciprocal lattice vectors
     5.946329251 -0.019379729 -0.008255612     0.168524414  0.087648192  0.048821823
    -2.953252288  5.646529621  0.057085063     0.000606895  0.177203486  0.021154003
    -2.976529618 -1.548122484 13.053753689     0.000103926 -0.000719493  0.076544686

 POSITION                                       TOTAL-FORCE (eV/Angst)
 -----------------------------------------------------------------------------------
      0.54317     -0.00366      4.53513        -0.001192     -0.002606     -0.002119
     -0.38238      2.08603      2.11559         0.000614     -0.000148      0.001538
      0.39893      1.99299     10.98699        -0.000614      0.000148     -0.001538
     -0.43267     -1.07395     10.09119        -0.001390     -0.000131     -0.001598
      3.43595      0.50526      6.16895         0.000778     -0.000221      0.000249
     -2.43180      1.48120      9.35608        -0.001850      0.000870      0.001869
      2.44835      2.59783      3.74650         0.001850     -0.000870     -0.001869
      0.44922      5.15298      3.01139         0.001390      0.000131      0.001598
      0.46536      1.00119      7.71702         0.000202     -0.000232      0.001354
     -0.44881      3.07783      5.38556        -0.000202      0.000232     -0.001354
     -2.41710      2.49285     12.61937        -0.000567      0.003309      0.001047
      2.39253     -0.50951     11.74256         0.001378     -0.000637      0.002207
     -0.52662      4.08269      8.56745         0.001192      0.002606      0.002119
     -3.41941      3.57377      6.93363        -0.000778      0.000221     -0.000249
      2.43365      1.58618      0.48321         0.000567     -0.003309     -0.001047
     -2.37598      4.58854      1.36002        -0.001378      0.000637     -0.002207
     -1.48476      3.28633     10.53145        -0.000163      0.000922     -0.000408
      1.50131      0.79270      2.57113         0.000163     -0.000922      0.000408
      4.47456      0.25700      0.93582         0.001766      0.002570      0.005278
     -4.45801      3.82203     12.16676        -0.001766     -0.002570     -0.005278
      1.49739      1.79680      5.74540         0.000738      0.002251     -0.002743
     -1.48084      2.28223      7.35718        -0.000738     -0.002251      0.002743
 -----------------------------------------------------------------------------------
    total drift:                                0.000000      0.000000     -0.000000
```

The levels, in eV, are:

```
on the mesh  k = 0.0000 0.3333 0.0000  spin 1  highest filled 3.5982  lowest empty 4.7829
on the mesh  k = 0.5000 0.0000 0.5000  spin 1  highest filled 3.4689  lowest empty 4.7625
at an edge   k = 0.2000 0.5000 0.5000  spin 1  highest filled 3.5085  lowest empty 4.8186
at an edge   k = 0.5000 -0.5000 -0.5000  spin 1  highest filled 3.3742  lowest empty 4.8046
at an edge   k = 0.2000 0.5000 0.5000  spin 2  highest filled 2.5156  lowest empty 6.1467
at an edge   k = 0.5000 -0.5000 -0.5000  spin 2  highest filled 2.5447  lowest empty 6.1273
```

The gap is 4.7625 − 3.5982 = 1.1643 eV.

Together, the points are:

| pressure (GPa) | volume (Å³/atom) | energy (meV/atom) | a, b, c (Å) | space group | gap (eV) | cell's moment (μB) | largest atom's moment (μB) | Fe–Cl (Å) | Mn–Cl (Å) | V–Cl (Å) |
| --- | --- | --- | --- | --- | --- | --- | --- | --- | --- | --- |
| -0.745 | 24.229 | 3.09 | 6.2431, 6.9715, 14.1325 | P-1 | 1.357 | 4.00 | 4.46 | 2.4024 | 2.5385 | 2.4018 |
| 0.000 | 23.001 | 0.00 | 6.1885, 6.7755, 13.9806 | P-1 | 1.330 | 4.00 | 4.44 | 2.3953 | 2.5273 | 2.3956 |
| 0.748 | 22.240 | 1.78 | 6.1416, 6.6666, 13.8827 | P-1 | 1.326 | 4.00 | 4.43 | 2.3887 | 2.5178 | 2.3901 |
| 1.490 | 21.661 | 5.82 | 6.1005, 6.5886, 13.7931 | P-1 | 1.292 | 4.00 | 4.42 | 2.3830 | 2.5090 | 2.3849 |
| 2.986 | 20.778 | 18.06 | 6.0276, 6.4771, 13.6406 | P-1 | 1.234 | 4.00 | 4.41 | 2.3730 | 2.4930 | 2.3753 |
| 4.997 | 19.905 | 39.65 | 5.9464, 6.3725, 13.4780 | P-1 | 1.164 | 4.00 | 4.38 | 2.3611 | 2.4746 | 2.3638 |

By 5.00 GPa the crystal's lengths have changed by -4.70% on average, and its mean bond lengths by -1.43% for Fe–Cl, -2.09% for Mn–Cl and -1.33% for V–Cl. The columns of bonds follow the same pairs of atoms at every pressure, those that at rest are within 1.2 times an atom's nearest distance and under 1 Å longer than the sum of the covalent radii, or else under 1.1 times that sum, counting only a cation's distances to anions. No kind of bond shortens nearly as much as the cell, so the volume is lost largely by bending or from the spaces between the polyhedra.

The Birch–Murnaghan equation of third order is P = (3K/2)(x⁷ − x⁵)[1 + (3/4)(K′ − 4)(x² − 1)], with x = (V₀/V)^(1/3). With V₀ held at 23.001 Å³/atom, a fit to 6 points gives K = 18.9 ± 0.3 GPa and K′ = 8.92 ± 0.32, where the error bars are the standard errors of the fit. It returns the pressures -0.775 0.000 0.737 1.471 2.964 5.013 GPa, and misses none by more than 0.030. The same equation fitted to the energies, with V₀ free, gives V₀ = 23.032 Å³/atom, K = 18.9 GPa and K′ = 8.77.

The parabola through the three points nearest to zero pressure gives the gap a slope of -21.2 ± 7.2 meV/GPa. Against the logarithm of the volume the slope, which is the gap's deformation potential, is +0.29 ± 0.24 eV. The error bar is the largest change as further points join the fit.

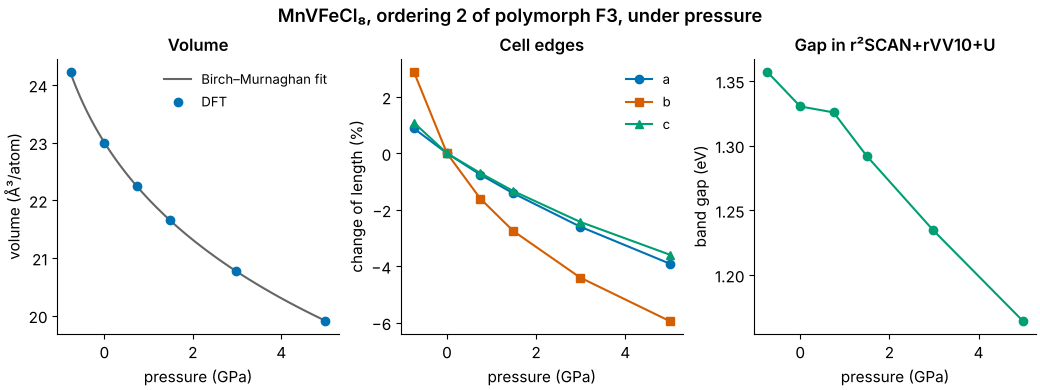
The volume of ordering 2 of polymorph F3 against pressure (left), and the change in its cell's edges (middle) and its gap in DFT (right). That is the conventional P-1 cell of these runs, whose a, b and c at rest are 6.19, 6.78 and 13.98 Å. At 5.00 GPa the volume is 13.5% smaller than at rest.

### As a strained film

The (0 0 1) planes are the lattice's most widely spaced, with the normal (0.00, 0.00, 1.00), and are the one orientation tried for a film. That plane is stretched or squeezed equally in all directions, as a substrate would hold it, with a positive misfit for a stretch, while the atoms, the thickness and the tilt of the cell's third axis relax. The cell is bulk crystal, with no surface or interface.

At a misfit of -3.0% the points were:

```
point 1
DAV:  47    -0.212777804579E+03   -0.66610E-06   -0.17694E-06  5544   0.175E-02
   1 F= -.21277780E+03 E0= -.21277780E+03  d E =-.348882E-17  mag=     4.0000
  in kB      47.51248    42.79531    38.37043    -1.78884     0.22320    -0.19041
  largest force 1965.2 meV/Å
point 2
DAV:  19    -0.213689340972E+03    0.17277E-06   -0.18763E-06  5992   0.223E-02
   1 F= -.21368934E+03 E0= -.21368934E+03  d E =-.137850E-26  mag=     4.0000
  in kB      15.80931     6.60736     1.50886    -0.56131     2.26307     0.14134
  largest force 681.8 meV/Å
point 3
DAV:  17    -0.213740971540E+03   -0.80085E-06   -0.27619E-06  6112   0.181E-02
   1 F= -.21374097E+03 E0= -.21374097E+03  d E =-.526423E-25  mag=     4.0000
  in kB      13.81138     3.68809    -5.62403    -0.46346     0.16151    -0.30318
  largest force 229.9 meV/Å
point 4
DAV:  20    -0.213747796063E+03   -0.99268E-06   -0.72547E-06  6256   0.264E-02
   1 F= -.21374780E+03 E0= -.21374780E+03  d E =-.308026E-21  mag=     4.0000
  in kB      14.25018     5.51842    -5.44096    -0.89614    -0.05274    -0.02820
  largest force 52.0 meV/Å
point 5
DAV:  11    -0.213748581671E+03    0.99629E-06   -0.82038E-06  8360   0.327E-02
   1 F= -.21374858E+03 E0= -.21374858E+03  d E =-.162598E-21  mag=     4.0000
  in kB      14.03368     5.41716    -5.09851    -0.92394     0.01240    -0.03714
  largest force 14.0 meV/Å
point 6
DAV:  11    -0.213748377026E+03   -0.69038E-06   -0.43750E-06  7144   0.329E-02
   1 F= -.21374838E+03 E0= -.21374838E+03  d E =-.258251E-21  mag=     4.0000
  in kB      14.05942     5.36840    -5.15474    -0.92341     0.05790    -0.01016
  largest force 5.9 meV/Å
```

The last point's cell, positions and forces are:

```
  volume of cell :      484.75
      direct lattice vectors                 reciprocal lattice vectors
     6.002821514 -0.001414739  0.002217595     0.166590771  0.084384909  0.047222346
    -2.962640287  5.866247008 -0.031218032     0.000031922  0.170602211  0.022427208
    -2.987867170 -1.810378438 13.775675488    -0.000026745  0.000373030  0.072634944

 POSITION                                       TOTAL-FORCE (eV/Angst)
 -----------------------------------------------------------------------------------
      0.60151     -0.00774      4.71451        -0.000246      0.003668     -0.003367
     -0.37887      2.07972      2.19983        -0.000907      0.001669      0.000829
      0.43118      1.97474     11.54685         0.000907     -0.001669     -0.000829
     -0.41086     -1.29111     10.76238         0.000109     -0.002462      0.000785
      3.46172      0.50137      6.52756        -0.001325      0.002397     -0.001903
     -2.37910      1.47334      9.78744         0.000068     -0.001528      0.002644
      2.43142      2.58111      3.95923        -0.000068      0.001528     -0.002644
      0.46318      5.34557      2.98429        -0.000109      0.002462     -0.000785
      0.47082      0.94660      7.99667        -0.000668      0.000738     -0.001133
     -0.41850      3.10785      5.75001         0.000668     -0.000738      0.001133
     -2.39081      2.46053     13.18684        -0.002091      0.000234     -0.000064
      2.43735     -0.75229     12.43042        -0.000719     -0.002552      0.001837
     -0.54919      4.06219      9.03216         0.000246     -0.003668      0.003367
     -3.40940      3.55308      7.21912         0.001325     -0.002397      0.001903
      2.44312      1.59392      0.55984         0.002091     -0.000234      0.000064
     -2.38503      4.80674      1.31626         0.000719      0.002552     -0.001837
     -1.45578      3.27201     11.05478        -0.001509     -0.000273      0.000283
      1.50809      0.78244      2.69190         0.001509      0.000273     -0.000283
      4.51425      0.26979      0.96832        -0.000387      0.004754      0.002700
     -4.46193      3.78466     12.77835         0.000387     -0.004754     -0.002700
      1.52938      1.79009      6.01368        -0.003688     -0.004255     -0.001885
     -1.47706      2.26437      7.73299         0.003688      0.004255      0.001885
 -----------------------------------------------------------------------------------
    total drift:                               -0.000000      0.000000      0.000000
```

The levels, in eV, are:

```
on the mesh  k = 0.0000 0.3333 0.0000  spin 1  highest filled 2.3678  lowest empty 3.7077
on the mesh  k = 0.0000 0.0000 0.0000  spin 1  highest filled 2.3646  lowest empty 3.6974
at an edge   k = 0.2000 0.5000 0.5000  spin 1  highest filled 2.3098  lowest empty 3.7459
at an edge   k = 0.5000 -0.5000 -0.5000  spin 1  highest filled 2.1809  lowest empty 3.7368
at an edge   k = 0.2000 0.5000 0.5000  spin 2  highest filled 1.4238  lowest empty 5.0715
at an edge   k = 0.5000 -0.5000 -0.5000  spin 2  highest filled 1.3552  lowest empty 5.0597
```

The gap is 3.6974 − 2.3678 = 1.3296 eV.

At a misfit of -1.5% the points were:

```
point 1
DAV:  62    -0.212889767805E+03   -0.65785E-06   -0.32888E-06  4792   0.164E-02
   1 F= -.21288977E+03 E0= -.21288977E+03  d E =-.633181E-14  mag=     4.0000
  in kB      36.12057    36.55688    38.54722    -1.29191     0.38179    -0.41577
  largest force 1920.8 meV/Å
point 2
DAV:  19    -0.213794330527E+03    0.21245E-06   -0.18084E-06  5904   0.231E-02
   1 F= -.21379433E+03 E0= -.21379433E+03  d E =-.389500E-26  mag=     4.0000
  in kB       6.04362     1.04432     2.40689    -0.45595     2.15324     0.09248
  largest force 615.9 meV/Å
point 3
DAV:  15    -0.213843072704E+03    0.48809E-06   -0.24549E-06  6136   0.268E-02
   1 F= -.21384307E+03 E0= -.21384307E+03  d E =-.718315E-21  mag=     4.0000
  in kB       3.79319    -2.18558    -5.85339     0.03910     0.33247    -0.17090
  largest force 203.9 meV/Å
point 4
DAV:  12    -0.213848781848E+03    0.46166E-06   -0.57977E-06  6704   0.279E-02
   1 F= -.21384878E+03 E0= -.21384878E+03  d E =-.570078E-15  mag=     4.0000
  in kB       4.39162    -0.41684    -5.03034    -0.42008     0.00776     0.04444
  largest force 45.9 meV/Å
point 5
DAV:  11    -0.213849178445E+03    0.87573E-07   -0.62593E-06  7144   0.333E-02
   1 F= -.21384918E+03 E0= -.21384918E+03  d E =-.200061E-15  mag=     4.0000
  in kB       3.98585    -0.78629    -4.98690    -0.42931     0.07704     0.01993
  largest force 24.5 meV/Å
point 6
DAV:  11    -0.213849554533E+03   -0.61542E-06   -0.30527E-06  6440   0.234E-02
   1 F= -.21384955E+03 E0= -.21384955E+03  d E =-.174692E-15  mag=     4.0000
  in kB       3.87956    -0.89031    -5.16050    -0.41733     0.04547    -0.00139
  largest force 7.0 meV/Å
```

The last point's cell, positions and forces are:

```
  volume of cell :      495.46
      direct lattice vectors                 reciprocal lattice vectors
     6.095649323 -0.001432229  0.000104990     0.164070113  0.082991394  0.047511668
    -3.008442781  5.957249815 -0.016941534     0.000039077  0.167945697  0.022247846
    -3.038655739 -1.807611131 13.650726051    -0.000001213  0.000207794  0.073283422

 POSITION                                       TOTAL-FORCE (eV/Angst)
 -----------------------------------------------------------------------------------
      0.62983      0.02080      4.68352        -0.000537      0.001348     -0.001413
     -0.36594      2.09638      2.16427         0.001043      0.001049     -0.000649
      0.41449      2.05182     11.46962        -0.001043     -0.001049      0.000649
     -0.40218     -1.31251     10.65985         0.001967     -0.000124      0.002368
      3.49905      0.54737      6.47577        -0.000457      0.001227     -0.001264
     -2.39675      1.52447      9.71848         0.002595      0.002406      0.000057
      2.44530      2.62373      3.91541        -0.002595     -0.002406     -0.000057
      0.45073      5.46072      2.97403        -0.001967      0.000124     -0.002368
      0.46305      0.99625      7.93564        -0.001541      0.000812     -0.000734
     -0.41450      3.15195      5.69825         0.001541     -0.000812      0.000734
     -2.43667      2.55038     13.09367        -0.001323      0.000368     -0.001118
      2.48057     -0.75768     12.30948         0.000459     -0.000572      0.001871
     -0.58128      4.12740      8.95037         0.000537     -0.001348      0.001413
     -3.45050      3.60084      7.15812         0.000457     -0.001227      0.001264
      2.48522      1.59783      0.54022         0.001323     -0.000368      0.001118
     -2.43202      4.90589      1.32441        -0.000459      0.000572     -0.001871
     -1.47738      3.34726     10.97301        -0.002963     -0.004177     -0.001475
      1.52593      0.80094      2.66088         0.002963      0.004177      0.001475
      4.58608      0.28144      0.96365         0.000104      0.000813     -0.006977
     -4.53753      3.86677     12.67024        -0.000104     -0.000813      0.006977
      1.55305      1.84358      5.97265         0.000345      0.005644     -0.001194
     -1.50450      2.30463      7.66124        -0.000345     -0.005644      0.001194
 -----------------------------------------------------------------------------------
    total drift:                               -0.000000      0.000000     -0.000000
```

The levels, in eV, are:

```
on the mesh  k = 0.0000 0.3333 0.0000  spin 1  highest filled 2.1321  lowest empty 3.4828
on the mesh  k = 0.0000 0.0000 0.0000  spin 1  highest filled 2.1103  lowest empty 3.4818
at an edge   k = 0.2000 0.5000 0.5000  spin 1  highest filled 2.0977  lowest empty 3.5179
at an edge   k = 0.5000 -0.5000 -0.5000  spin 1  highest filled 2.0170  lowest empty 3.5102
at an edge   k = 0.2000 0.5000 0.5000  spin 2  highest filled 1.1568  lowest empty 4.8500
at an edge   k = 0.5000 -0.5000 -0.5000  spin 2  highest filled 1.1180  lowest empty 4.8325
```

The gap is 3.4818 − 2.1321 = 1.3497 eV.

At a misfit of +1.5% the points were:

```
point 1
DAV:  32    -0.213837964913E+03    0.49771E-06   -0.20846E-06  5872   0.177E-02
   1 F= -.21383796E+03 E0= -.21383796E+03  d E =-.124646E-73  mag=     4.0000
  in kB     -14.81755   -11.37330    -8.20901     1.22298    -0.02992    -0.31640
  largest force 197.4 meV/Å
point 2
DAV:  25    -0.213829912620E+03   -0.96543E-06   -0.64712E-06  6312   0.235E-02
   1 F= -.21382991E+03 E0= -.21382991E+03  d E =-.449103E-30  mag=     4.0000
  in kB     -15.43838   -10.89959    -8.33403    -0.30388     0.06193     0.81754
  largest force 317.1 meV/Å
point 3
DAV:  24    -0.213852776827E+03   -0.71483E-06   -0.61678E-06  6376   0.233E-02
   1 F= -.21385278E+03 E0= -.21385278E+03  d E =-.137278E-17  mag=     4.0000
  in kB     -14.13967    -9.57518    -6.29470     0.49765    -0.02144    -0.24417
  largest force 105.7 meV/Å
point 4
DAV:  14    -0.213852000500E+03   -0.27076E-06   -0.25231E-06  6312   0.276E-02
   1 F= -.21385200E+03 E0= -.21385200E+03  d E =-.586260E-15  mag=     4.0000
  in kB     -11.97906    -7.49109    -3.97765     0.22932    -0.58372     0.01787
  largest force 135.3 meV/Å
point 5
DAV:  10    -0.213855792232E+03    0.55770E-06   -0.10294E-05  8632   0.327E-02
   1 F= -.21385579E+03 E0= -.21385579E+03  d E =-.563982E-15  mag=     4.0000
  in kB     -13.46648    -8.54760    -5.67765     0.57296     0.02840     0.15256
  largest force 25.5 meV/Å
point 6
DAV:  14    -0.213855648546E+03   -0.10633E-05   -0.12577E-06  4712   0.197E-02
   1 F= -.21385565E+03 E0= -.21385565E+03  d E =-.456968E-14  mag=     4.0000
  in kB     -12.69266    -8.00484    -4.24308     0.35830    -0.04972    -0.14258
  largest force 24.7 meV/Å
point 7
DAV:   9    -0.213855794208E+03    0.10847E-05   -0.69271E-06  7456   0.378E-02
   1 F= -.21385579E+03 E0= -.21385579E+03  d E =-.163937E-13  mag=     4.0000
  in kB     -12.89758    -8.16551    -4.69678     0.42757     0.01035    -0.09568
  largest force 10.4 meV/Å
point 8
DAV:  14    -0.213855722078E+03    0.42557E-06   -0.75020E-07  4848   0.166E-02
   1 F= -.21385572E+03 E0= -.21385572E+03  d E =-.102254E-12  mag=     4.0000
  in kB     -12.87975    -8.23511    -5.10385     0.42971     0.01676     0.07701
  largest force 16.1 meV/Å
point 9
DAV:  10    -0.213855931530E+03    0.24593E-06   -0.61304E-06  7440   0.311E-02
   1 F= -.21385593E+03 E0= -.21385593E+03  d E =-.181630E-12  mag=     4.0000
  in kB     -12.84612    -8.10887    -4.83537     0.43181    -0.01276     0.01185
  largest force 4.4 meV/Å
```

The last point's cell, positions and forces are:

```
  volume of cell :      516.51
      direct lattice vectors                 reciprocal lattice vectors
     6.281303610 -0.001465325  0.003085477     0.159197881  0.080206212  0.047741549
    -3.100077797  6.138770208  0.024262164     0.000027424  0.162827954  0.021499553
    -3.124504407 -1.767174216 13.387768864    -0.000036740 -0.000313572  0.074645079

 POSITION                                       TOTAL-FORCE (eV/Angst)
 -----------------------------------------------------------------------------------
      0.69745      0.08736      4.63654         0.000089      0.001967     -0.000470
     -0.33920      2.12227      2.08954         0.000552      0.002032      0.001022
      0.39592      2.24786     11.32558        -0.000552     -0.002032     -0.001022
     -0.36281     -1.31699     10.45281         0.000172     -0.001288      0.000460
      3.58348      0.65977      6.38430        -0.000740     -0.000170     -0.000840
     -2.41859      1.66228      9.58875         0.000174     -0.001625      0.000868
      2.47531      2.70785      3.82637        -0.000174      0.001625     -0.000868
      0.41953      5.68712      2.96231        -0.000172      0.001288     -0.000460
      0.45750      1.12405      7.82733        -0.000235     -0.000684     -0.001429
     -0.40078      3.24608      5.58779         0.000235      0.000684      0.001429
     -2.50854      2.76584     12.91190         0.000093     -0.000216     -0.000548
      2.58429     -0.73748     12.05334         0.000890     -0.000659     -0.000315
     -0.64073      4.28277      8.77858        -0.000089     -0.001967      0.000470
     -3.52676      3.71036      7.03081         0.000740      0.000170      0.000840
      2.56527      1.60430      0.50322        -0.000093      0.000216      0.000548
     -2.52756      5.10761      1.36178        -0.000890      0.000659      0.000315
     -1.50460      3.52804     10.80990        -0.002446     -0.001461     -0.000251
      1.56132      0.84209      2.60521         0.002446      0.001461      0.000251
      4.72774      0.30540      0.95119        -0.000134     -0.001257     -0.000819
     -4.67102      4.06473     12.46393         0.000134      0.001257      0.000819
      1.60649      1.96599      5.89677        -0.004200     -0.001343      0.000199
     -1.54977      2.40414      7.51835         0.004200      0.001343     -0.000199
 -----------------------------------------------------------------------------------
    total drift:                               -0.000000     -0.000000      0.000000
```

The levels, in eV, are:

```
on the mesh  k = -0.2500 0.3333 0.0000  spin 1  highest filled 1.7565  lowest empty 3.1148
on the mesh  k = 0.5000 0.3333 0.5000  spin 1  highest filled 1.7267  lowest empty 3.0781
at an edge   k = 0.2000 0.5000 0.5000  spin 1  highest filled 1.7288  lowest empty 3.1094
at an edge   k = 0.5000 -0.5000 -0.5000  spin 1  highest filled 1.7598  lowest empty 3.0789
at an edge   k = 0.2000 0.5000 0.5000  spin 2  highest filled 0.6931  lowest empty 4.4590
at an edge   k = 0.5000 -0.5000 -0.5000  spin 2  highest filled 0.7071  lowest empty 4.4242
```

The gap is 3.0781 − 1.7598 = 1.3183 eV.

At a misfit of +3.0% the points were:

```
point 1
DAV: 190    -0.213631345606E+03    0.24673E-05   -0.44169E-06  4004   0.379E-02
   1 F= -.21363135E+03 E0= -.21363135E+03  d E =-.550661E-12  mag=     3.9967
  in kB     -20.67042   -16.84789     0.38251     0.61423    -7.23121    -7.13415
  largest force 516.6 meV/Å
point 2
DAV:  76    -0.213763214210E+03   -0.86137E-06   -0.55341E-07  5895   0.856E-03
   1 F= -.21376321E+03 E0= -.21376321E+03  d E =-.613649E-51  mag=     4.0000
  in kB     -21.20401   -12.75446    -5.68911     1.74167    -0.20512    -0.69935
  largest force 188.1 meV/Å
point 3
DAV:  23    -0.213723522854E+03    0.47752E-07   -0.26596E-06  5130   0.160E-02
   1 F= -.21372352E+03 E0= -.21372352E+03  d E =-.265911E-54  mag=     4.0000
  in kB     -20.62507   -11.85456    -7.66198    -0.60833    -0.11380     1.41528
  largest force 513.7 meV/Å
point 4
DAV:  45    -0.213774291740E+03   -0.94481E-06   -0.35967E-06  8055   0.111E-02
   1 F= -.21377429E+03 E0= -.21377429E+03  d E =-.201447E-75  mag=     4.0000
  in kB     -21.21524   -10.59351    -6.10991     0.99800     0.39180     0.15285
  largest force 187.4 meV/Å
point 5
DAV:  33    -0.213777013771E+03    0.55570E-06   -0.31688E-07  5070   0.809E-03
   1 F= -.21377701E+03 E0= -.21377701E+03  d E =-.306746E-55  mag=     4.0000
  in kB     -19.25098    -9.95730    -4.30659     0.28931    -0.83576    -0.36737
  largest force 96.4 meV/Å
point 6
DAV:  14    -0.213780871551E+03    0.49538E-06   -0.24240E-06  6225   0.146E-02
   1 F= -.21378087E+03 E0= -.21378087E+03  d E =-.316656E-59  mag=     4.0000
  in kB     -19.80474   -10.05797    -5.10790     0.92401     0.23314     0.17040
  largest force 33.6 meV/Å
point 7
DAV:  13    -0.213781003802E+03    0.39251E-06   -0.93443E-06 10350   0.197E-02
   1 F= -.21378100E+03 E0= -.21378100E+03  d E =-.181858E-60  mag=     4.0000
  in kB     -19.91721   -10.23419    -4.76617     0.70444    -0.09248    -0.02843
  largest force 26.1 meV/Å
point 8
DAV:  11    -0.213781177133E+03   -0.47341E-06   -0.15119E-06  6720   0.155E-02
   1 F= -.21378118E+03 E0= -.21378118E+03  d E =-.975933E-59  mag=     4.0000
  in kB     -19.74252   -10.03065    -4.78215     0.72454    -0.00740    -0.02241
  largest force 4.9 meV/Å
```

The last point's cell, positions and forces are:

```
  volume of cell :      527.09
      direct lattice vectors                 reciprocal lattice vectors
     6.374130737 -0.001482567  0.002526187     0.156883510  0.078833292  0.047847667
    -3.145884508  6.229305626  0.051428568     0.000028978  0.160372779  0.021002116
    -3.171921321 -1.735970689 13.260300231    -0.000030000 -0.000637006  0.075322504

 POSITION                                       TOTAL-FORCE (eV/Angst)
 -----------------------------------------------------------------------------------
      0.73562      0.12230      4.62186        -0.000046     -0.000697     -0.001484
     -0.33081      2.13207      2.06353         0.000279      0.000951      0.000056
      0.38714      2.35978     11.25072        -0.000279     -0.000951     -0.000056
     -0.35252     -1.31676     10.34036        -0.002034     -0.000311      0.001212
      3.62703      0.72416      6.34585         0.000987     -0.000440      0.001358
     -2.42913      1.74312      9.53185        -0.001136     -0.002163      0.000467
      2.48546      2.74873      3.78240         0.001136      0.002163     -0.000467
      0.40885      5.80861      2.97390         0.002034      0.000311     -0.001212
      0.45204      1.19808      7.78278        -0.000108      0.000858     -0.000060
     -0.39572      3.29377      5.53148         0.000108     -0.000858      0.000060
     -2.54545      2.88770     12.83396         0.000436      0.000268     -0.000350
      2.62337     -0.72171     11.92629        -0.001665     -0.000424      0.001133
     -0.67929      4.36955      8.69240         0.000046      0.000697      0.001484
     -3.57070      3.76769      6.96840        -0.000987      0.000440     -0.001358
      2.60177      1.60415      0.48029        -0.000436     -0.000268      0.000350
     -2.56705      5.21356      1.38797         0.001665      0.000424     -0.001133
     -1.52768      3.62603     10.73580         0.002355      0.002108      0.003681
      1.58400      0.86582      2.57845        -0.002355     -0.002108     -0.003681
      4.79931      0.31688      0.95105        -0.000752      0.000110      0.000933
     -4.74299      4.17497     12.36320         0.000752     -0.000110     -0.000933
      1.62868      2.02146      5.86593         0.000863      0.002436     -0.000548
     -1.57236      2.47039      7.44832        -0.000863     -0.002436      0.000548
 -----------------------------------------------------------------------------------
    total drift:                                0.000000      0.000000     -0.000000
```

The levels, in eV, are:

```
on the mesh  k = -0.2500 0.3333 0.0000  spin 1  highest filled 1.5541  lowest empty 2.9285
on the mesh  k = 0.5000 0.3333 0.5000  spin 1  highest filled 1.5345  lowest empty 2.8877
at an edge   k = 0.2000 0.5000 0.5000  spin 1  highest filled 1.5306  lowest empty 2.9246
at an edge   k = 0.5000 -0.5000 -0.5000  spin 1  highest filled 1.5639  lowest empty 2.8858
at an edge   k = 0.2000 0.5000 0.5000  spin 2  highest filled 0.4990  lowest empty 4.2788
at an edge   k = 0.5000 -0.5000 -0.5000  spin 2  highest filled 0.5236  lowest empty 4.2496
```

The gap is 2.8858 − 1.5639 = 1.3219 eV.

The stress that the unstrained cell keeps does work on any strain, which would favour one sign. So the strain energy is the energy less V₀ σ₀:ε, where ε is the whole strain of the relaxed cell. Together, the points are:

| misfit (%) | energy (meV/atom) | strain energy (meV/atom) | mean tension in the plane (GPa) | strain along the normal (%) | space group | gap (eV) | cell's moment (μB) | largest atom's moment (μB) |
| --- | --- | --- | --- | --- | --- | --- | --- | --- |
| -3.0 | 6.10 | 5.59 | -1.498 | 1.82 | P-1 | 1.330 | 4.00 | 4.44 |
| -1.5 | 1.50 | 1.25 | -0.663 | 0.92 | P-1 | 1.350 | 4.00 | 4.44 |
| 0.0 | 0.00 | 0.00 | 0.000 | 0.00 | P-1 | 1.330 | 4.00 | 4.44 |
| 1.5 | 1.21 | 1.46 | 0.559 | -0.92 | P-1 | 1.318 | 4.00 | 4.45 |
| 3.0 | 4.61 | 5.12 | 1.011 | -1.81 | P-1 | 1.322 | 4.00 | 4.45 |

A strain can split a band edge or change which band it is, so the gap's slope is given for each side, from the unstrained point and the nearest other. For each 1% by which the misfit rises it is -13 ± 13 meV when squeezed and -8 ± 5 meV when stretched. The error bar is the change when the further point is used instead.

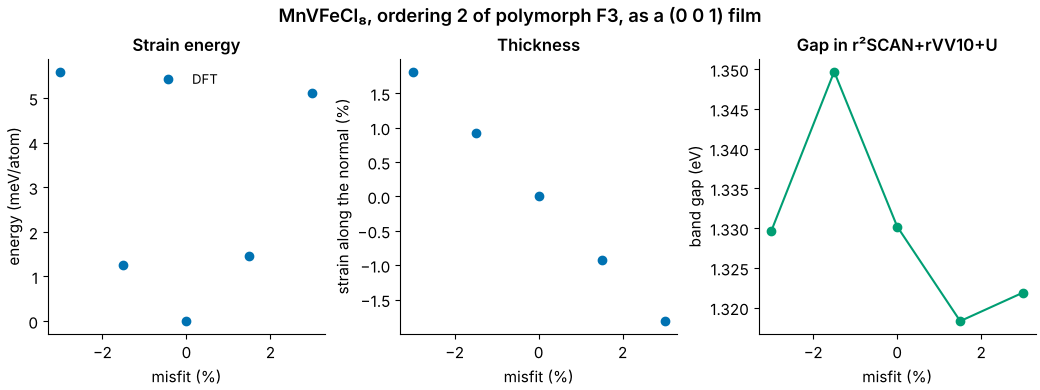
The strain energy of ordering 2 of polymorph F3 when its (0 0 1) plane is stretched or squeezed equally in all directions (left), and its strain along the normal (middle) and its gap in DFT (right).

This structure's mechanical stability is undecided, so a strain that broke its symmetry might meet no resistance.

### The polymorph's average

This polymorph has several orderings. The values are means over 2 of them, weighted by their shares at 300 K: ordering 1, F3-11, 44 atoms in P1, standing for 64% of the weight; ordering 2, F3-1, 22 atoms in P-1, standing for 36% of the weight. Those shares are scaled to add to one, so the other orderings are not covered, and a mean's error bar is the same mean of their bars.

| ordering | share | K (GPa) | K′ | gap's slope (meV/GPa) | deformation potential (eV) |
| --- | --- | --- | --- | --- | --- |
| 1 | 0.643 | 19.4 | 8.35 | -66.3 | 1.31 |
| 2 | 0.356 | 18.9 | 8.92 | -21.2 | 0.29 |
| mean |  | 19.2 | 8.56 | -50.2 | 0.94 |
| spread |  | 0.2 | 0.27 | 21.6 | 0.49 |

### How far to trust it

The error bars are those of the fits, and leave out the functional's error and the effect of temperature. These runs follow this polymorph alone, in its own cell and symmetry, so they would miss most transitions. A U was fitted to HSE06's gap or a share of it, and is held fixed under strain, so the gap at rest is no independent result, and only its changes are.

## Ideal strength of MnVFeCl8, polymorph F3

The ideal strength is the highest stress that a perfect crystal bears before it gives way. A real one fails at its flaws far sooner, but the ideal strength sets the limit, and shows which bonds go first and whether shear or tension is the easier way to fail.

This polymorph has several orderings, and the values are for one of them: ordering 1, F3-11, 44 atoms in P1, standing for 64% of the weight at 300 K.

The settings and the unstrained structure are those of the elastic constants: VASP with plane waves up to 600 eV and r²SCAN+rVV10 with a Hubbard U of 2.5 eV on Fe's d shell (fitted to HSE06's moment), 1.7 eV on Mn's d shell (fitted to HSE06's moment) and 1.5 eV on V's d shell (fitted to half of HSE06's gap), in a cell of 44 atoms with a 3×2×2 k-mesh. There is no spin–orbit coupling. The spins are parallel, since no other order had been established for this structure in a cell of this size. A load is applied in steps, each to the last one's relaxed cell. One strain is imposed, and the other five and the atoms relax until those stresses match the unstrained cell's, to forces under 10 meV/Å, or 20 after eight points. A relaxation starts from a guess in the open learned potential PET-OMat, where that stays near the start. That guess could break a bond too soon, so where the stress falls by over 3% straight after its highest, the step is done again without it. A load ends once its stress has fallen by about 2% from its highest, or after twelve steps, or at a step that doesn't settle. So only the first peak is found, which may be a slip or a change of structure rather than a fracture. The shear slides the most widely spaced planes along their shortest repeat, in one sense only. The cell keeps whatever symmetry the load leaves it, so a weaker way of failing that breaks that symmetry, or needs a larger cell, would be missed. The numbers of k-points and of points in the Fourier grids stay as they were, so along a stretch the k-mesh gets finer and the grids coarser.

For each point the listings have VASP's last cycle, its energy in eV and its stress, and then the largest force. The stress is in kbar, in the order xx, yy, zz, xy, yz, zx, and is positive in compression. In the tables it is multiplied by −0.1 and resolved on the load. It is the true stress, and the strain is the engineering one. Normal stresses first have the finite basis's offset taken off, which is 0.524 GPa, with tension positive, times the unstrained volume over the cell's own. The unstrained cell keeps a stress of -0.002 0.000 0.002 -0.002 0.002 0.001 GPa, with tension positive and in the order xx, yy, zz, yz, xz, xy. Indices are the conventional cell's, and Cartesian directions refer to the frame that has x along a and y in the plane of a and b. The unstrained cell's last point was:

```
DAV:  14    -0.427604930492E+03    0.10550E-08   -0.11510E-07  4995   0.394E-03
   1 F= -.42760493E+03 E0= -.42760493E+03  d E =-.550560E-14  mag=    48.0000
  in kB      -5.21777    -5.24117    -5.25699    -0.00753     0.02164    -0.01840
```

The last point's cell, and its atoms' positions in Å and forces in eV/Å, follow. The atoms are in the order 32 Cl, 4 V, 4 Mn and 4 Fe.

(This output is printed above, under “Elastic constants of MnVFeCl8, polymorph F3”.)

Gaps are followed on the k-mesh alone, whose points are in the calculated cell's reciprocal vectors, so the true one may be smaller.

The levels, in eV, are:

```
on the mesh  k = 0.3333 0.5000 0.5000  spin 1  highest filled 1.9162  lowest empty 3.4051
on the mesh  k = 0.0000 0.0000 0.0000  spin 2  highest filled 0.9590  lowest empty 3.2211
```

The gap is 3.2211 − 1.9162 = 1.3049 eV.

### The shear on (0 0 −1) along [1 0 0]

In Cartesian axes the plane's normal is (0.00, 0.00, -1.00), and the side that it faces slides along (1.00, 0.00, 0.00). Each step adds a strain of 5.3% to the last cell. At step 2 the stress fell when the relaxation started from the guess, so that run is set aside, and from that step on the listings are of runs without one.

Step 1:

```
point 1
DAV:  74    -0.426319872090E+03   -0.36556E-06   -0.12408E-05  7816   0.278E-02
   1 F= -.42631987E+03 E0= -.42631987E+03  d E =-.120900E-17  mag=    48.0000
  in kB      12.67086    10.89319    16.69067    -0.39787    -1.08353     4.08387
  largest force 2027.5 meV/Å
point 2
DAV:  48    -0.427430386693E+03   -0.16461E-05   -0.79518E-06  8040   0.241E-02
   1 F= -.42743039E+03 E0= -.42743039E+03  d E =-.173986E-55  mag=    48.0000
  in kB      -6.68898    -5.71092    -3.16296     0.25190     0.14719     4.35434
  largest force 507.9 meV/Å
point 3
DAV:  91    -0.427391511908E+03    0.72629E-05   -0.33502E-05  9315   0.268E-02
   1 F= -.42739151E+03 E0= -.42739151E+03  d E =-.165339E-28  mag=    47.9992
  in kB      -6.19611    -5.94096    -2.50866     1.50609    -0.90237     4.65715
  largest force 440.0 meV/Å
point 4
DAV:  44    -0.427442884637E+03    0.14455E-05   -0.36726E-06  8565   0.108E-02
   1 F= -.42744288E+03 E0= -.42744288E+03  d E =-.466689E-41  mag=    48.0004
  in kB      -7.05191    -6.15118    -6.85380    -1.00099     0.18510     2.91618
  largest force 709.9 meV/Å
point 5
DAV:  53    -0.427500477003E+03   -0.66357E-08   -0.91429E-06  8445   0.175E-02
   1 F= -.42750048E+03 E0= -.42750048E+03  d E =-.102447E-19  mag=    48.0000
  in kB      -3.76211    -3.48926    -4.04693    -0.74393     0.71977     3.03618
  largest force 414.4 meV/Å
point 6
DAV:  45    -0.427528150796E+03    0.15295E-05   -0.13700E-05 12030   0.191E-02
   1 F= -.42752815E+03 E0= -.42752815E+03  d E =-.579052E-14  mag=    48.0000
  in kB      -5.58258    -5.69067    -6.09726     0.27432    -0.08524     2.38901
  largest force 206.8 meV/Å
point 7
DAV:  55    -0.427522350140E+03   -0.90758E-06   -0.37889E-06  8190   0.142E-02
   1 F= -.42752235E+03 E0= -.42752235E+03  d E =-.834646E-13  mag=    48.0000
  in kB      -6.37058    -5.33815    -5.22682    -0.05036    -0.03246     2.17152
  largest force 422.9 meV/Å
point 8
DAV:  15    -0.427542948662E+03   -0.15054E-05   -0.84985E-06 10965   0.246E-02
   1 F= -.42754295E+03 E0= -.42754295E+03  d E =-.856106E-14  mag=    48.0000
  in kB      -5.38242    -5.02550    -5.12722    -0.24826    -0.13130     2.08779
  largest force 92.6 meV/Å
point 9
DAV:  42    -0.427547757889E+03    0.15501E-05   -0.13006E-05  8295   0.216E-02
   1 F= -.42754776E+03 E0= -.42754776E+03  d E =-.137500E-13  mag=    48.0000
  in kB      -5.49380    -4.97626    -4.89884    -0.29693    -0.04671     2.35820
  largest force 185.1 meV/Å
point 10
DAV:  34    -0.427549986424E+03   -0.55668E-07   -0.24438E-06  8100   0.143E-02
   1 F= -.42754999E+03 E0= -.42754999E+03  d E =-.145416E-13  mag=    48.0000
  in kB      -4.29379    -5.30602    -4.78685     0.00291    -0.01798     3.33008
  largest force 139.2 meV/Å
point 11
DAV:  12    -0.427553576307E+03   -0.47911E-06   -0.32880E-06  8700   0.183E-02
   1 F= -.42755358E+03 E0= -.42755358E+03  d E =-.890436E-14  mag=    48.0000
  in kB      -5.37997    -5.43137    -5.29706    -0.03361     0.07465     2.66120
  largest force 102.2 meV/Å
point 12
DAV:  28    -0.427555826850E+03    0.76680E-06   -0.15691E-05  8610   0.282E-02
   1 F= -.42755583E+03 E0= -.42755583E+03  d E =-.769415E-14  mag=    48.0000
  in kB      -5.37331    -5.17538    -5.11456    -0.04884     0.04685     2.58951
  largest force 56.6 meV/Å
point 13
DAV:  11    -0.427556628695E+03    0.10344E-06   -0.11437E-05 10965   0.266E-02
   1 F= -.42755663E+03 E0= -.42755663E+03  d E =-.320423E-14  mag=    48.0000
  in kB      -5.34385    -5.26546    -5.44198    -0.02836     0.01563     2.94248
  largest force 52.8 meV/Å
point 14
DAV:  11    -0.427556748329E+03    0.20194E-05   -0.11527E-05 10440   0.248E-02
   1 F= -.42755675E+03 E0= -.42755675E+03  d E =-.493312E-13  mag=    48.0000
  in kB      -5.03451    -5.29906    -5.20195     0.03524     0.02121     2.94927
  largest force 45.1 meV/Å
point 15
DAV:   9    -0.427557062749E+03   -0.19420E-05   -0.12312E-05 10560   0.366E-02
   1 F= -.42755706E+03 E0= -.42755706E+03  d E =-.940137E-14  mag=    48.0000
  in kB      -5.17625    -5.26873    -5.14208     0.01442     0.03176     2.77353
  largest force 24.8 meV/Å
point 16
DAV:  12    -0.427557133335E+03   -0.44952E-06   -0.79150E-06  8475   0.176E-02
   1 F= -.42755713E+03 E0= -.42755713E+03  d E =-.151436E-13  mag=    48.0000
  in kB      -5.18520    -5.06787    -5.16269    -0.02663     0.04963     2.85503
  largest force 29.7 meV/Å
point 17
DAV:   8    -0.427557370715E+03   -0.39321E-06   -0.28092E-06  8625   0.187E-02
   1 F= -.42755737E+03 E0= -.42755737E+03  d E =-.109042E-13  mag=    48.0000
  in kB      -5.13316    -5.16088    -5.19843    -0.01594     0.01129     2.79501
  largest force 5.0 meV/Å
```

The last point's cell, positions and forces are:

```
  volume of cell :     1022.12
      direct lattice vectors                 reciprocal lattice vectors
     6.823240944  0.050719775  0.001141651     0.146448121  0.013810220  0.042686907
    -1.052115507 10.953512250  0.065826490    -0.000679634  0.091156676  0.012140687
    -3.805879937 -1.846955399 13.654557625    -0.000008968 -0.000440607  0.073173523

 POSITION                                       TOTAL-FORCE (eV/Angst)
 -----------------------------------------------------------------------------------
      1.89021      8.54172      9.06377         0.000880     -0.000711     -0.001304
      1.43415     -0.54414     11.46691        -0.000124      0.000184      0.000950
      0.52614      9.67214      2.27654         0.000202     -0.001098     -0.001701
      3.90926      8.84601      2.96243        -0.001413      0.000870     -0.000610
      0.13002      6.21532      7.24738        -0.000568     -0.000416     -0.000882
      3.26333      0.99034      3.98754        -0.000138     -0.000786     -0.001682
     -1.31023      8.17329      9.72179         0.000208     -0.000586      0.000645
     -1.93586      0.30629     10.72477         0.000870     -0.001187      0.000177
      1.23571      9.12399      5.80354         0.000563      0.000768      0.001421
      0.72529     -0.00054      7.90315        -0.000926      0.000974      0.001147
      2.58852      1.50892      0.59085         0.001206     -0.000531     -0.001083
      2.18359      6.50455      1.32887         0.000980      0.001109      0.001469
      0.08892      0.61238      4.66442         0.000215      0.001136      0.001414
      1.81481      2.95446      6.49974        -0.002728     -0.000915      0.000552
     -0.61246      7.63023     13.11126         0.000522      0.000967     -0.000238
     -0.19112      2.63865     12.39371        -0.000106     -0.001150     -0.000617
     -1.01204      3.03884      9.03259        -0.000870     -0.000881      0.000235
     -2.50594      4.90364     11.51212         0.000318      0.000766     -0.000224
      4.45258      4.22472      2.23998         0.000222     -0.000476     -0.000719
      1.02700      3.34195      2.95095        -0.001444     -0.000013     -0.000471
      4.07285      0.75468      7.18277         0.001491      0.000438     -0.001540
     -0.68500      6.43095      4.01838         0.000999      0.000936     -0.002719
      2.62882      2.71324      9.69957        -0.000687      0.000742      0.002259
      0.94529      5.80662     10.75597         0.000711     -0.000684      0.000168
     -1.64331      3.65633      5.80641         0.000811     -0.000795     -0.000564
      3.59648      5.53162      7.96440        -0.001939     -0.001447      0.001953
      5.48325      7.01072      0.61909         0.001067     -0.000023     -0.000786
      6.12420      1.04996      1.29106         0.000473      0.000603      0.000973
      2.95819      6.11875      4.69957         0.000206      0.000686      0.002032
     -2.13068      8.40775      6.49597         0.000611      0.004069      0.001505
     -3.50277      2.12455     13.08229        -0.000735      0.000612      0.000106
     -4.12375      8.09198     12.41438         0.000910     -0.000262     -0.000923
      1.33090      1.03128      2.65061        -0.000249      0.000369      0.000906
      2.03982      0.56049      6.03510        -0.001034      0.001043     -0.000813
      4.21825      6.54318      2.68329         0.001292     -0.000230      0.001378
      3.83503      3.13805      7.64625         0.000939     -0.000154      0.001591
     -0.38099      5.14064     12.71088         0.001864      0.000933     -0.000489
      2.36460      3.99734      0.98617         0.001693      0.000631      0.000493
     -3.27084     -0.36358     12.67283        -0.000264     -0.000247      0.001000
      5.27129      9.49567      1.00494         0.000711     -0.001221     -0.001436
      0.64813      8.12032     11.03581        -0.001923     -0.000954     -0.001663
     -0.07051      8.55469      7.68001        -0.004129     -0.001571      0.002350
     -2.23395      2.62006     11.01315        -0.000235      0.001287     -0.000174
     -1.95072      6.05583      6.07413        -0.000452     -0.002784     -0.004084
 -----------------------------------------------------------------------------------
    total drift:                               -0.001938     -0.005412      0.012936
```

The levels, in eV, are:

```
on the mesh  k = 0.0000 0.5000 0.0000  spin 1  highest filled 1.8546  lowest empty 3.2972
on the mesh  k = 0.0000 0.0000 0.0000  spin 2  highest filled 0.8959  lowest empty 3.1450
```

The gap is 3.1450 − 1.8546 = 1.2904 eV.

Step 2:

```
point 1
DAV:  80    -0.427110819859E+03   -0.65076E-06   -0.53582E-06  7136   0.180E-02
   1 F= -.42711082E+03 E0= -.42711082E+03  d E =-.239199E-35  mag=    48.0004
  in kB       3.30066    -5.04580    -3.47778    -0.31128     2.19846    23.72428
  largest force 446.5 meV/Å
point 2
DAV:  42    -0.427404290632E+03    0.19355E-05   -0.45386E-06  7504   0.304E-02
   1 F= -.42740429E+03 E0= -.42740429E+03  d E =-.198921E-44  mag=    48.0000
  in kB      -3.50035    -5.36345    -1.13555     1.57427     0.13604     1.74454
  largest force 281.9 meV/Å
point 3
DAV:  83    -0.427403910090E+03   -0.36332E-06   -0.12440E-05  9630   0.209E-02
   1 F= -.42740391E+03 E0= -.42740391E+03  d E =-.520280E-12  mag=    48.0000
  in kB      -3.61709    -5.25014    -1.12821     1.55447     0.15465     1.92782
  largest force 282.2 meV/Å
point 4
DAV:  52    -0.427434626345E+03   -0.35101E-06   -0.34092E-06  7800   0.137E-02
   1 F= -.42743463E+03 E0= -.42743463E+03  d E =-.104178E-22  mag=    48.0000
  in kB      -5.46965    -5.49572    -5.69898    -0.24871     0.26575     4.62452
  largest force 193.8 meV/Å
point 5
DAV:  19    -0.427430650529E+03   -0.38644E-06   -0.33734E-06  8220   0.192E-02
   1 F= -.42743065E+03 E0= -.42743065E+03  d E =-.110900E-13  mag=    48.0000
  in kB      -6.93328    -5.89709    -7.06817    -0.36071     0.13168     2.64759
  largest force 246.9 meV/Å
point 6
DAV:  15    -0.427448852551E+03    0.11797E-05   -0.27004E-06  8280   0.190E-02
   1 F= -.42744885E+03 E0= -.42744885E+03  d E =-.548506E-15  mag=    48.0000
  in kB      -4.17062    -5.16294    -4.37323     0.24170     0.30706     2.89193
  largest force 105.4 meV/Å
point 7
DAV:  38    -0.427451548947E+03   -0.10952E-05   -0.94866E-06  8460   0.138E-02
   1 F= -.42745155E+03 E0= -.42745155E+03  d E =-.777425E-13  mag=    48.0000
  in kB      -5.43574    -5.58556    -5.26485     0.18431     0.02016     2.31349
  largest force 99.6 meV/Å
point 8
DAV:  17    -0.427454011768E+03   -0.29091E-06   -0.33957E-06  8850   0.161E-02
   1 F= -.42745401E+03 E0= -.42745401E+03  d E =-.811262E-16  mag=    48.0000
  in kB      -5.21280    -4.93370    -5.30792    -0.20562    -0.00834     2.41785
  largest force 66.4 meV/Å
point 9
DAV:  12    -0.427455285653E+03   -0.19176E-05   -0.30399E-06  7920   0.197E-02
   1 F= -.42745529E+03 E0= -.42745529E+03  d E =-.195507E-14  mag=    48.0000
  in kB      -4.92088    -5.08538    -4.96354    -0.02856     0.06928     2.52987
  largest force 54.4 meV/Å
point 10
DAV:  16    -0.427455891118E+03    0.53325E-06   -0.12682E-06  6495   0.124E-02
   1 F= -.42745589E+03 E0= -.42745589E+03  d E =-.729474E-14  mag=    48.0000
  in kB      -5.21285    -5.31351    -5.24684     0.07245     0.04155     2.42192
  largest force 26.5 meV/Å
point 11
DAV:  25    -0.427456020250E+03   -0.98326E-06   -0.52807E-06  7890   0.163E-02
   1 F= -.42745602E+03 E0= -.42745602E+03  d E =-.192272E-13  mag=    48.0000
  in kB      -5.06631    -5.26257    -5.07293    -0.00205     0.03191     2.40042
  largest force 17.7 meV/Å
```

The last point's cell, positions and forces are:

```
  volume of cell :     1032.26
      direct lattice vectors                 reciprocal lattice vectors
     6.910282754  0.131874291  0.001660794     0.144476654  0.011700236  0.049679756
    -0.937950784 10.767466205  0.191830625    -0.001768328  0.092523884  0.010913814
    -4.613053596 -1.718349456 13.820189622     0.000007183 -0.001285680  0.072200448

 POSITION                                       TOTAL-FORCE (eV/Angst)
 -----------------------------------------------------------------------------------
      1.50701      8.47364      9.36315        -0.003261     -0.000530     -0.004913
      0.85676     -0.34900     11.53245         0.000606      0.000554     -0.000514
      0.49625      9.49816      2.50297         0.001547      0.000674     -0.001106
      3.92478      8.82978      3.01507        -0.002054      0.000942      0.001838
     -0.21125      6.14948      7.49778         0.001487      0.004143      0.001142
      3.07640      1.00250      4.12948         0.000981     -0.001779     -0.005250
     -1.73119      8.17770      9.87195         0.002086      0.000962     -0.002021
     -2.55847      0.34617     10.96006         0.002493      0.005674     -0.002431
      1.02100      9.01268      6.07170         0.001949      0.007213     -0.001665
      0.32927      0.13710      7.93763        -0.005411     -0.006720      0.009625
      2.59266      1.46880      0.69658         0.001501      0.001648     -0.001008
      2.24189      6.48566      1.33729        -0.000317      0.000159     -0.000728
     -0.13419      0.71078      4.65894         0.003068      0.004996      0.003098
      1.53813      3.04226      6.54383        -0.008954     -0.006933      0.000562
     -1.21189      7.68934     13.29484         0.000400     -0.000392     -0.002189
     -0.85021      2.67694     12.67602        -0.001161      0.000054     -0.003370
     -1.49823      3.02365      9.26628        -0.003724     -0.003434      0.003867
     -3.07076      4.96731     11.63989        -0.001881     -0.004624     -0.002530
      4.41491      4.18659      2.40904         0.001579      0.000246      0.000118
      0.94289      3.37559      2.93648        -0.002978     -0.002063      0.001091
      3.72600      0.82701      7.36393         0.012277      0.007303      0.001418
     -0.85840      6.31914      4.22717         0.002599     -0.000163      0.003133
      2.19241      2.85687      9.78484         0.004461      0.001384      0.006147
      0.42596      5.79406     11.05513         0.003780      0.000472     -0.001238
     -1.96095      3.59860      6.00640         0.004395      0.001116     -0.002206
      3.29572      5.61767      8.05290        -0.001477      0.001073      0.003091
      5.58324      6.91830      0.79100         0.001374      0.001399      0.000807
      6.17028      1.16641      1.23830        -0.001955     -0.000543      0.001321
      2.83453      6.16092      4.75321        -0.004181      0.000933      0.001887
     -2.38928      8.36800      6.60072         0.002539      0.001089      0.003363
     -4.20262      2.23678     13.20443         0.002335      0.001107     -0.005332
     -4.76850      7.99687     12.76164         0.000321      0.000269     -0.000640
      1.21991      1.05573      2.69831         0.003502     -0.001313      0.002063
      1.74231      0.63886      6.12390        -0.006196      0.000104     -0.012947
      4.20329      6.51610      2.79528        -0.000570     -0.000953     -0.001212
      3.50448      3.21682      7.78669         0.002965     -0.007695      0.002055
     -1.00965      5.18760     12.94826        -0.000344      0.000609     -0.000164
      2.40033      3.96721      1.04014         0.000110     -0.001019      0.000050
     -3.99897     -0.26218     12.84863         0.000469     -0.001796      0.000945
      5.39906      9.41448      1.12338         0.000342      0.000008     -0.001002
      0.16447      8.11922     11.27940        -0.010633     -0.001040      0.004617
     -0.39203      8.49850      7.89052         0.000715      0.000999      0.008789
     -2.82407      2.67153     11.19161        -0.001866     -0.000671      0.008571
     -2.23135      6.00703      6.22113        -0.002918     -0.003461     -0.017133
 -----------------------------------------------------------------------------------
    total drift:                               -0.003642     -0.004024      0.022002
```

The levels, in eV, are:

```
on the mesh  k = 0.0000 0.5000 0.0000  spin 1  highest filled 1.7810  lowest empty 3.2057
on the mesh  k = 0.0000 0.0000 0.0000  spin 2  highest filled 0.8357  lowest empty 3.0436
```

The gap is 3.0436 − 1.7810 = 1.2626 eV.

The table follows the longest of each kind of bond that the unstrained crystal has, which are the contacts within 1.2 times an atom's nearest distance and under 1 Å longer than the sum of the covalent radii, or else under 1.1 times that sum, counting only a cation's distances to anions. Together, the steps are:

| strain (%) | stress (GPa) | energy (meV/atom) | volume (Å³/atom) | space group | gap on the mesh (eV) | cell's moment (μB) | largest atom's moment (μB) | longest Fe–Cl (Å) | longest Mn–Cl (Å) | longest V–Cl (Å) |
| --- | --- | --- | --- | --- | --- | --- | --- | --- | --- | --- |
| 0.00 | -0.002 | 0.00 | 23.056 | P1 | 1.305 | 48.00 | 4.45 | 2.483 | 2.612 | 2.463 |
| 5.34 | 0.280 | 1.08 | 23.230 | P1 | 1.290 | 48.00 | 4.45 | 2.477 | 2.634 | 2.466 |
| 10.86 | 0.240 | 3.38 | 23.461 | P1 | 1.263 | 48.00 | 4.45 | 2.478 | 2.629 | 2.466 |

In the relaxed steps the other five stresses stay within 0.011 GPa of the unstrained cell's. The first step's rise in stress over its strain is 5.3 GPa. The work of a step is the mean of stress times volume at its two ends, times its logarithmic strain, summed over the components. Up to step 1 that comes to 1.1 meV per atom, against a rise in energy of 1.1.

The highest stress is 0.28 GPa, at step 1, so the peak lies at a strain between 0.0 and 10.9%. If the curve bends downwards, no step rises by more than the one before it, so the peak is at most 2 × 0.280 − (-0.002) = 0.56 GPa. The strength is then 0.28 to 0.56 GPa. At step 2 the bond that has stretched most in proportion, which need not be the longest, is Fe–Cl, from 2.37 Å at rest to 2.44.

### All the loads

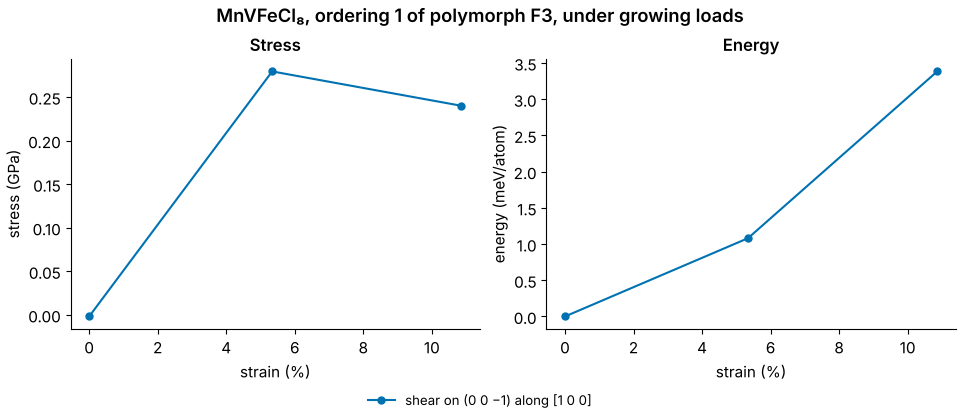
The stress (left) and the energy (right) of ordering 1 of polymorph F3 along each load, with the other strains and the atoms relaxed at every step. A curve's peak, which lies near its highest point, is its ideal strength.

No elastic tensor was obtained for this structure, so its mechanical stability is untested. The first step of 1 further load did not finish. These strengths are for a perfect crystal at 0 K, with its symmetry kept, and along these loads alone. The weakest direction may be another, and vibrations and flaws would lower them all. Their ranges come from the steps' size alone, and leave out the k-mesh and the functional's error.
